# Simulated properties of Zn4Cu5Si2, polymorph F2

Zn4Cu5Si2 is treated as an alloy, with no charges. A structure search gave the polymorphs and their orderings their names. “The learned potential” is the interatomic potential of that search. PET-MAD and PET-OMat are open learned potentials, and are named wherever they're used. Our DFT code, like VASP, is a plane-wave DFT code. These logs supplement a report on the compound, whose other calculations supply the inputs that aren't derived here.

F2-1, one ordering of polymorph F2, as relaxed in r²SCAN+rVV10 with no U, in fractional coordinates:
C2; a 17.109, b 11.506, c 5.679, α 90.0, β 90.0, γ 90.0
Zn 4c 0.064 0.254 0.190
Zn 4c 0.580 0.514 0.771
Zn 4c 0.934 0.718 0.750
Zn 4c 0.936 0.516 0.218
Zn 4c 0.250 0.255 0.737
Zn 4c 0.744 0.493 0.262
Zn 4c 0.743 0.495 0.740
Zn 4c 0.253 0.261 0.261
Si 4c 0.919 0.500 0.759
Si 4c 0.917 0.740 0.250
Si 4c 0.084 0.252 0.757
Si 4c 0.582 0.508 0.241
Cu 2b 0.000 0.377 0.500
Cu 2b 0.000 0.135 0.500
Cu 4c 0.658 0.636 0.485
Cu 4c 0.153 0.381 0.502
Cu 4c 0.352 0.369 0.512
Cu 4c 0.837 0.617 0.497
Cu 4c 0.830 0.621 0.002
Cu 4c 0.346 0.365 0.988
Cu 4c 0.162 0.383 0.996
Cu 4c 0.669 0.633 0.011
Cu 2b 0.000 0.876 0.500
Cu 2a 0.000 0.871 0.000
Zn has 8 to 11 neighbours at 2.47–2.81 Å (uncounted ones from 2.75); Cu has 11 to 14 neighbours at 2.37–3.10 Å (uncounted ones from 3.08); Si has 8 or 9 neighbours at 2.37–2.76 Å (uncounted ones from 2.75).

A calculation below may use another cell or other axes, or relax the structure again.

## Charges and bonding of Zn4Cu5Si2 in polymorph F2

Values are for ordering F2-1 (C2) alone. It stands for 100% of this polymorph's weight at 300 K, which includes any orderings that have no DFT of their own.

Bader's analysis divides space at the surfaces across which the electron density has no gradient, so that each nucleus has a basin. The basins were found in the density of all electrons, rebuilt from the projector-augmented waves, with the weights of Yu and Trinkle in critic2. The smooth valence density was then added up in them, since a grid can't resolve the cusps at the nuclei.

The cell has 44 atoms, and these vectors in Å, which fix the axes x, y and z and all fractional coordinates: a₁ = (0.0011, 0.0000, 5.6791); a₂ = (8.5545, -5.7531, 0.0030); a₃ = (8.5545, 5.7531, 0.0030). The density is that of r²SCAN+rVV10 in VASP at 600 eV, on a 6×4×4 mesh of k-points, and is tabulated on a grid of 96×180×180 points.

```
       N       E                     dE             d eps       ncg     rms          rms(c)
DAV:   1    -0.420423549304E+03   -0.42042E+03   -0.21418E+01 26704   0.353E+01    0.164E+01
DAV:   2    -0.419269187613E+03    0.11544E+01   -0.22011E+01 24840   0.453E+01    0.113E+01
DAV:   3    -0.418506316933E+03    0.76287E+00   -0.44375E+00 25904   0.253E+01    0.298E+00
DAV:   4    -0.418531474202E+03   -0.25157E-01   -0.47755E-01 25856   0.931E+00    0.248E+00
DAV:   5    -0.418532994369E+03   -0.15202E-02   -0.11751E-01 26000   0.492E+00    0.118E+00
DAV:   6    -0.418533072843E+03   -0.78474E-04   -0.46915E-02 27856   0.245E+00    0.432E-01
DAV:   7    -0.418533332558E+03   -0.25971E-03   -0.11884E-02 25416   0.142E+00    0.267E-01
DAV:   8    -0.418533586194E+03   -0.25364E-03   -0.39416E-03 26312   0.554E-01    0.156E-01
DAV:   9    -0.418533617963E+03   -0.31769E-04   -0.10123E-03 28296   0.316E-01    0.748E-02
DAV:  10    -0.418533658418E+03   -0.40455E-04   -0.18834E-04 26000   0.146E-01    0.397E-02
DAV:  11    -0.418533673612E+03   -0.15194E-04   -0.53996E-05 15808   0.954E-02    0.226E-02
DAV:  12    -0.418533680203E+03   -0.65907E-05   -0.11307E-05 10680   0.611E-02
   1 F= -.41853368E+03 E0= -.41851468E+03  d E =-.379942E-01
```

This is critic2's table, with the atoms in order of atomic number. Volumes are in bohr³, each of 0.14818 Å³. The last column has the valence electrons in each basin, and the columns cp, ncp and mult, which label the sites, aren't used. Nor are Pop and Lap, the sums of the whole density and its Laplacian, which the cusps spoil.

```
* Integrated atomic properties
# Integrable properties 1 to 4
# Id   cp   ncp   Name  Z   mult     Volume            Pop             Lap          electrons
  1    1    1      Si   14  --   1.04563854E+02  1.40694038E+01 -4.53832707E-01  4.14375618E+00
  2    2    2      Si   14  --   1.01028511E+02  1.42239864E+01 -2.36982531E-01  4.13143842E+00
  3    3    3      Si   14  --   9.85542086E+01  1.39462471E+01 -1.65740150E+00  4.09932673E+00
  4    4    4      Si   14  --   9.79640575E+01  1.41489743E+01 -5.43542242E+00  4.07320204E+00
  5    5    4      Si   14  --   9.79640575E+01  1.41489743E+01 -5.43542242E+00  4.07320204E+00
  6    6    3      Si   14  --   9.85542086E+01  1.39462471E+01 -1.65740150E+00  4.09932673E+00
  7    7    2      Si   14  --   1.01028511E+02  1.42239864E+01 -2.36982532E-01  4.13143842E+00
  8    8    1      Si   14  --   1.04563854E+02  1.40694038E+01 -4.53832707E-01  4.14375618E+00
  9    9    5      Cu   29  --   8.10223534E+01  3.24148286E+01 -2.36187425E+00  1.11419665E+01
  10   10   6      Cu   29  --   8.02812389E+01  3.00844535E+01 -1.91202779E+00  1.11810403E+01
  11   11   7      Cu   29  --   8.27254445E+01  2.87767956E+01  1.84590870E+00  1.11855960E+01
  12   12   8      Cu   29  --   8.33121209E+01  3.24471224E+01  8.23974307E-01  1.11807433E+01
  13   13   9      Cu   29  --   8.32890759E+01  3.04791606E+01 -1.84869072E+00  1.12482441E+01
  14   14   10     Cu   29  --   8.43470058E+01  2.83499548E+01  1.58223392E-01  1.11898089E+01
  15   15   11     Cu   29  --   8.23504966E+01  2.85803753E+01  8.09497721E-01  1.11489966E+01
  16   16   12     Cu   29  --   8.26399184E+01  2.92019690E+01 -4.22329885E+00  1.11846326E+01
  17   17   13     Cu   29  --   8.41857785E+01  2.81681319E+01  2.01342800E-01  1.12051909E+01
  18   18   14     Cu   29  --   8.28504281E+01  2.85107457E+01 -5.64352083E-01  1.12218323E+01
  19   19   15     Cu   29  --   7.89776877E+01  2.93174331E+01  1.59130081E+00  1.10645904E+01
  20   20   16     Cu   29  --   7.98609366E+01  3.14726512E+01  6.66217248E+00  1.11288955E+01
  21   21   10     Cu   29  --   8.43470058E+01  2.83499548E+01  1.58223392E-01  1.11898089E+01
  22   22   9      Cu   29  --   8.32890759E+01  3.04791606E+01 -1.84869072E+00  1.12482441E+01
  23   23   8      Cu   29  --   8.33121209E+01  3.24471224E+01  8.23974307E-01  1.11807433E+01
  24   24   7      Cu   29  --   8.27254445E+01  2.87767956E+01  1.84590870E+00  1.11855960E+01
  25   25   14     Cu   29  --   8.28504281E+01  2.85107457E+01 -5.64352083E-01  1.12218323E+01
  26   26   13     Cu   29  --   8.41857785E+01  2.81681319E+01  2.01342800E-01  1.12051909E+01
  27   27   12     Cu   29  --   8.26399184E+01  2.92019690E+01 -4.22329885E+00  1.11846326E+01
  28   28   11     Cu   29  --   8.23504966E+01  2.85803753E+01  8.09497721E-01  1.11489966E+01
  29   29   17     Zn   30  --   8.30670161E+01  2.91347334E+01 -4.33524002E-01  1.16335134E+01
  30   30   18     Zn   30  --   7.88891027E+01  3.19603011E+01  4.62014041E+00  1.16472688E+01
  31   31   19     Zn   30  --   8.31610641E+01  2.96559756E+01  5.52125541E-01  1.16379936E+01
  32   32   20     Zn   30  --   8.66368135E+01  2.91634792E+01 -4.13952685E-01  1.16347752E+01
  33   33   21     Zn   30  --   8.10382713E+01  3.07627344E+01  2.35785808E+00  1.17873087E+01
  34   34   22     Zn   30  --   8.09335909E+01  2.95563263E+01  1.68061944E+00  1.17921254E+01
  35   35   23     Zn   30  --   8.30895895E+01  2.94372466E+01 -6.48478183E-01  1.17981132E+01
  36   36   24     Zn   30  --   8.14367665E+01  2.90416601E+01  8.76459665E-01  1.17978888E+01
  37   37   19     Zn   30  --   8.31610641E+01  2.96559756E+01  5.52125542E-01  1.16379936E+01
  38   38   20     Zn   30  --   8.66368135E+01  2.91634792E+01 -4.13952685E-01  1.16347752E+01
  39   39   17     Zn   30  --   8.30670161E+01  2.91347334E+01 -4.33524002E-01  1.16335134E+01
  40   40   18     Zn   30  --   7.88891027E+01  3.19603011E+01  4.62014041E+00  1.16472688E+01
  41   41   24     Zn   30  --   8.14367665E+01  2.90416601E+01  8.76459665E-01  1.17978888E+01
  42   42   23     Zn   30  --   8.30895895E+01  2.94372466E+01 -6.48478183E-01  1.17981132E+01
  43   43   22     Zn   30  --   8.09335909E+01  2.95563263E+01  1.68061944E+00  1.17921254E+01
  44   44   21     Zn   30  --   8.10382713E+01  3.07627344E+01  2.35785808E+00  1.17873087E+01
------------------------------------------------------------------------------------------------
  Sum                            3.77226845E+03  1.18252001E+03 -4.27635705E-11  4.44000003E+02
```

critic2 took 13.6 s, reading the grids included, with 16 threads (AMD EPYC).

The basins hold 444.000 of the cell's 444 valence electrons, and fill 558.99 of its 558.99 Å³. An atom's charge is the valence count that the calculation gives it, less the electrons N in its basin. Its radius is that of a sphere of the basin's volume.

| Site | Atoms | Fractional position | Valence | N | Charge (e) | Volume (Å³) | Radius (Å) |
| --- | --- | --- | --- | --- | --- | --- | --- |
| Zn1 | 2 | 0.190 0.190 0.681 | 12 | 11.633 | +0.367 | 12.31 | 1.43 |
| Zn2 | 2 | 0.771 0.934 0.907 | 12 | 11.647 | +0.353 | 11.69 | 1.41 |
| Zn3 | 2 | 0.750 0.783 0.348 | 12 | 11.638 | +0.362 | 12.32 | 1.43 |
| Zn4 | 2 | 0.218 0.580 0.547 | 12 | 11.635 | +0.365 | 12.84 | 1.45 |
| Zn5 | 2 | 0.737 0.005 0.495 | 12 | 11.787 | +0.213 | 12.01 | 1.42 |
| Zn6 | 2 | 0.262 0.749 0.764 | 12 | 11.792 | +0.208 | 11.99 | 1.42 |
| Zn7 | 2 | 0.740 0.752 0.762 | 12 | 11.798 | +0.202 | 12.31 | 1.43 |
| Zn8 | 2 | 0.261 0.008 0.486 | 12 | 11.798 | +0.202 | 12.07 | 1.42 |
| Si1 | 2 | 0.759 0.581 0.581 | 4 | 4.144 | -0.144 | 15.49 | 1.55 |
| Si2 | 2 | 0.250 0.823 0.342 | 4 | 4.131 | -0.131 | 14.97 | 1.53 |
| Si3 | 2 | 0.757 0.168 0.663 | 4 | 4.099 | -0.099 | 14.60 | 1.52 |
| Si4 | 2 | 0.241 0.926 0.911 | 4 | 4.073 | -0.073 | 14.52 | 1.51 |
| Cu1 | 1 | 0.500 0.377 0.623 | 11 | 11.142 | -0.142 | 12.01 | 1.42 |
| Cu2 | 1 | 0.500 0.135 0.865 | 11 | 11.181 | -0.181 | 11.90 | 1.42 |
| Cu3 | 2 | 0.485 0.978 0.706 | 11 | 11.186 | -0.186 | 12.26 | 1.43 |
| Cu4 | 2 | 0.502 0.228 0.467 | 11 | 11.181 | -0.181 | 12.35 | 1.43 |
| Cu5 | 2 | 0.512 0.017 0.279 | 11 | 11.248 | -0.248 | 12.34 | 1.43 |
| Cu6 | 2 | 0.497 0.779 0.546 | 11 | 11.190 | -0.190 | 12.50 | 1.44 |
| Cu7 | 2 | 0.002 0.791 0.549 | 11 | 11.149 | -0.149 | 12.20 | 1.43 |
| Cu8 | 2 | 0.988 0.019 0.289 | 11 | 11.185 | -0.185 | 12.25 | 1.43 |
| Cu9 | 2 | 0.996 0.221 0.454 | 11 | 11.205 | -0.205 | 12.48 | 1.44 |
| Cu10 | 2 | 0.011 0.964 0.697 | 11 | 11.222 | -0.222 | 12.28 | 1.43 |
| Cu11 | 1 | 0.500 0.876 0.124 | 11 | 11.065 | -0.065 | 11.70 | 1.41 |
| Cu12 | 1 | 0.000 0.871 0.129 | 11 | 11.129 | -0.129 | 11.83 | 1.41 |

For an error bar the charges were found again in r²SCAN with lighter settings: 500 eV, a 4×3×3 mesh, a grid of 80×144×144 points and no rVV10.

```
* Integrated atomic properties
# Integrable properties 1 to 4
# Id   cp   ncp   Name  Z   mult     Volume            Pop             Lap          electrons
  1    1    1      Si   14  --   1.05140646E+02  1.38920685E+01 -5.42051642E+00  4.16958787E+00
  2    2    2      Si   14  --   1.01644891E+02  1.40746249E+01  1.06786716E+01  4.15805739E+00
  3    3    3      Si   14  --   9.92576971E+01  1.38123217E+01 -3.93446129E-01  4.12931142E+00
  4    4    4      Si   14  --   9.85793125E+01  1.38917706E+01 -1.30000961E+01  4.10121801E+00
  5    5    4      Si   14  --   9.85793125E+01  1.38917706E+01 -1.30000961E+01  4.10121801E+00
  6    6    3      Si   14  --   9.92576971E+01  1.38123217E+01 -3.93446128E-01  4.12931142E+00
  7    7    2      Si   14  --   1.01644891E+02  1.40746249E+01  1.06786716E+01  4.15805739E+00
  8    8    1      Si   14  --   1.05140646E+02  1.38920685E+01 -5.42051642E+00  4.16958787E+00
  9    9    5      Cu   29  --   8.06611441E+01  3.16164312E+01  7.51620608E+00  1.11259842E+01
  10   10   6      Cu   29  --   7.99236912E+01  2.82742915E+01  7.08327734E+00  1.11668414E+01
  11   11   7      Cu   29  --   8.27383374E+01  2.86290825E+01 -6.49641978E+00  1.11826981E+01
  12   12   8      Cu   29  --   8.33546039E+01  3.14413366E+01  1.31630094E-01  1.11793340E+01
  13   13   9      Cu   29  --   8.33457611E+01  2.84980043E+01 -2.17935365E-01  1.12471577E+01
  14   14   10     Cu   29  --   8.43847230E+01  2.86227460E+01  2.08109603E+00  1.11869003E+01
  15   15   11     Cu   29  --   8.23017344E+01  3.66780414E+01  7.08038848E-01  1.11447374E+01
  16   16   12     Cu   29  --   8.26757903E+01  2.81123808E+01 -1.21879373E+00  1.11829084E+01
  17   17   13     Cu   29  --   8.41883207E+01  2.79569088E+01  6.26982382E-01  1.12023867E+01
  18   18   14     Cu   29  --   8.27969496E+01  2.88442725E+01 -2.46517172E-01  1.12168727E+01
  19   19   15     Cu   29  --   7.87800067E+01  3.90010434E+01  4.22658277E+00  1.10536136E+01
  20   20   16     Cu   29  --   7.96513128E+01  2.82976750E+01 -2.51733113E+00  1.11171842E+01
  21   21   10     Cu   29  --   8.43847230E+01  2.86227460E+01  2.08109603E+00  1.11869003E+01
  22   22   9      Cu   29  --   8.33457611E+01  2.84980043E+01 -2.17935365E-01  1.12471577E+01
  23   23   8      Cu   29  --   8.33546039E+01  3.14413366E+01  1.31630095E-01  1.11793340E+01
  24   24   7      Cu   29  --   8.27383374E+01  2.86290825E+01 -6.49641978E+00  1.11826981E+01
  25   25   14     Cu   29  --   8.27969496E+01  2.88442725E+01 -2.46517172E-01  1.12168727E+01
  26   26   13     Cu   29  --   8.41883207E+01  2.79569088E+01  6.26982383E-01  1.12023867E+01
  27   27   12     Cu   29  --   8.26757903E+01  2.81123808E+01 -1.21879373E+00  1.11829084E+01
  28   28   11     Cu   29  --   8.23017344E+01  3.66780414E+01  7.08038848E-01  1.11447374E+01
  29   29   17     Zn   30  --   8.28195843E+01  2.89418491E+01  3.36765378E+00  1.16248470E+01
  30   30   18     Zn   30  --   7.86013911E+01  2.81900421E+01 -6.53178952E-01  1.16365556E+01
  31   31   19     Zn   30  --   8.27985116E+01  3.57498452E+01 -2.17593239E+00  1.16264148E+01
  32   32   20     Zn   30  --   8.63175968E+01  2.81766049E+01  6.03123481E-01  1.16248048E+01
  33   33   21     Zn   30  --   8.08258000E+01  3.06763270E+01 -3.64927436E+00  1.17813342E+01
  34   34   22     Zn   30  --   8.07541466E+01  3.91227790E+01  1.36426879E+01  1.17880844E+01
  35   35   23     Zn   30  --   8.28406215E+01  2.99631542E+01  4.20384999E+00  1.17914490E+01
  36   36   24     Zn   30  --   8.12597273E+01  3.60603079E+01 -1.07259912E+01  1.17935348E+01
  37   37   19     Zn   30  --   8.27985116E+01  3.57498452E+01 -2.17593239E+00  1.16264148E+01
  38   38   20     Zn   30  --   8.63175968E+01  2.81766049E+01  6.03123481E-01  1.16248048E+01
  39   39   17     Zn   30  --   8.28195843E+01  2.89418491E+01  3.36765378E+00  1.16248470E+01
  40   40   18     Zn   30  --   7.86013911E+01  2.81900421E+01 -6.53178951E-01  1.16365556E+01
  41   41   24     Zn   30  --   8.12597273E+01  3.60603079E+01 -1.07259912E+01  1.17935348E+01
  42   42   23     Zn   30  --   8.28406215E+01  2.99631542E+01  4.20384999E+00  1.17914490E+01
  43   43   22     Zn   30  --   8.07541466E+01  3.91227790E+01  1.36426879E+01  1.17880844E+01
  44   44   21     Zn   30  --   8.08258000E+01  3.06763270E+01 -3.64927436E+00  1.17813342E+01
------------------------------------------------------------------------------------------------
  Sum                            3.77226845E+03  1.22985838E+03 -2.81179524E-11  4.44000012E+02
```

critic2 took 6.8 s, reading the grids included, with 16 threads (AMD EPYC).

The error bar is the size of the change in each element's mean. It covers the settings, but neither the functional nor the choice of how to divide space.

| Element | First run (e) | Lighter settings (e) | ± |
| --- | --- | --- | --- |
| Zn | +0.284 | +0.292 | 0.008 |
| Si | -0.112 | -0.140 | 0.028 |
| Cu | -0.182 | -0.177 | 0.005 |

Hirshfeld's rule divides space otherwise. It shares the density at each point among the atoms in proportion to their free, neutral densities, and usually gives smaller charges. Here it was applied to the smooth valence density of the first run.

```
* Integrated atomic properties
# Integrable properties 1 to 4
# Id   cp   ncp   Name  Z   mult     Volume            Pop             Lap          electrons
  1    1    1      Si   14  --   1.02647064E+02  1.41256482E+01  2.44484014E+00  4.20789096E+00
  2    2    2      Si   14  --   9.94804591E+01  1.42930266E+01  2.53215488E+00  4.20714304E+00
  3    3    3      Si   14  --   9.81751822E+01  1.40481190E+01  2.63962532E+00  4.20853619E+00
  4    4    4      Si   14  --   9.77935022E+01  1.42707227E+01  2.63096528E+00  4.20042025E+00
  5    5    4      Si   14  --   9.77935022E+01  1.42707227E+01  2.63096528E+00  4.20042025E+00
  6    6    3      Si   14  --   9.81751822E+01  1.40481190E+01  2.63962532E+00  4.20853619E+00
  7    7    2      Si   14  --   9.94804591E+01  1.42930266E+01  2.53215488E+00  4.20714304E+00
  8    8    1      Si   14  --   1.02647064E+02  1.41256482E+01  2.44484014E+00  4.20789096E+00
  9    9    5      Cu   29  --   7.74733564E+01  3.22077710E+01 -1.36868209E+00  1.09386181E+01
  10   10   6      Cu   29  --   7.57802680E+01  2.98387646E+01 -1.36824537E+00  1.09393082E+01
  11   11   7      Cu   29  --   7.77469486E+01  2.85492337E+01 -9.48427517E-01  1.09635824E+01
  12   12   8      Cu   29  --   7.85450248E+01  3.22254410E+01 -1.01935813E+00  1.09635977E+01
  13   13   9      Cu   29  --   7.71912779E+01  3.01971030E+01 -1.00955864E+00  1.09716897E+01
  14   14   10     Cu   29  --   7.92342014E+01  2.81222512E+01 -9.27294495E-01  1.09680681E+01
  15   15   11     Cu   29  --   7.84012274E+01  2.83933421E+01 -8.49648226E-01  1.09680951E+01
  16   16   12     Cu   29  --   7.77375659E+01  2.89767135E+01 -9.35538369E-01  1.09649935E+01
  17   17   13     Cu   29  --   7.88213241E+01  2.79244994E+01 -9.62571658E-01  1.09674389E+01
  18   18   14     Cu   29  --   7.74540013E+01  2.82561769E+01 -9.20660965E-01  1.09740387E+01
  19   19   15     Cu   29  --   7.66510154E+01  2.91831673E+01 -1.13574103E+00  1.09336722E+01
  20   20   16     Cu   29  --   7.63916217E+01  3.12772866E+01 -1.28856302E+00  1.09373863E+01
  21   21   10     Cu   29  --   7.92342014E+01  2.81222512E+01 -9.27294495E-01  1.09680681E+01
  22   22   9      Cu   29  --   7.71912779E+01  3.01971030E+01 -1.00955864E+00  1.09716897E+01
  23   23   8      Cu   29  --   7.85450248E+01  3.22254410E+01 -1.01935813E+00  1.09635977E+01
  24   24   7      Cu   29  --   7.77469486E+01  2.85492337E+01 -9.48427517E-01  1.09635824E+01
  25   25   14     Cu   29  --   7.74540013E+01  2.82561769E+01 -9.20660965E-01  1.09740387E+01
  26   26   13     Cu   29  --   7.88213241E+01  2.79244994E+01 -9.62571658E-01  1.09674389E+01
  27   27   12     Cu   29  --   7.77375659E+01  2.89767135E+01 -9.35538369E-01  1.09649935E+01
  28   28   11     Cu   29  --   7.84012274E+01  2.83933421E+01 -8.49648226E-01  1.09680951E+01
  29   29   17     Zn   30  --   9.08064234E+01  2.94114118E+01 -3.19781503E-01  1.18988741E+01
  30   30   18     Zn   30  --   8.65954220E+01  3.22447574E+01 -1.39407138E-01  1.19203618E+01
  31   31   19     Zn   30  --   9.09606776E+01  2.99306822E+01 -3.14522873E-01  1.19016481E+01
  32   32   20     Zn   30  --   9.46106381E+01  2.94347550E+01 -4.13858755E-01  1.18957423E+01
  33   33   21     Zn   30  --   8.63206728E+01  3.09716930E+01  2.62848936E-01  1.19868359E+01
  34   34   22     Zn   30  --   8.61937635E+01  2.97648796E+01  2.71325894E-01  1.19909145E+01
  35   35   23     Zn   30  --   8.77946472E+01  2.96250846E+01  2.78133364E-01  1.19778649E+01
  36   36   24     Zn   30  --   8.64760681E+01  2.92409709E+01  2.81350222E-01  1.19877732E+01
  37   37   19     Zn   30  --   9.09606776E+01  2.99306822E+01 -3.14522873E-01  1.19016481E+01
  38   38   20     Zn   30  --   9.46106381E+01  2.94347550E+01 -4.13858755E-01  1.18957423E+01
  39   39   17     Zn   30  --   9.08064234E+01  2.94114118E+01 -3.19781503E-01  1.18988741E+01
  40   40   18     Zn   30  --   8.65954220E+01  3.22447574E+01 -1.39407138E-01  1.19203618E+01
  41   41   24     Zn   30  --   8.64760681E+01  2.92409709E+01  2.81350221E-01  1.19877732E+01
  42   42   23     Zn   30  --   8.77946472E+01  2.96250846E+01  2.78133364E-01  1.19778649E+01
  43   43   22     Zn   30  --   8.61937635E+01  2.97648796E+01  2.71325894E-01  1.19909145E+01
  44   44   21     Zn   30  --   8.63206728E+01  3.09716930E+01  2.62848936E-01  1.19868359E+01
------------------------------------------------------------------------------------------------
  Sum                            3.77226845E+03  1.18252001E+03 -7.90406074E-11  4.44000003E+02
```

critic2 took 38.8 s, reading the grids included, with 16 threads (AMD EPYC).

| Element | Valence | Mean N | Hirshfeld charge (e) | Bader charge (e) |
| --- | --- | --- | --- | --- |
| Zn | 12 | 11.945 | +0.055 | +0.284 |
| Si | 4 | 4.206 | -0.206 | -0.112 |
| Cu | 11 | 10.962 | +0.038 | -0.182 |

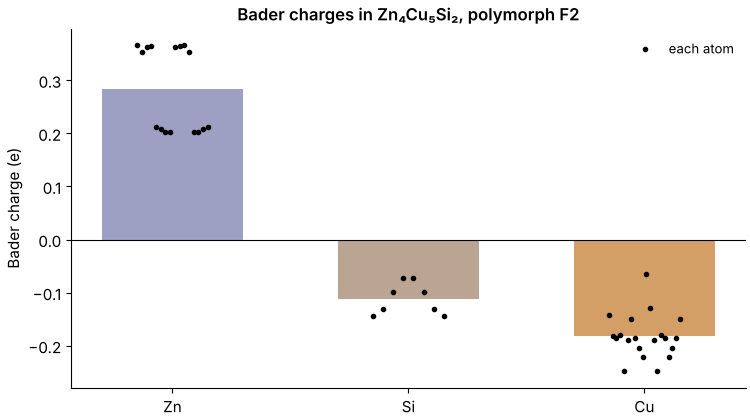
The Bader charge of each atom (dots) and each element's mean (bars).

Neighbours are pairs with no third atom in the sphere that they span, and within 1.2 times either atom's nearest distance, with each distance scaled by the two covalent radii. A contact with under a fifth of the density of the densest one between the same elements is left out, as is one whose line dips twice. Along each pair's straight line the density of all electrons was interpolated, and its least value found. That lies close to the bond critical point of an unbent bond. It is low where closed shells touch, and higher where electrons are shared. Its place divides the distance into two radii.

| Pair | Distance (Å) | In the cell | Least density (e/Å³) | First radius (Å) | Second radius (Å) |
| --- | --- | --- | --- | --- | --- |
| Cu4–Si1 | 2.366 | 2 | 0.416 | 1.21 | 1.16 |
| Cu4–Si3 | 2.374 | 2 | 0.417 | 1.21 | 1.16 |
| Cu5–Si2 | 2.381 | 2 | 0.411 | 1.21 | 1.17 |
| Cu9–Si1 | 2.390 | 2 | 0.411 | 1.22 | 1.17 |
| Cu3–Si3 | 2.396 | 2 | 0.399 | 1.22 | 1.17 |
| Cu8–Si2 | 2.397 | 2 | 0.400 | 1.22 | 1.17 |
| Cu3–Si4 | 2.409 | 2 | 0.387 | 1.23 | 1.18 |
| Cu5–Si4 | 2.409 | 2 | 0.399 | 1.23 | 1.18 |
| Cu6–Si2 | 2.424 | 2 | 0.383 | 1.21 | 1.21 |
| Cu9–Si3 | 2.426 | 2 | 0.381 | 1.21 | 1.21 |
| Cu8–Si4 | 2.438 | 2 | 0.370 | 1.24 | 1.19 |
| Cu6–Si1 | 2.441 | 2 | 0.381 | 1.22 | 1.22 |
| Cu2–Si3 | 2.456 | 2 | 0.367 | 1.23 | 1.23 |
| Cu10–Si4 | 2.458 | 2 | 0.370 | 1.23 | 1.23 |
| Cu10–Si3 | 2.461 | 2 | 0.362 | 1.23 | 1.23 |
| Cu1–Si1 | 2.470 | 2 | 0.367 | 1.21 | 1.26 |
| Cu7–Si2 | 2.471 | 2 | 0.357 | 1.24 | 1.24 |
| Cu7–Si1 | 2.487 | 2 | 0.344 | 1.24 | 1.24 |
| Cu2–Si4 | 2.500 | 2 | 0.348 | 1.25 | 1.25 |
| Cu1–Si3 | 2.502 | 2 | 0.344 | 1.23 | 1.28 |
| Cu12–Si2 | 2.504 | 2 | 0.343 | 1.25 | 1.25 |
| Cu12–Si4 | 2.511 | 2 | 0.342 | 1.23 | 1.28 |
| Cu11–Si4 | 2.532 | 2 | 0.325 | 1.24 | 1.29 |
| Cu11–Si2 | 2.538 | 2 | 0.327 | 1.24 | 1.29 |
| Zn4–Si1 | 2.482 | 2 | 0.383 | 1.19 | 1.29 |
| Zn1–Si3 | 2.483 | 2 | 0.376 | 1.22 | 1.27 |
| Zn3–Si1 | 2.517 | 2 | 0.352 | 1.23 | 1.28 |
| Zn3–Si2 | 2.546 | 2 | 0.343 | 1.22 | 1.32 |
| Zn1–Si3 | 2.565 | 2 | 0.335 | 1.23 | 1.33 |
| Zn4–Si2 | 2.606 | 2 | 0.309 | 1.22 | 1.38 |
| Zn4–Si1 | 2.631 | 2 | 0.295 | 1.26 | 1.37 |
| Zn2–Si4 | 2.674 | 2 | 0.285 | 1.28 | 1.39 |
| Zn2–Si4 | 2.761 | 2 | 0.255 | 1.30 | 1.46 |
| Zn2–Cu10 | 2.471 | 2 | 0.305 | 1.21 | 1.26 |
| Zn2–Cu2 | 2.483 | 2 | 0.297 | 1.22 | 1.27 |
| Zn3–Cu6 | 2.483 | 2 | 0.301 | 1.22 | 1.27 |
| Zn1–Cu10 | 2.486 | 2 | 0.297 | 1.22 | 1.27 |
| Zn1–Cu2 | 2.493 | 2 | 0.294 | 1.22 | 1.27 |
| Zn1–Cu9 | 2.494 | 2 | 0.296 | 1.22 | 1.27 |
| Zn8–Cu10 | 2.497 | 2 | 0.292 | 1.22 | 1.27 |
| Zn2–Cu12 | 2.501 | 2 | 0.289 | 1.23 | 1.28 |
| Zn6–Cu10 | 2.503 | 2 | 0.285 | 1.23 | 1.28 |
| Zn4–Cu7 | 2.508 | 2 | 0.287 | 1.25 | 1.25 |
| Zn1–Cu1 | 2.509 | 2 | 0.286 | 1.23 | 1.28 |
| Zn5–Cu10 | 2.510 | 2 | 0.283 | 1.23 | 1.28 |
| Zn6–Cu9 | 2.513 | 2 | 0.285 | 1.26 | 1.26 |
| Zn4–Cu1 | 2.514 | 2 | 0.289 | 1.23 | 1.28 |
| Zn8–Cu3 | 2.517 | 2 | 0.285 | 1.26 | 1.26 |
| Zn5–Cu8 | 2.519 | 2 | 0.283 | 1.26 | 1.26 |
| Zn6–Cu5 | 2.520 | 2 | 0.282 | 1.23 | 1.29 |
| Zn8–Cu8 | 2.523 | 2 | 0.277 | 1.24 | 1.29 |
| Zn5–Cu3 | 2.526 | 2 | 0.277 | 1.24 | 1.29 |
| Zn6–Cu6 | 2.526 | 2 | 0.280 | 1.26 | 1.26 |
| Zn3–Cu12 | 2.527 | 2 | 0.278 | 1.24 | 1.29 |
| Zn2–Cu3 | 2.531 | 2 | 0.275 | 1.24 | 1.29 |
| Zn5–Cu5 | 2.531 | 2 | 0.281 | 1.27 | 1.27 |
| Zn2–Cu8 | 2.535 | 2 | 0.272 | 1.24 | 1.29 |
| Zn8–Cu5 | 2.535 | 2 | 0.275 | 1.24 | 1.29 |
| Zn7–Cu6 | 2.546 | 2 | 0.269 | 1.25 | 1.30 |
| Zn8–Cu7 | 2.548 | 2 | 0.266 | 1.25 | 1.30 |
| Zn6–Cu3 | 2.549 | 2 | 0.268 | 1.25 | 1.30 |
| Zn3–Cu7 | 2.550 | 2 | 0.269 | 1.25 | 1.30 |
| Zn7–Cu10 | 2.551 | 2 | 0.267 | 1.25 | 1.30 |
| Zn5–Cu7 | 2.552 | 2 | 0.268 | 1.25 | 1.30 |
| Zn7–Cu9 | 2.554 | 2 | 0.265 | 1.25 | 1.30 |
| Zn6–Cu7 | 2.556 | 2 | 0.267 | 1.25 | 1.30 |
| Zn7–Cu7 | 2.556 | 2 | 0.265 | 1.25 | 1.30 |
| Zn6–Cu8 | 2.558 | 2 | 0.265 | 1.25 | 1.30 |
| Zn5–Cu9 | 2.563 | 2 | 0.261 | 1.26 | 1.31 |
| Zn3–Cu11 | 2.565 | 2 | 0.262 | 1.26 | 1.31 |
| Zn6–Cu4 | 2.571 | 2 | 0.263 | 1.29 | 1.29 |
| Zn5–Cu6 | 2.575 | 2 | 0.257 | 1.29 | 1.29 |
| Zn5–Cu4 | 2.575 | 2 | 0.259 | 1.26 | 1.31 |
| Zn8–Cu9 | 2.576 | 2 | 0.258 | 1.29 | 1.29 |
| Zn8–Cu6 | 2.578 | 2 | 0.255 | 1.26 | 1.31 |
| Zn4–Cu9 | 2.584 | 2 | 0.257 | 1.27 | 1.32 |
| Zn2–Cu5 | 2.590 | 2 | 0.249 | 1.27 | 1.32 |
| Zn8–Cu4 | 2.590 | 2 | 0.254 | 1.29 | 1.29 |
| Zn4–Cu6 | 2.591 | 2 | 0.251 | 1.27 | 1.32 |
| Zn2–Cu11 | 2.595 | 2 | 0.246 | 1.27 | 1.32 |
| Zn7–Cu5 | 2.601 | 2 | 0.251 | 1.30 | 1.30 |
| Zn7–Cu4 | 2.611 | 2 | 0.247 | 1.28 | 1.33 |
| Zn3–Cu5 | 2.618 | 2 | 0.238 | 1.28 | 1.34 |
| Zn7–Cu3 | 2.619 | 2 | 0.241 | 1.31 | 1.31 |
| Zn7–Cu8 | 2.636 | 2 | 0.236 | 1.32 | 1.32 |
| Zn3–Cu8 | 2.643 | 2 | 0.230 | 1.30 | 1.35 |
| Zn1–Cu3 | 2.686 | 2 | 0.214 | 1.32 | 1.37 |
| Zn4–Cu4 | 2.696 | 2 | 0.213 | 1.32 | 1.37 |
| Zn1–Cu4 | 2.742 | 2 | 0.200 | 1.34 | 1.40 |
| Zn7–Zn8 | 2.690 | 2 | 0.234 | 1.34 | 1.34 |
| Zn5–Zn8 | 2.700 | 2 | 0.235 | 1.35 | 1.35 |
| Zn6–Zn7 | 2.717 | 2 | 0.228 | 1.36 | 1.36 |
| Zn5–Zn6 | 2.739 | 2 | 0.226 | 1.37 | 1.37 |
| Zn2–Zn7 | 2.807 | 2 | 0.205 | 1.40 | 1.40 |
| Cu11–Cu5 | 2.536 | 2 | 0.296 | 1.27 | 1.27 |
| Cu1–Cu4 | 2.611 | 2 | 0.269 | 1.31 | 1.31 |
| Cu12–Cu8 | 2.635 | 2 | 0.260 | 1.32 | 1.32 |
| Cu10–Cu3 | 2.699 | 2 | 0.243 | 1.35 | 1.35 |
| Cu2–Cu3 | 2.701 | 2 | 0.244 | 1.35 | 1.35 |
| Cu5–Cu8 | 2.708 | 2 | 0.242 | 1.35 | 1.35 |
| Cu4–Cu6 | 2.721 | 2 | 0.237 | 1.36 | 1.36 |
| Cu7–Cu9 | 2.744 | 2 | 0.228 | 1.37 | 1.37 |
| Cu10–Cu7 | 2.753 | 2 | 0.229 | 1.38 | 1.38 |
| Cu1–Cu2 | 2.781 | 1 | 0.214 | 1.39 | 1.39 |
| Cu4–Cu9 | 2.808 | 2 | 0.215 | 1.40 | 1.40 |
| Cu6–Cu7 | 2.814 | 2 | 0.207 | 1.41 | 1.41 |
| Cu3–Cu4 | 2.815 | 2 | 0.216 | 1.41 | 1.41 |
| Cu7–Cu8 | 2.816 | 2 | 0.213 | 1.41 | 1.41 |
| Cu11–Cu12 | 2.840 | 2 | 0.193 | 1.42 | 1.42 |
| Cu6–Cu7 | 2.872 | 2 | 0.196 | 1.44 | 1.44 |
| Cu10–Cu9 | 2.876 | 2 | 0.201 | 1.44 | 1.44 |
| Cu4–Cu9 | 2.882 | 2 | 0.202 | 1.44 | 1.44 |
| Cu5–Cu6 | 2.918 | 2 | 0.200 | 1.46 | 1.46 |
| Cu5–Cu8 | 2.976 | 2 | 0.194 | 1.49 | 1.49 |
| Cu11–Cu2 | 2.980 | 1 | 0.176 | 1.49 | 1.49 |
| Cu10–Cu3 | 2.994 | 2 | 0.190 | 1.50 | 1.50 |
| Cu3–Cu5 | 3.078 | 2 | 0.180 | 1.54 | 1.54 |
| Cu3–Cu6 | 3.082 | 2 | 0.169 | 1.54 | 1.54 |
| Cu10–Cu8 | 3.103 | 2 | 0.173 | 1.55 | 1.55 |

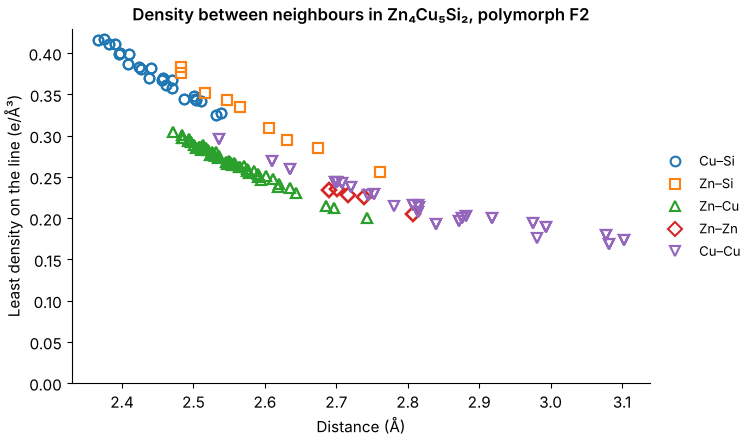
The least electron density on the straight line between each pair of neighbours, against their distance.

This is the density in e/Å³ along the densest contact of each pair of elements, against the share of the way from the first atom to the second.

| Share | Cu–Si, 2.37 Å | Zn–Si, 2.48 Å | Zn–Cu, 2.47 Å | Zn–Zn, 2.70 Å | Cu–Cu, 2.54 Å |
| --- | --- | --- | --- | --- | --- |
| 0.15 | 25.6 | 23.9 | 24.2 | 18.1 | 21.7 |
| 0.20 | 9.83 | 8.02 | 8.18 | 5.47 | 7.58 |
| 0.25 | 3.67 | 2.78 | 2.85 | 1.83 | 2.71 |
| 0.30 | 1.55 | 1.16 | 1.17 | 0.771 | 1.14 |
| 0.35 | 0.819 | 0.632 | 0.608 | 0.427 | 0.601 |
| 0.40 | 0.549 | 0.452 | 0.402 | 0.298 | 0.395 |
| 0.45 | 0.444 | 0.391 | 0.323 | 0.248 | 0.316 |
| 0.50 | 0.418 | 0.385 | 0.305 | 0.235 | 0.296 |
| 0.55 | 0.424 | 0.404 | 0.331 | 0.248 | 0.312 |
| 0.60 | 0.444 | 0.437 | 0.426 | 0.298 | 0.388 |
| 0.65 | 0.476 | 0.477 | 0.661 | 0.427 | 0.589 |
| 0.70 | 0.549 | 0.538 | 1.28 | 0.771 | 1.12 |
| 0.75 | 0.888 | 0.776 | 3.04 | 1.83 | 2.68 |
| 0.80 | 2.57 | 2.05 | 8.38 | 5.47 | 7.54 |
| 0.85 | 10.1 | 8.33 | 23.1 | 18.1 | 21.6 |

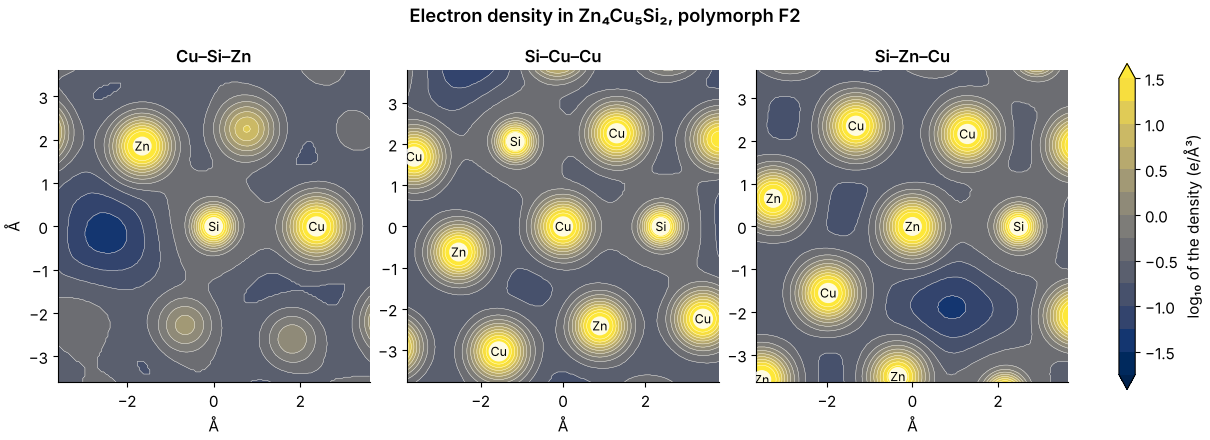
The density of all electrons in planes through Cu–Si–Zn, Si–Cu–Cu and Si–Zn–Cu, with contours a quarter of a decade apart. Atoms within 0.35 Å of a plane are labelled.

The electron localisation function, ELF, is near 1 where electrons pair, 0.5 in a uniform gas, and near 0 between closed shells. It was found from the smooth valence orbitals on a grid of 36×64×64 points, so it is only qualitative near a nucleus, and means nothing inside the cores. These are its values along the same lines.

| Share | Cu–Si | Zn–Si | Zn–Cu | Zn–Zn | Cu–Cu |
| --- | --- | --- | --- | --- | --- |
| 0.25 | 0.16 | 0.13 | 0.12 | 0.16 | 0.19 |
| 0.30 | 0.22 | 0.21 | 0.20 | 0.20 | 0.22 |
| 0.35 | 0.22 | 0.24 | 0.22 | 0.20 | 0.20 |
| 0.40 | 0.24 | 0.28 | 0.21 | 0.21 | 0.20 |
| 0.45 | 0.35 | 0.43 | 0.23 | 0.28 | 0.24 |
| 0.50 | 0.52 | 0.65 | 0.27 | 0.33 | 0.27 |
| 0.55 | 0.65 | 0.78 | 0.24 | 0.28 | 0.23 |
| 0.60 | 0.72 | 0.83 | 0.20 | 0.21 | 0.19 |
| 0.65 | 0.73 | 0.84 | 0.20 | 0.20 | 0.19 |
| 0.70 | 0.67 | 0.81 | 0.21 | 0.20 | 0.21 |
| 0.75 | 0.55 | 0.71 | 0.17 | 0.16 | 0.18 |

| Pair | Mean ELF where the density is least |
| --- | --- |
| Cu–Si | 0.50 |
| Zn–Si | 0.50 |
| Zn–Cu | 0.26 |
| Zn–Zn | 0.32 |
| Cu–Cu | 0.25 |

Only the outer shell of Si counts in this ELF, which raises it beside that element even where a bond is ionic. A high value there doesn't show covalent bonding.

Its maxima above 0.6 that lie over 0.45 Å from every nucleus mark bonding pairs, lone pairs, or the closed outer shell of an anion or a cation. One this close to a heavy atom can lie inside its core. In a void with almost no density the function is unreliable. This is the highest beside each site.

| Nearest site | ELF | Fractional position | Distance (Å) | Next nearest | Its distance (Å) |
| --- | --- | --- | --- | --- | --- |
| Si1 | 0.84 | 0.750 0.531 0.531 | 0.85 | Zn4 | 1.64 |
| Si2 | 0.81 | 0.750 0.703 0.234 | 0.88 | Zn3 | 1.67 |
| Si3 | 0.79 | 0.083 0.328 0.828 | 0.91 | Zn1 | 1.57 |
| Si4 | 0.75 | 0.278 0.016 0.906 | 0.93 | Cu2 | 1.70 |

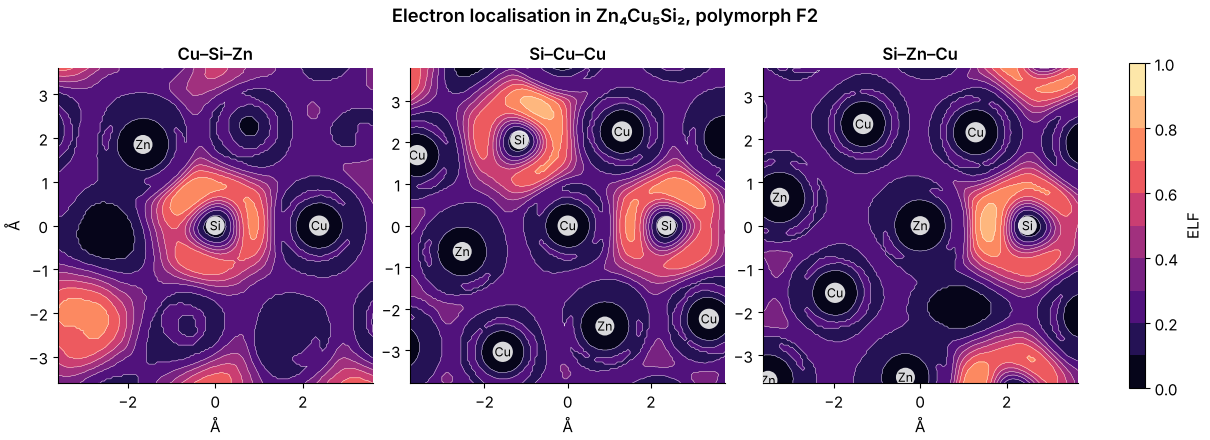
The electron localisation function of the valence electrons in planes through Cu–Si–Zn, Si–Cu–Cu and Si–Zn–Cu. Atoms within 0.35 Å of a plane are labelled, and values inside their cores mean nothing. Any specks or ragged edges where the density is low are numerical noise.

VASP averages an electron's electrostatic energy in the smooth density over a small sphere round each nucleus. Between atoms of one element, a lower energy tends to bind the core electrons more tightly. It isn't a core level, which also feels exchange and correlation, and the true shape of the atom's own shells inside its sphere. So calculated core levels can split by more or less. These are VASP's values in eV, with the atoms in order of atomic number.

```
 average (electrostatic) potential at core
       1 -85.2439       2 -85.4143       3 -85.4621       4 -85.5969       5 -85.5969
       6 -85.4621       7 -85.4143       8 -85.2439       9 -58.6972      10 -58.8459
      11 -58.5708      12 -58.5249      13 -58.6011      14 -58.4593      15 -58.4171
      16 -58.5441      17 -58.5145      18 -58.5654      19 -58.6110      20 -58.7349
      21 -58.4593      22 -58.6011      23 -58.5249      24 -58.5708      25 -58.5654
      26 -58.5145      27 -58.5441      28 -58.4171      29 -67.4610      30 -67.5145
      31 -67.3886      32 -67.2534      33 -67.2700      34 -67.2549      35 -67.2661
      36 -67.2731      37 -67.3886      38 -67.2534      39 -67.4610      40 -67.5145
      41 -67.2731      42 -67.2661      43 -67.2549      44 -67.2700
```

| Site | Energy at the core (eV) | Below the element's mean (eV) | Madelung potential of the Bader charges (V) |
| --- | --- | --- | --- |
| Zn1 | -67.461 | +0.13 | -3.03 |
| Zn2 | -67.514 | +0.18 | -3.36 |
| Zn3 | -67.389 | +0.05 | -2.77 |
| Zn4 | -67.253 | -0.08 | -2.43 |
| Zn5 | -67.270 | -0.07 | -2.42 |
| Zn6 | -67.255 | -0.08 | -2.42 |
| Zn7 | -67.266 | -0.07 | -2.16 |
| Zn8 | -67.273 | -0.06 | -2.38 |
| Si1 | -85.244 | -0.19 | +1.80 |
| Si2 | -85.414 | -0.02 | +1.22 |
| Si3 | -85.462 | +0.03 | +0.78 |
| Si4 | -85.597 | +0.17 | +0.08 |
| Cu1 | -58.697 | +0.13 | +1.69 |
| Cu2 | -58.846 | +0.28 | +1.68 |
| Cu3 | -58.571 | +0.01 | +1.30 |
| Cu4 | -58.525 | -0.04 | +1.28 |
| Cu5 | -58.601 | +0.04 | +1.83 |
| Cu6 | -58.459 | -0.10 | +1.72 |
| Cu7 | -58.417 | -0.15 | +1.41 |
| Cu8 | -58.544 | -0.02 | +1.35 |
| Cu9 | -58.514 | -0.05 | +1.82 |
| Cu10 | -58.565 | 0.00 | +1.90 |
| Cu11 | -58.611 | +0.05 | +0.46 |
| Cu12 | -58.735 | +0.17 | +1.32 |

The Madelung potentials are Ewald sums over point charges at the other nuclei. A higher one binds electrons more tightly, but it leaves out the atom's own charge and the shapes of its neighbours, so it need not follow small shifts. Their energy, E = ½ Σ qV, is -0.22 eV per atom with the Bader charges.

## Elastic constants of Zn4Cu5Si2, polymorph F2

The elastic tensor says how hard the crystal is to deform in each way, and so whether it is mechanically stable, how stiff a polycrystal or a film of it would be, and how fast sound travels in it. It is found here by straining the cell a little, relaxing the atoms and reading the stress.

The values are for this polymorph's structure F2-1.

### The set-up

The calculations are in VASP, with the projector augmented-wave method, plane waves up to 600 eV and r²SCAN+rVV10. The cell has 44 atoms, and its k-mesh is 7×5×5, centred on Γ. Since it is treated as a metal, as this cell has no gap at rest in this functional without spin polarisation, the levels are filled by linear tetrahedra, without Blöchl's correction and ignoring SIGMA, and the strains are twice the usual ones. Both lessen the swing of the shear constants with the mesh. There is no spin polarisation or spin–orbit coupling. Every distorted cell keeps that mesh and the same Fourier grids, of which the finer is 120×216×216, so that the errors of the grids cancel between cells. VASP calculates one fixed geometry at a time, which is called a point, and a quasi-Newton optimiser outside it moves the atoms between points, with a first guess at the curvatures that it corrects as it goes. The first point of a run starts from rough orbitals in PBE.

These settings move the minimum a little, so the cell was relaxed again, from where an earlier relaxation had ended, and then the atoms alone. The points' volumes were 558.99, 559.59, 559.80, 559.80, 559.80, 559.80, 559.80, 559.80 and 559.80 Å³. A soft crystal's stress depends strongly on where its atoms sit, so the limit on forces is 3 meV/Å, or 6 after eight points. VASP's input for the last of these points was:

```
ENCUT = 600
PREC = Normal
LASPH = True
GGA_COMPAT = False
LMAXMIX = 6
LREAL = False
ISIF = 2
ALGO = Normal
EDIFF = 2.2e-06
NELM = 100
NELMIN = 14
NBANDS = 262
ISMEAR = -4
SIGMA = 0.03
NGXF = 120
NGYF = 216
NGZF = 216
NGX = 36
NGY = 64
NGZ = 64
AMIX = 0.4
AMIX_MAG = 0.6
BMIX_MAG = 0.3
AMIN = 0.1
METAGGA = R2SCAN
LUSE_VDW = True
IVDW_NL = 2
BPARAM = 11.95
CPARAM = 0.0093
```

At the first point the electrons settled in these cycles, whose columns are the step, the energy in eV, its change, the change of the band energy, the number of evaluations, and the residuals of the orbitals and of the density:

```
DAV:   1    -0.425311025117E+03   -0.42531E+03   -0.47696E+01 56370   0.513E+01    0.293E+01
DAV:   2    -0.422138716932E+03    0.31723E+01   -0.75790E+01 51405   0.104E+02    0.214E+01
DAV:   3    -0.418342696695E+03    0.37960E+01   -0.16537E+01 46680   0.428E+01    0.311E+00
DAV:   4    -0.418424584171E+03   -0.81887E-01   -0.92124E-01 45165   0.869E+00    0.280E+00
DAV:   5    -0.418433990183E+03   -0.94060E-02   -0.16034E-01 39165   0.424E+00    0.196E+00
DAV:   6    -0.418432697434E+03    0.12927E-02   -0.46827E-02 37395   0.257E+00    0.506E-01
DAV:   7    -0.418431792158E+03    0.90528E-03   -0.28532E-02 50190   0.196E+00    0.201E-01
DAV:   8    -0.418431882106E+03   -0.89949E-04   -0.32445E-03 42015   0.495E-01    0.218E-01
DAV:   9    -0.418431875456E+03    0.66500E-05   -0.98402E-04 46590   0.271E-01    0.117E-01
DAV:  10    -0.418431803264E+03    0.72192E-04   -0.14599E-04 40545   0.180E-01    0.403E-02
DAV:  11    -0.418431797232E+03    0.60320E-05   -0.56146E-05 37380   0.906E-02    0.272E-02
DAV:  12    -0.418431791536E+03    0.56958E-05   -0.21529E-05 32850   0.492E-02    0.167E-02
DAV:  13    -0.418431793468E+03   -0.19321E-05   -0.30380E-06 18210   0.320E-02
```

For each point the next listing has VASP's last cycle, its energy in eV and its stress, and then the largest force. The stress is in kbar, in the order xx, yy, zz, xy, yz, zx, and is positive in compression. Below, stresses are multiplied by −0.1, to be in GPa and positive in tension, and are put in the order xx, yy, zz, yz, xz, xy.

```
point 1
DAV:  13    -0.418431793468E+03   -0.19321E-05   -0.30380E-06 18210   0.320E-02
   1 F= -.41843179E+03 E0= -.41843179E+03  d E =0.000000E+00
  in kB      -6.78015    -7.48285     0.12037     0.00000     0.00000    -0.32851
  largest force 84.8 meV/Å
point 2
DAV:  14    -0.418448069782E+03   -0.97119E-06   -0.20935E-06 17160   0.163E-02
   1 F= -.41844807E+03 E0= -.41844807E+03  d E =0.000000E+00
  in kB      -6.79770    -6.29794    -6.24640     0.00000     0.00000    -0.16473
  largest force 20.6 meV/Å
point 3
DAV:  11    -0.418448778976E+03   -0.19705E-05   -0.22403E-06 17055   0.296E-02
   1 F= -.41844878E+03 E0= -.41844878E+03  d E =0.000000E+00
  in kB      -6.95528    -7.13963    -7.23348     0.00000     0.00000     0.02284
  largest force 5.5 meV/Å
point 4
DAV:   5    -0.418448781487E+03   -0.33369E-06   -0.47180E-07 17010   0.122E-02
   1 F= -.41844878E+03 E0= -.41844878E+03  d E =0.000000E+00
  in kB      -6.82922    -6.99967    -7.10055    -0.00000     0.00000     0.01938
  largest force 4.1 meV/Å
point 5
DAV:   8    -0.418448775914E+03   -0.12855E-05   -0.35776E-06 18135   0.198E-02
   1 F= -.41844878E+03 E0= -.41844878E+03  d E =0.000000E+00
  in kB      -6.72477    -7.12018    -7.00343    -0.00000     0.00000     0.07728
  largest force 5.4 meV/Å
point 6
DAV:   9    -0.418448406548E+03    0.25517E-07   -0.23332E-06 17235   0.135E-02
   1 F= -.41844841E+03 E0= -.41844841E+03  d E =0.000000E+00
  in kB      -6.77033    -7.54156    -7.13317    -0.00000     0.00000     0.14928
  largest force 13.9 meV/Å
point 7
DAV:   8    -0.418448750585E+03   -0.13117E-05   -0.50933E-06 21120   0.279E-02
   1 F= -.41844875E+03 E0= -.41844875E+03  d E =0.000000E+00
  in kB      -6.62990    -7.10697    -6.93717    -0.00000     0.00000     0.07963
  largest force 10.1 meV/Å
point 8
DAV:  14    -0.418448778116E+03   -0.34997E-07   -0.13802E-07 16965   0.374E-03
   1 F= -.41844878E+03 E0= -.41844878E+03  d E =0.000000E+00
  in kB      -6.73388    -7.15781    -7.03854    -0.00000     0.00000     0.06198
  largest force 1.9 meV/Å
point 9
DAV:  14    -0.418448778159E+03    0.44383E-09   -0.82812E-09 16740   0.721E-04
   1 F= -.41844878E+03 E0= -.41844878E+03  d E =0.000000E+00
  in kB      -6.72623    -7.14992    -7.03087    -0.00000     0.00000     0.06179
  largest force 3.5 meV/Å
```

The last point's cell, and its atoms' positions in Å and forces in eV/Å, follow. The atoms are in the order 8 Si, 20 Cu and 16 Zn.

```
  volume of cell :      559.80
      direct lattice vectors                 reciprocal lattice vectors
    -0.004130703  0.000000000  5.741138896     0.000033604 -0.000000000  0.174181492
    -8.537523352  5.710463927  0.001647094    -0.058565002  0.087558560 -0.000042137
    -8.537523352 -5.710463927  0.001647094    -0.058565002 -0.087558560 -0.000042137

 POSITION                                       TOTAL-FORCE (eV/Angst)
 -----------------------------------------------------------------------------------
     -9.92042     -0.00181      4.36754         0.000120      0.000242      0.000043
     -9.94706      2.76162      1.43753         0.000214      0.000280      0.000145
     -7.09448     -2.82897      4.34629         0.000014     -0.000088      0.000007
    -15.69643      0.08073      1.37962        -0.000439     -0.000220      0.000121
     -1.38275      0.08073      4.36481         0.000439     -0.000220     -0.000121
     -9.98469     -2.82897      1.39814        -0.000014     -0.000088     -0.000007
     -7.13212      2.76162      4.30690        -0.000214      0.000280     -0.000145
     -7.15876     -0.00181      1.37689        -0.000120      0.000242     -0.000043
     -8.53959     -1.40858      2.87222         0.000000      0.000063     -0.000000
     -8.53959     -4.17188      2.87222         0.000000      0.002670     -0.000000
    -14.40621      1.55920      2.76987        -0.000058      0.000643      0.000795
     -5.94020     -1.36300      2.88007         0.000496      0.000945      0.000501
     -2.53099     -1.49318      2.95243         0.000030     -0.001412      0.000210
    -11.29370      1.33066      2.85282        -0.002175      0.000445      0.000883
    -11.44542      1.39018      0.01695        -0.001744     -0.001045      0.000198
     -2.65311     -1.54730      5.66535         0.000490      0.001171     -0.000066
     -5.74770     -1.34204      5.72437        -0.000903      0.002294     -0.001168
    -14.18696      1.52413      0.07860        -0.001008     -0.001506     -0.001299
     -8.53959      4.30077      2.87222         0.000000     -0.003478     -0.000000
     -8.53752      4.23360      0.00165         0.000000     -0.000890     -0.000000
     -5.78548      1.33066      2.89161         0.002175      0.000445     -0.000883
    -14.54819     -1.49318      2.79200        -0.000030     -0.001412     -0.000210
    -11.13898     -1.36300      2.86436        -0.000496      0.000945     -0.000501
     -2.67297      1.55920      2.97456         0.000058      0.000643     -0.000795
     -2.89222      1.52413      5.66583         0.001008     -0.001506      0.001299
    -11.33147     -1.34204      0.02006         0.000903      0.002294      0.001168
    -14.42607     -1.54730      0.07909        -0.000490      0.001171      0.000066
     -5.63376      1.39018      5.72748         0.001744     -0.001045     -0.000198
     -7.45688     -2.80348      1.07252        -0.000337     -0.000365      0.000353
    -15.70916      0.14734      4.42636         0.000216      0.000170      0.000277
     -9.65564      2.49261      4.30518        -0.000104      0.000185     -0.000782
     -9.62536      0.17779      1.24346         0.000186     -0.000758     -0.000212
     -4.28206     -2.81347      4.21917         0.000274     -0.000376     -0.000418
    -12.91000     -0.07546      1.51458         0.000101      0.000183     -0.000046
    -12.93247     -0.04275      4.24117         0.000217      0.000079      0.000069
     -4.21348     -2.73122      1.51369         0.000404     -0.000050      0.000279
     -7.42353      2.49261      1.43925         0.000104      0.000185      0.000782
     -7.45382      0.17779      4.50098        -0.000186     -0.000758      0.000212
     -9.62229     -2.80348      4.67191         0.000337     -0.000365     -0.000353
     -1.37001      0.14734      1.31807        -0.000216      0.000170     -0.000277
    -12.86570     -2.73122      4.23075        -0.000404     -0.000050     -0.000279
     -4.14671     -0.04275      1.50326        -0.000217      0.000079     -0.000069
     -4.16917     -0.07546      4.22986        -0.000101      0.000183      0.000046
    -12.79712     -2.81347      1.52527        -0.000274     -0.000376      0.000418
 -----------------------------------------------------------------------------------
    total drift:                               -0.000003      0.005631     -0.000000
```

This is the unstrained structure of polymorph F2. Reduced by its symmetry, with the conventional cell in Å and degrees and one atom of each site, it is:

```
C2; a 17.075, b 11.421, c 5.741, α 90.0, β 90.1, γ 90.0
Zn 4c 0.063 0.255 0.187
Zn 4c 0.580 0.513 0.770
Zn 4c 0.935 0.718 0.750
Zn 4c 0.936 0.516 0.216
Zn 4c 0.249 0.254 0.735
Zn 4c 0.744 0.493 0.263
Zn 4c 0.743 0.496 0.738
Zn 4c 0.253 0.261 0.264
Si 4c 0.919 0.500 0.760
Si 4c 0.918 0.742 0.250
Si 4c 0.085 0.252 0.757
Si 4c 0.581 0.507 0.240
Cu 2b 0.000 0.377 0.500
Cu 2b 0.000 0.135 0.500
Cu 4c 0.656 0.637 0.482
Cu 4c 0.152 0.381 0.501
Cu 4c 0.352 0.369 0.514
Cu 4c 0.839 0.617 0.497
Cu 4c 0.830 0.622 0.003
Cu 4c 0.345 0.365 0.987
Cu 4c 0.164 0.382 0.997
Cu 4c 0.669 0.633 0.013
Cu 2b 0.000 0.877 0.500
Cu 2a 0.000 0.871 0.000
Zn has 8 to 11 neighbours at 2.48–2.79 Å; Si has 8 or 9 neighbours at 2.37–2.75 Å; Cu has 11 to 14 neighbours at 2.37–3.12 Å.
```

Tensors and directions refer to the frame that has x along a, y along b and z along c. In it the conventional cell's vectors, in Å, are:

```
a = 17.0750 0.0000 -0.0033
b = 0.0000 11.4209 0.0000
c = -0.0041 0.0000 5.7411
```

### The strained cells

Hooke's law in Voigt's notation is σ = C ε, where the indices 1 to 6 stand for xx, yy, zz, yz, xz and xy, and a shear is the engineering strain, twice the tensor's entry. The symmetry of this cell leaves 13 independent constants. Each strain gives six stresses, and 4 strains fix them all. Each is taken with both signs, and half the difference of the two stresses is used, which cancels the stress at rest and the term of second order. In each run the first point has the atoms carried along by the strain, and the later ones relax them at a fixed cell. The last geometry is calculated again, from its own orbitals, since the stress settles later than the energy. The forces' change between such repeats is their noise, and can take them a little over the limit.

Strain 1 is ε₃ = 2%, ε₄ = 3%.

```
point 1
DAV:  14    -0.418197303157E+03   -0.13188E-05   -0.31860E-06 28485   0.241E-02
   1 F= -.41819730E+03 E0= -.41819730E+03  d E =0.000000E+00
  in kB     -26.86597   -27.64817   -35.45040     0.17613   -25.21748     0.31677
  largest force 159.5 meV/Å
point 2
DAV:  11    -0.418215403239E+03   -0.69514E-06   -0.13538E-05 44925   0.574E-02
   1 F= -.41821540E+03 E0= -.41821540E+03  d E =0.000000E+00
  in kB     -28.16482   -29.68736   -32.75139     0.14215   -24.18016     0.42305
  largest force 14.0 meV/Å
point 3
DAV:   8    -0.418215433802E+03   -0.10330E-05   -0.74251E-06 41010   0.331E-02
   1 F= -.41821543E+03 E0= -.41821543E+03  d E =0.000000E+00
  in kB     -27.98882   -29.20672   -32.74200     0.18595   -24.19126     0.37735
  largest force 6.9 meV/Å
point 4
DAV:   8    -0.418215565537E+03   -0.17407E-05   -0.49160E-06 31920   0.201E-02
   1 F= -.41821557E+03 E0= -.41821557E+03  d E =0.000000E+00
  in kB     -28.07365   -29.37031   -32.70115     0.18216   -24.15928     0.36539
  largest force 10.5 meV/Å
point 5
DAV:  16    -0.418170407655E+03   -0.19774E-05   -0.34595E-06 27780   0.203E-02
   1 F= -.41817041E+03 E0= -.41817041E+03  d E =0.000000E+00
  in kB     -28.47973   -30.70464   -27.55779     0.03616   -22.17032     0.16036
  largest force 158.1 meV/Å
point 6
DAV:  16    -0.418215573269E+03   -0.16850E-05   -0.24910E-06 27780   0.149E-02
   1 F= -.41821557E+03 E0= -.41821557E+03  d E =0.000000E+00
  in kB     -27.92269   -29.36580   -32.33488     0.17234   -24.10959     0.37479
  largest force 4.2 meV/Å
point 7
DAV:  14    -0.418215604023E+03   -0.53231E-07   -0.24112E-07 27720   0.435E-03
   1 F= -.41821560E+03 E0= -.41821560E+03  d E =0.000000E+00
  in kB     -27.99976   -29.42210   -32.44304     0.16606   -24.12430     0.36171
  largest force 5.6 meV/Å
point 8
DAV:  14    -0.418215606868E+03   -0.67172E-07   -0.34755E-07 27720   0.477E-03
   1 F= -.41821561E+03 E0= -.41821561E+03  d E =0.000000E+00
  in kB     -28.00607   -29.40535   -32.53905     0.17681   -24.14512     0.37634
  largest force 3.9 meV/Å
point 9
DAV:  14    -0.418215616627E+03   -0.15672E-07   -0.16085E-07 27315   0.311E-03
   1 F= -.41821562E+03 E0= -.41821562E+03  d E =0.000000E+00
  in kB     -28.00314   -29.40606   -32.49175     0.17318   -24.13639     0.36889
  largest force 3.5 meV/Å
point 10
DAV:  14    -0.418215616764E+03    0.25226E-07   -0.67521E-09 27000   0.624E-04
   1 F= -.41821562E+03 E0= -.41821562E+03  d E =0.000000E+00
  in kB     -28.00310   -29.40650   -32.49172     0.17305   -24.13634     0.36887
  largest force 2.3 meV/Å
```

The last point's cell, positions and forces are:

```
  volume of cell :      570.87
      direct lattice vectors                 reciprocal lattice vectors
    -0.004130700  0.086117100  5.855961700     0.000033604 -0.002562057  0.170803845
    -8.537523400  5.710488600  0.087337000    -0.058565001  0.087578499 -0.001329230
    -8.537523400 -5.710439200 -0.083976900    -0.058565001 -0.087577260  0.001246590

 POSITION                                       TOTAL-FORCE (eV/Angst)
 -----------------------------------------------------------------------------------
     -9.92396      0.05427      4.45744        -0.000002      0.000072     -0.000077
     -9.95906      2.79994      1.51492         0.000075     -0.000122      0.000050
     -7.08029     -2.78071      4.38641        -0.000109      0.000139     -0.000087
    -15.70698      0.09780      1.40308         0.000059      0.000042      0.000079
     -1.38149      0.13694      4.45231         0.000016      0.000003      0.000018
    -10.00050     -2.80361      1.37738         0.000181     -0.000073      0.000221
     -7.11466      2.85136      4.45331         0.000010     -0.000107     -0.000438
     -7.14561      0.01545      1.39412        -0.000088     -0.000204      0.000052
     -8.52107     -1.37050      2.91025         0.000362     -0.000063     -0.000007
     -8.55215     -4.11787      2.87716        -0.000018      0.000360      0.000272
    -14.43191      1.60743      2.81582        -0.000459      0.000330     -0.000753
     -5.93474     -1.31158      2.92410         0.000071      0.000092      0.000059
     -2.52945     -1.45771      3.01050         0.000181     -0.000352      0.000508
    -11.27405      1.37900      2.94020         0.000344      0.000384      0.000571
    -11.45385      1.39760      0.03278        -0.000026     -0.000012     -0.000686
     -2.67031     -1.46377      5.74129        -0.000330      0.000074     -0.000311
     -5.73446     -1.26122      5.82264        -0.000022      0.000039      0.000145
    -14.19385      1.52125      0.12028        -0.000057     -0.000148      0.000127
     -8.53213      4.33807      2.99031        -0.000074     -0.000276     -0.000013
     -8.55268      4.33199      5.91883        -0.000415      0.000062      0.000052
     -5.80185      1.38534      2.97267        -0.000343      0.000417      0.000024
    -14.54663     -1.46824      2.79382        -0.000203     -0.000524      0.000112
    -11.11840     -1.32384      2.90936         0.000062     -0.000277      0.000531
     -2.65736      1.61326      3.07843         0.000426      0.000353      0.000144
     -2.90181      1.59505      5.79165        -0.000054     -0.000507      0.000186
    -11.35375     -1.33891     -0.00403        -0.000388     -0.000014     -0.000261
    -14.40100     -1.53577      0.07440         0.000851      0.000403     -0.000274
     -5.62798      1.47373      5.85764         0.000335     -0.000048     -0.000137
     -7.48013     -2.78801      1.02610         0.000717     -0.000318      0.000869
    -15.68467      0.19970      4.50043        -0.000304      0.000557      0.001578
     -9.64449      2.55521      4.44001        -0.000805      0.000239     -0.001102
     -9.64005      0.18861      1.26788         0.000677      0.000140     -0.000408
     -4.29828     -2.76454      4.24791         0.001219      0.000356     -0.000083
    -12.89180     -0.04430      1.56671        -0.000458     -0.000658     -0.001169
    -12.93919      0.03658      4.31508         0.001021     -0.000560      0.001162
     -4.20650     -2.71394      1.51156        -0.000548      0.000316     -0.000008
     -7.42715      2.51336      1.48237         0.000168      0.000437      0.002206
     -7.45370      0.24510      4.60163        -0.000603      0.000085     -0.000372
     -9.61957     -2.72550      4.73995        -0.000063     -0.000787     -0.001141
     -1.37828      0.15976      1.36125         0.000169      0.000329     -0.001412
    -12.86770     -2.66144      4.26219        -0.000093      0.000244     -0.000025
     -4.15076     -0.01567      1.55035        -0.000620     -0.000255     -0.001123
     -4.17451     -0.00487      4.30088        -0.000090     -0.000427      0.000953
    -12.78520     -2.80902      1.51867        -0.000770      0.000260     -0.000033
 -----------------------------------------------------------------------------------
    total drift:                                0.003460     -0.000523      0.003997
```

Strain 1 reversed is ε₃ = −2%, ε₄ = −3%.

```
point 1
DAV:  13    -0.418166716225E+03    0.55142E-06   -0.30198E-06 29865   0.332E-02
   1 F= -.41816672E+03 E0= -.41816672E+03  d E =0.000000E+00
  in kB      18.41637    18.55400    33.20635    -0.03448    30.02016    -0.10603
  largest force 191.7 meV/Å
point 2
DAV:  10    -0.418187131990E+03   -0.21037E-05   -0.15895E-05 53160   0.454E-02
   1 F= -.41818713E+03 E0= -.41818713E+03  d E =0.000000E+00
  in kB      18.49555    18.72644    27.89333    -0.04491    28.24315    -0.43384
  largest force 48.1 meV/Å
point 3
DAV:   8    -0.418187906077E+03   -0.78332E-06   -0.16052E-05 50130   0.552E-02
   1 F= -.41818791E+03 E0= -.41818791E+03  d E =0.000000E+00
  in kB      19.39457    19.20534    29.47308    -0.05957    28.17248    -0.03617
  largest force 40.6 meV/Å
point 4
DAV:   8    -0.418188288553E+03   -0.11389E-06   -0.36093E-06 28605   0.231E-02
   1 F= -.41818829E+03 E0= -.41818829E+03  d E =0.000000E+00
  in kB      19.06278    18.99595    29.10466    -0.06034    28.27255    -0.20973
  largest force 13.2 meV/Å
point 5
DAV:  14    -0.418188299957E+03   -0.77314E-07   -0.28519E-07 27720   0.567E-03
   1 F= -.41818830E+03 E0= -.41818830E+03  d E =0.000000E+00
  in kB      19.11167    19.14302    29.06056    -0.06411    28.26889    -0.18435
  largest force 4.2 meV/Å
point 6
DAV:  14    -0.418188314912E+03    0.35616E-07   -0.21611E-07 27630   0.277E-03
   1 F= -.41818831E+03 E0= -.41818831E+03  d E =0.000000E+00
  in kB      19.21661    19.21053    29.15903    -0.06490    28.25776    -0.18086
  largest force 3.0 meV/Å
point 7
DAV:  14    -0.418188315678E+03   -0.31570E-07   -0.87194E-09 27585   0.588E-04
   1 F= -.41818832E+03 E0= -.41818832E+03  d E =0.000000E+00
  in kB      19.12387    19.11718    29.06584    -0.06510    28.25789    -0.18063
  largest force 2.3 meV/Å
```

The last point's cell, positions and forces are:

```
  volume of cell :      548.48
      direct lattice vectors                 reciprocal lattice vectors
    -0.004130700 -0.086117100  5.626316100     0.000033604  0.002666655  0.177777033
    -8.537523400  5.710439200 -0.084042800    -0.058565001  0.087578023  0.001297483
    -8.537523400 -5.710488600  0.087271100    -0.058565001 -0.087579313 -0.001383497

 POSITION                                       TOTAL-FORCE (eV/Angst)
 -----------------------------------------------------------------------------------
     -9.91262     -0.05826      4.28176         0.000031     -0.000020     -0.000167
     -9.93808      2.72010      1.35888        -0.000156      0.000496      0.000084
     -7.10587     -2.87590      4.30307         0.000212     -0.000214      0.000099
    -15.69291      0.06557      1.35781        -0.000266     -0.000336      0.000134
     -1.37626      0.02653      4.27345        -0.000112      0.000150     -0.000190
     -9.97080     -2.85688      1.41897        -0.000172     -0.000129     -0.000123
     -7.14813      2.67390      4.16466         0.000350      0.000217      0.000028
     -7.17471     -0.02362      1.36051         0.000100     -0.000209      0.000180
     -8.55293     -1.44776      2.83438         0.000141      0.001992     -0.000443
     -8.52802     -4.20993      2.87179         0.000328     -0.001070      0.000131
    -14.38470      1.51525      2.71451        -0.000358      0.000098     -0.000176
     -5.94238     -1.40617      2.83999         0.000114     -0.000242     -0.000322
     -2.52819     -1.53692      2.90347        -0.000387      0.000715      0.000106
    -11.31660      1.28274      2.77415         0.001081     -0.000592     -0.000470
    -11.44371      1.37924     -0.00524        -0.000271      0.000555     -0.000770
     -2.63059     -1.63398      5.58319        -0.001068      0.000055     -0.000022
     -5.75790     -1.41902      5.62950         0.001432     -0.001130      0.001352
    -14.18355      1.52468      0.03792         0.000001      0.000488     -0.000166
     -8.54719      4.24900      2.74677        -0.000125      0.000519     -0.000580
     -8.52840      4.22748     -0.05638        -0.000379     -0.000225      0.000504
     -5.76726      1.28105      2.80643        -0.001779     -0.000337      0.000591
    -14.55775     -1.53581      2.77333         0.000007     -0.000163     -0.000484
    -11.15588     -1.40080      2.82426        -0.000296     -0.000020      0.000205
     -2.68438      1.51910      2.88444         0.001118      0.000016      0.000802
     -2.87863      1.44944      5.53416         0.000397      0.000945     -0.000286
    -11.31410     -1.33891      0.04696        -0.001102     -0.001113     -0.001135
    -14.45222     -1.55307      0.09070         0.000832     -0.000884      0.000426
     -5.63185      1.30053      5.59466         0.000233      0.001111      0.000804
     -7.43776     -2.82329      1.11050         0.000686      0.000315      0.000136
    -15.73448      0.09157      4.33875        -0.001192      0.001327     -0.000361
     -9.66012      2.42336      4.17477        -0.000265     -0.001091      0.000264
     -9.61671      0.16545      1.22785         0.001968     -0.000133      0.000566
     -4.27046     -2.86403      4.18942         0.000155     -0.000230      0.000880
    -12.92702     -0.10433      1.46993        -0.000750      0.000028      0.000485
    -12.93592     -0.12802      4.16464         0.000438      0.000219      0.000090
     -4.21764     -2.74599      1.51592        -0.000884      0.000701     -0.000740
     -7.42461      2.45840      1.37251         0.001791      0.000398     -0.000292
     -7.45167      0.11565      4.40456        -0.001883     -0.000018     -0.000870
     -9.62471     -2.86332      4.60967        -0.001709     -0.000382      0.000092
     -1.36687      0.13438      1.28936         0.000846     -0.000236      0.000227
    -12.86565     -2.79633      4.20184         0.000691      0.000543      0.001074
     -4.13264     -0.06862      1.45752        -0.000114     -0.001579     -0.000147
     -4.16244     -0.14661      4.15170         0.001455     -0.001288     -0.000335
    -12.80553     -2.82141      1.53283        -0.001137      0.000753     -0.001180
 -----------------------------------------------------------------------------------
    total drift:                                0.006810      0.004029      0.009787
```

Strain 2 is ε₅ = 3%, ε₆ = 3%.

```
point 1
DAV:  13    -0.418149108852E+03    0.16566E-05   -0.20528E-06 30060   0.269E-02
   1 F= -.41814911E+03 E0= -.41814911E+03  d E =0.000000E+00
  in kB      -3.51130    -3.99923    -3.06890   -29.14742     2.85884   -28.71387
  largest force 178.7 meV/Å
point 2
DAV:  12    -0.418175026989E+03   -0.19775E-05   -0.47898E-06 30885   0.229E-02
   1 F= -.41817503E+03 E0= -.41817503E+03  d E =0.000000E+00
  in kB      -4.63179    -5.56348    -3.62900   -26.53605     2.65136   -26.12827
  largest force 22.1 meV/Å
point 3
DAV:   9    -0.418175507490E+03   -0.10504E-06   -0.66832E-06 38055   0.267E-02
   1 F= -.41817551E+03 E0= -.41817551E+03  d E =0.000000E+00
  in kB      -4.79147    -5.39612    -3.86496   -26.42391     2.54027   -26.28084
  largest force 9.0 meV/Å
point 4
DAV:   8    -0.418175708861E+03   -0.13658E-05   -0.39962E-06 30360   0.209E-02
   1 F= -.41817571E+03 E0= -.41817571E+03  d E =0.000000E+00
  in kB      -4.44762    -5.11508    -3.56507   -26.42601     2.57333   -26.25861
  largest force 13.5 meV/Å
point 5
DAV:  14    -0.418158591508E+03    0.57080E-07   -0.31624E-06 27750   0.170E-02
   1 F= -.41815859E+03 E0= -.41815859E+03  d E =0.000000E+00
  in kB      -4.37445    -5.71381    -3.23566   -26.20802     3.26031   -25.82288
  largest force 125.7 meV/Å
point 6
DAV:  14    -0.418175748494E+03   -0.94726E-07   -0.19137E-06 27720   0.166E-02
   1 F= -.41817575E+03 E0= -.41817575E+03  d E =0.000000E+00
  in kB      -4.49814    -5.24860    -3.63348   -26.40725     2.59984   -26.20334
  largest force 5.7 meV/Å
point 7
DAV:  14    -0.418175656809E+03   -0.25206E-06   -0.32770E-07 27720   0.396E-03
   1 F= -.41817566E+03 E0= -.41817566E+03  d E =0.000000E+00
  in kB      -4.46373    -5.28971    -3.58716   -26.33202     2.62994   -26.15904
  largest force 6.9 meV/Å
point 8
DAV:  14    -0.418175751531E+03   -0.13744E-06   -0.29571E-07 27675   0.517E-03
   1 F= -.41817575E+03 E0= -.41817575E+03  d E =0.000000E+00
  in kB      -4.47195    -5.25115    -3.58988   -26.36746     2.61195   -26.19250
  largest force 3.9 meV/Å
point 9
DAV:  14    -0.418175761364E+03   -0.58077E-07   -0.27260E-07 27675   0.466E-03
   1 F= -.41817576E+03 E0= -.41817576E+03  d E =0.000000E+00
  in kB      -4.48076    -5.24144    -3.57544   -26.36258     2.59688   -26.20239
  largest force 2.8 meV/Å
point 10
DAV:  14    -0.418175761820E+03   -0.22199E-07   -0.12187E-08 27225   0.786E-04
   1 F= -.41817576E+03 E0= -.41817576E+03  d E =0.000000E+00
  in kB      -4.49156    -5.25228    -3.58643   -26.36263     2.59670   -26.20245
  largest force 2.3 meV/Å
```

The last point's cell, positions and forces are:

```
  volume of cell :      559.55
      direct lattice vectors                 reciprocal lattice vectors
     0.081986400 -0.000062000  5.741076900    -0.002580281  0.000038704  0.174220197
    -8.451841700  5.582401000 -0.126415800    -0.059904705  0.088457132  0.000856434
    -8.623155700 -5.838526800 -0.126415800    -0.057276765 -0.086699409  0.000817014

 POSITION                                       TOTAL-FORCE (eV/Angst)
 -----------------------------------------------------------------------------------
     -9.86835     -0.16742      4.20557        -0.000192      0.000130      0.000006
     -9.86898      2.58363      1.26318         0.000211      0.000102     -0.000089
     -7.07566     -2.91308      4.24918         0.000410     -0.000037     -0.000090
    -15.67094     -0.14408      1.14597        -0.000095     -0.000045     -0.000118
     -1.33370      0.04515      4.33445         0.000072      0.000095      0.000029
    -10.00342     -2.99609      1.23526        -0.000051     -0.000078      0.000069
     -7.00773      2.66899      4.21416        -0.000040     -0.000038     -0.000081
     -7.15013     -0.07829      1.29466         0.000028      0.000208      0.000197
     -8.50917     -1.52494      2.75906        -0.000330      0.000023      0.000086
     -8.56011     -4.32090      2.72700        -0.000130     -0.000952     -0.000284
    -14.34487      1.34800      2.55625         0.000117     -0.000165     -0.000214
     -5.91917     -1.42913      2.80497        -0.000338     -0.000097     -0.000383
     -2.49872     -1.54637      2.90462        -0.000256      0.000366      0.000362
    -11.22117      1.15997      2.67879         0.000056     -0.000080     -0.000074
    -11.34684      1.21230      5.56882         0.000092      0.000247      0.000150
     -2.59104     -1.60344      5.61925         0.000011     -0.000216     -0.000487
     -5.68386     -1.42211      5.64853        -0.000321     -0.000097      0.000201
    -14.14670      1.32135     -0.13074         0.000470      0.000430      0.000142
     -8.42414      4.20327      2.77297         0.000166      0.000440      0.000744
     -8.39977      4.08865      5.58774         0.000055      0.000050     -0.000553
     -5.72145      1.24196      2.80693        -0.000547     -0.000578     -0.000725
    -14.52958     -1.68610      2.58644         0.000214      0.000572      0.000113
    -11.11627     -1.53936      2.70312         0.000120      0.000033      0.000355
     -2.60469      1.51516      2.92730        -0.000438     -0.000561     -0.000618
     -2.79039      1.47477      5.61273        -0.000292     -0.000199      0.000343
    -11.36631     -1.53056     -0.16530         0.000125     -0.000408     -0.000469
    -14.44423     -1.75495     -0.12989         0.000356     -0.000254      0.000130
     -5.52943      1.30505      5.65459         0.000299     -0.000213      0.000808
     -7.48554     -2.89984      0.96659         0.000917      0.000160      0.000357
    -15.64724     -0.04698      4.23252         0.000363     -0.000674     -0.000433
     -9.53697      2.32449      4.13203        -0.002162      0.000792      0.000191
     -9.62116     -0.02187      1.06559         0.000868      0.000263      0.000724
     -4.26112     -2.87139      4.14514         0.001143      0.000028      0.000312
    -12.87894     -0.26556      1.32869        -0.000775     -0.000781     -0.000155
    -12.87026     -0.23672      4.04207        -0.000062     -0.000863      0.000197
     -4.23266     -2.79559      1.45411        -0.000751      0.000353     -0.000603
     -7.34703      2.42096      1.35359        -0.001397     -0.001229     -0.000143
     -7.39861      0.08849      4.41307        -0.000113     -0.000342      0.000558
     -9.59150     -2.97412      4.51848         0.000545      0.000791     -0.000036
     -1.35120      0.11485      1.29003         0.000833      0.000688     -0.000445
    -12.85329     -2.92723      4.03289         0.000415     -0.000045     -0.000090
     -4.11887     -0.11616      1.43579        -0.000337      0.001137      0.000318
     -4.10594     -0.13609      4.16845         0.000522      0.001434     -0.000135
    -12.81915     -3.00789      1.33836         0.000221     -0.000391     -0.000167
 -----------------------------------------------------------------------------------
    total drift:                               -0.003678     -0.000615      0.015468
```

Strain 2 reversed is ε₅ = −3%, ε₆ = −3%.

```
point 1
DAV:  13    -0.418143539954E+03   -0.73441E-06   -0.20290E-06 30165   0.269E-02
   1 F= -.41814354E+03 E0= -.41814354E+03  d E =0.000000E+00
  in kB      -4.14737    -3.66061    -3.77184    29.08986     2.66838    29.41863
  largest force 168.4 meV/Å
point 2
DAV:  13    -0.418164467210E+03   -0.14007E-05   -0.20076E-06 27900   0.195E-02
   1 F= -.41816447E+03 E0= -.41816447E+03  d E =0.000000E+00
  in kB      -5.51124    -3.81629    -4.88517    26.60731     2.46372    26.29415
  largest force 105.7 meV/Å
point 3
DAV:  12    -0.418165488593E+03   -0.21492E-05   -0.38379E-06 28530   0.191E-02
   1 F= -.41816549E+03 E0= -.41816549E+03  d E =0.000000E+00
  in kB      -5.47678    -4.50206    -4.06849    25.77962     2.42544    26.84187
  largest force 98.3 meV/Å
point 4
DAV:   9    -0.418170042812E+03    0.62522E-07   -0.20366E-05 49965   0.528E-02
   1 F= -.41817004E+03 E0= -.41817004E+03  d E =0.000000E+00
  in kB      -5.54258    -4.48884    -4.86854    26.55661     2.39143    27.02702
  largest force 11.3 meV/Å
point 5
DAV:  14    -0.418170135539E+03   -0.10936E-06   -0.24786E-07 27720   0.465E-03
   1 F= -.41817014E+03 E0= -.41817014E+03  d E =0.000000E+00
  in kB      -5.42025    -4.36199    -4.67447    26.47585     2.40243    26.95244
  largest force 8.0 meV/Å
point 6
DAV:  14    -0.418170140583E+03   -0.74455E-07   -0.21569E-06 28575   0.142E-02
   1 F= -.41817014E+03 E0= -.41817014E+03  d E =0.000000E+00
  in kB      -5.38216    -4.32804    -4.64007    26.47455     2.40261    26.95092
  largest force 8.4 meV/Å
point 7
DAV:  14    -0.418170198153E+03   -0.14878E-06   -0.37180E-07 27720   0.513E-03
   1 F= -.41817020E+03 E0= -.41817020E+03  d E =0.000000E+00
  in kB      -5.41761    -4.30698    -4.61482    26.45039     2.41473    26.94840
  largest force 4.0 meV/Å
point 8
DAV:  14    -0.418170202457E+03   -0.80348E-07   -0.41274E-07 27720   0.533E-03
   1 F= -.41817020E+03 E0= -.41817020E+03  d E =0.000000E+00
  in kB      -5.44296    -4.35899    -4.65347    26.44802     2.40895    26.93897
  largest force 5.2 meV/Å
point 9
DAV:  14    -0.418170206283E+03   -0.25095E-07   -0.15615E-07 27675   0.354E-03
   1 F= -.41817021E+03 E0= -.41817021E+03  d E =0.000000E+00
  in kB      -5.40179    -4.30399    -4.61900    26.45477     2.41000    26.94744
  largest force 2.6 meV/Å
point 10
DAV:  14    -0.418170206644E+03   -0.14916E-08   -0.61635E-09 27585   0.642E-04
   1 F= -.41817021E+03 E0= -.41817021E+03  d E =0.000000E+00
  in kB      -5.42752    -4.32903    -4.64442    26.45549     2.41018    26.94786
  largest force 1.5 meV/Å
```

The last point's cell, positions and forces are:

```
  volume of cell :      559.55
      direct lattice vectors                 reciprocal lattice vectors
    -0.090247800  0.000062000  5.741200900     0.002647519  0.000039713  0.174221203
    -8.623205100  5.838526800  0.129710000    -0.057278030  0.086699390 -0.000901308
    -8.451891100 -5.582401000  0.129710000    -0.059905970 -0.088457151 -0.000940726

 POSITION                                       TOTAL-FORCE (eV/Angst)
 -----------------------------------------------------------------------------------
     -9.97098      0.16482      4.53557        -0.000136      0.000042      0.000247
    -10.02468      2.92609      1.60428        -0.000105     -0.000060     -0.000010
     -7.10757     -2.73551      4.44805        -0.000104      0.000044     -0.000005
    -15.71905      0.30935      1.61326        -0.000031      0.000086     -0.000019
     -1.43528      0.12235      4.40091         0.000087     -0.000017      0.000099
     -9.97176     -2.66644      1.55681         0.000100      0.000069      0.000015
     -7.24983      2.84606      4.39334        -0.000020     -0.000015     -0.000001
     -7.17267      0.08012      1.45684         0.000108      0.000066     -0.000261
     -8.55738     -1.29300      2.98303        -0.000051      0.000323     -0.000036
     -8.53319     -4.01933      3.01922        -0.000170      0.000247      0.000091
    -14.47419      1.77942      2.97959        -0.000516      0.000058      0.000161
     -5.96115     -1.29585      2.94646        -0.000037      0.000076      0.000459
     -2.54736     -1.45064      3.00662         0.000168     -0.000145     -0.000106
    -11.36320      1.49893      3.03096         0.000571     -0.000079     -0.000402
    -11.47343      1.56622      0.20417        -0.000230     -0.000100      0.000428
     -2.71019     -1.50092      5.70517         0.000234     -0.000309      0.000148
     -5.80711     -1.25953      5.80848         0.000304      0.000035     -0.000194
    -14.22267      1.72945      0.29039        -0.000405      0.000109      0.000050
     -8.64309      4.39940      2.97355         0.000351     -0.000347     -0.000074
     -8.60420      4.38170      0.15526         0.000103     -0.000363      0.000046
     -5.84302      1.41197      2.97330        -0.000094     -0.000398      0.000816
    -14.57070     -1.29528      2.99840        -0.000205      0.000363      0.000277
    -11.15297     -1.18712      3.02761         0.000023      0.000284     -0.000674
     -2.74414      1.61185      3.02877         0.000165      0.000039     -0.000173
     -3.00531      1.57763      5.71508        -0.000222     -0.000050      0.000208
    -11.30261     -1.15221      0.20312        -0.000413      0.000180      0.000398
    -14.41352     -1.33808      0.28589         0.000222      0.000323     -0.000438
     -5.72964      1.47165      5.80155         0.000413     -0.000268     -0.000696
     -7.43524     -2.71368      1.17449        -0.000086     -0.000218     -0.000148
    -15.77527      0.35423      4.62346         0.000288     -0.000370      0.000180
     -9.76744      2.65557      4.47835        -0.000295      0.000506     -0.000292
     -9.63564      0.36524      1.42117        -0.000848     -0.000082      0.000177
     -4.30396     -2.75550      4.28780        -0.000043      0.000209     -0.000202
    -12.93833      0.11436      1.70614         0.000285     -0.000328     -0.000335
    -13.00407      0.15177      4.43793        -0.000366     -0.000291      0.000066
     -4.18907     -2.66572      1.57637         0.000497     -0.000080      0.000432
     -7.49268      2.56992      1.51785        -0.001136     -0.000273      0.000064
     -7.50750      0.26542      4.59411         0.001251     -0.000206     -0.000838
     -9.65137     -2.62551      4.82746         0.000810     -0.000259      0.000405
     -1.40015      0.17677      1.35207        -0.000113      0.000356      0.000091
    -12.88319     -2.52814      4.42511        -0.000469     -0.000173     -0.000395
     -4.16396      0.02439      1.57299         0.000198      0.000431      0.000076
     -4.23046     -0.02301      4.28754        -0.000755      0.000487      0.000042
    -12.78022     -2.61610      1.71452         0.000672      0.000097      0.000322
 -----------------------------------------------------------------------------------
    total drift:                               -0.010933      0.002341     -0.015933
```

Strain 3 is ε₁ = 2%.

```
point 1
DAV:  15    -0.418307961134E+03    0.21126E-05   -0.18074E-06 17160   0.177E-02
   1 F= -.41830796E+03 E0= -.41830796E+03  d E =0.000000E+00
  in kB     -44.00179   -28.14268   -27.82213    -0.00000     0.00000     0.37369
  largest force 79.7 meV/Å
point 2
DAV:  11    -0.418316011721E+03    0.16051E-05   -0.52272E-06 18780   0.292E-02
   1 F= -.41831601E+03 E0= -.41831601E+03  d E =0.000000E+00
  in kB     -42.12103   -29.13496   -28.75543    -0.00000     0.00000     0.48521
  largest force 21.6 meV/Å
point 3
DAV:   9    -0.418315938317E+03    0.26950E-07   -0.25757E-06 18900   0.228E-02
   1 F= -.41831594E+03 E0= -.41831594E+03  d E =0.000000E+00
  in kB     -42.00658   -28.85152   -28.50716    -0.00000     0.00000     0.41237
  largest force 14.9 meV/Å
point 4
DAV:   8    -0.418316152638E+03   -0.13990E-05   -0.39799E-06 19560   0.159E-02
   1 F= -.41831615E+03 E0= -.41831615E+03  d E =0.000000E+00
  in kB     -41.76204   -28.63413   -28.26619    -0.00000     0.00000     0.45195
  largest force 10.0 meV/Å
point 5
DAV:  14    -0.418315767815E+03   -0.29853E-07   -0.38240E-07 17010   0.522E-03
   1 F= -.41831577E+03 E0= -.41831577E+03  d E =0.000000E+00
  in kB     -41.65439   -28.80120   -28.31822    -0.00000     0.00000     0.55876
  largest force 35.9 meV/Å
point 6
DAV:  14    -0.418316189452E+03   -0.82393E-07   -0.56326E-07 17010   0.466E-03
   1 F= -.41831619E+03 E0= -.41831619E+03  d E =0.000000E+00
  in kB     -41.74207   -28.72840   -28.32899    -0.00000     0.00000     0.47077
  largest force 3.1 meV/Å
point 7
DAV:  14    -0.418316176493E+03   -0.84954E-07   -0.25625E-07 16830   0.485E-03
   1 F= -.41831618E+03 E0= -.41831618E+03  d E =0.000000E+00
  in kB     -41.70015   -28.77066   -28.33326    -0.00000     0.00000     0.50104
  largest force 3.4 meV/Å
point 8
DAV:  14    -0.418316188624E+03   -0.72992E-07   -0.16720E-07 16695   0.407E-03
   1 F= -.41831619E+03 E0= -.41831619E+03  d E =0.000000E+00
  in kB     -41.74720   -28.76233   -28.35345    -0.00000     0.00000     0.48598
  largest force 2.8 meV/Å
point 9
DAV:  14    -0.418316188882E+03    0.19136E-08   -0.77641E-09 16425   0.626E-04
   1 F= -.41831619E+03 E0= -.41831619E+03  d E =0.000000E+00
  in kB     -41.74718   -28.76232   -28.35315    -0.00000     0.00000     0.48582
  largest force 2.2 meV/Å
```

The last point's cell, positions and forces are:

```
  volume of cell :      570.99
      direct lattice vectors                 reciprocal lattice vectors
    -0.004213300 -0.000000000  5.741138900     0.000032945 -0.000000000  0.174181492
    -8.708273900  5.710463900  0.001647100    -0.057416668  0.087558561 -0.000042137
    -8.708273900 -5.710463900  0.001647100    -0.057416668 -0.087558561 -0.000042137

 POSITION                                       TOTAL-FORCE (eV/Angst)
 -----------------------------------------------------------------------------------
    -10.10897     -0.00477      4.36327         0.000065     -0.000036     -0.000044
    -10.13945      2.76814      1.43854         0.000036      0.000034      0.000075
     -7.24529     -2.83282      4.33979        -0.000059     -0.000062     -0.000011
    -16.00041      0.07990      1.37836        -0.000039     -0.000007      0.000038
     -1.42036      0.07990      4.36607         0.000039     -0.000007     -0.000038
    -10.17547     -2.83282      1.40464         0.000059     -0.000062      0.000011
     -7.28131      2.76814      4.30589        -0.000036      0.000034     -0.000075
     -7.31179     -0.00477      1.38116        -0.000065     -0.000036      0.000044
     -8.71038     -1.41161      2.87222         0.000000     -0.000050      0.000000
     -8.71038     -4.19783      2.87222         0.000000      0.001452      0.000000
    -14.69793      1.56472      2.77020        -0.000691      0.000164      0.000043
     -6.06391     -1.36138      2.88267         0.000061      0.000186      0.000354
     -2.58015     -1.49812      2.95471         0.000073     -0.000277     -0.000086
    -11.50623      1.33149      2.85576         0.000141      0.000053     -0.000103
    -11.65830      1.38892      0.01696        -0.000316     -0.000239      0.000278
     -2.69462     -1.55690      5.66202         0.000043      0.000831      0.000322
     -5.88434     -1.34329      5.72557         0.000316      0.000403     -0.000244
    -14.47516      1.53525      0.08030        -0.000470     -0.000583     -0.000246
     -8.71038      4.32099      2.87222        -0.000000     -0.002226      0.000000
     -8.70827      4.24657      0.00165         0.000000      0.000186      0.000000
     -5.91453      1.33149      2.88867        -0.000141      0.000053      0.000103
    -14.84061     -1.49812      2.78972        -0.000073     -0.000277      0.000086
    -11.35685     -1.36138      2.86176        -0.000061      0.000186     -0.000354
     -2.72283      1.56472      2.97423         0.000691      0.000164     -0.000043
     -2.94560      1.53525      5.66414         0.000470     -0.000583      0.000246
    -11.53642     -1.34329      0.01886        -0.000316      0.000403      0.000244
    -14.72614     -1.55690      0.08241        -0.000043      0.000831     -0.000322
     -5.76246      1.38892      5.72747         0.000316     -0.000239     -0.000278
     -7.61777     -2.81701      1.07234        -0.000393     -0.000493     -0.000187
    -16.00383      0.14353      4.42718         0.000164     -0.000051     -0.000050
     -9.83568      2.49527      4.30111         0.000408      0.000145     -0.000754
     -9.80381      0.18257      1.24197        -0.000223     -0.000070      0.000208
     -4.36607     -2.81122      4.22242        -0.000138      0.000177     -0.000134
    -13.16481     -0.07394      1.51055         0.000695      0.000050     -0.000156
    -13.18697     -0.03938      4.24560         0.000146      0.000117      0.000049
     -4.29707     -2.73150      1.51163         0.000281     -0.000021     -0.000046
     -7.58508      2.49527      1.44333        -0.000408      0.000145      0.000754
     -7.61695      0.18257      4.50247         0.000223     -0.000070     -0.000208
     -9.80299     -2.81701      4.67209         0.000393     -0.000493      0.000187
     -1.41694      0.14353      1.31725        -0.000164     -0.000051      0.000050
    -13.12369     -2.73150      4.23280        -0.000281     -0.000021      0.000046
     -4.23379     -0.03938      1.49883        -0.000146      0.000117     -0.000049
     -4.25595     -0.07394      4.23388        -0.000695      0.000050      0.000156
    -13.05469     -2.81122      1.52201         0.000138      0.000177      0.000134
 -----------------------------------------------------------------------------------
    total drift:                               -0.000002     -0.001452      0.000000
```

Strain 3 reversed is ε₁ = −2%.

```
point 1
DAV:  14    -0.418306886130E+03    0.11117E-05   -0.21770E-06 17430   0.149E-02
   1 F= -.41830689E+03 E0= -.41830689E+03  d E =0.000000E+00
  in kB      36.73095    16.66009    17.42182     0.00000     0.00000    -0.03063
  largest force 107.8 meV/Å
point 2
DAV:  10    -0.418317676520E+03   -0.27759E-06   -0.88653E-06 26445   0.352E-02
   1 F= -.41831768E+03 E0= -.41831768E+03  d E =0.000000E+00
  in kB      33.21198    17.31426    17.98125     0.00000     0.00000    -0.20754
  largest force 8.3 meV/Å
point 3
DAV:   9    -0.418317882186E+03    0.12165E-06   -0.24977E-06 17205   0.134E-02
   1 F= -.41831788E+03 E0= -.41831788E+03  d E =0.000000E+00
  in kB      33.02510    17.07536    17.93815     0.00000     0.00000    -0.17390
  largest force 4.8 meV/Å
point 4
DAV:   5    -0.418317881705E+03   -0.78382E-06   -0.71344E-06 21645   0.265E-02
   1 F= -.41831788E+03 E0= -.41831788E+03  d E =0.000000E+00
  in kB      33.47965    17.49194    18.37695     0.00000     0.00000    -0.17743
  largest force 7.7 meV/Å
point 5
DAV:  14    -0.418317871634E+03   -0.38250E-07   -0.17191E-07 17010   0.253E-03
   1 F= -.41831787E+03 E0= -.41831787E+03  d E =0.000000E+00
  in kB      33.42613    17.43973    18.27482     0.00000     0.00000    -0.15767
  largest force 5.1 meV/Å
point 6
DAV:  14    -0.418317883282E+03    0.99244E-08   -0.15727E-07 16965   0.436E-03
   1 F= -.41831788E+03 E0= -.41831788E+03  d E =0.000000E+00
  in kB      33.43701    17.51713    18.32559     0.00000     0.00000    -0.18270
  largest force 3.1 meV/Å
point 7
DAV:  14    -0.418317882259E+03   -0.59808E-08   -0.71040E-08 16920   0.160E-03
   1 F= -.41831788E+03 E0= -.41831788E+03  d E =0.000000E+00
  in kB      33.38238    17.44733    18.26861     0.00000     0.00000    -0.17309
  largest force 1.2 meV/Å
point 8
DAV:  14    -0.418317882316E+03    0.63956E-08   -0.30737E-09 16830   0.407E-04
   1 F= -.41831788E+03 E0= -.41831788E+03  d E =0.000000E+00
  in kB      33.37966    17.44408    18.26553     0.00000     0.00000    -0.17301
  largest force 0.9 meV/Å
```

The last point's cell, positions and forces are:

```
  volume of cell :      548.60
      direct lattice vectors                 reciprocal lattice vectors
    -0.004048100  0.000000000  5.741138900     0.000034290 -0.000000000  0.174181492
    -8.366772900  5.710463900  0.001647100    -0.059760206  0.087558561 -0.000042137
    -8.366772900 -5.710463900  0.001647100    -0.059760206 -0.087558561 -0.000042137

 POSITION                                       TOTAL-FORCE (eV/Angst)
 -----------------------------------------------------------------------------------
     -9.73146      0.00175      4.37004         0.000004     -0.000044     -0.000003
     -9.75278      2.75661      1.43684         0.000038     -0.000033     -0.000032
     -6.94569     -2.82617      4.35240        -0.000038      0.000008     -0.000016
    -15.39111      0.07999      1.38228        -0.000069     -0.000009     -0.000009
     -1.34648      0.07999      4.36215         0.000069     -0.000009      0.000009
     -9.79191     -2.82617      1.39203         0.000038      0.000008      0.000016
     -6.98482      2.75661      4.30759        -0.000038     -0.000033      0.000032
     -7.00613      0.00175      1.37439        -0.000004     -0.000044      0.000003
     -8.36880     -1.40652      2.87222         0.000000     -0.000513     -0.000000
     -8.36880     -4.14743      2.87222         0.000000      0.000802     -0.000000
    -14.11250      1.55417      2.77011         0.000036      0.000324     -0.000355
     -5.81357     -1.36410      2.87953        -0.000117     -0.000123     -0.000669
     -2.48843     -1.49038      2.95025        -0.000071     -0.000473      0.000381
    -11.08134      1.33203      2.84961        -0.000148      0.000293      0.000747
    -11.22765      1.39159      0.01807         0.000027     -0.000107     -0.000467
     -2.61200     -1.53801      5.66819        -0.000026      0.000578     -0.000141
     -5.61500     -1.33905      5.72119         0.000134      0.000161      0.000289
    -13.90379      1.51186      0.07655        -0.000217     -0.000552      0.000271
     -8.36880      4.28090      2.87222         0.000000     -0.000645     -0.000000
     -8.36677      4.22201      0.00165         0.000000      0.000711     -0.000000
     -5.65626      1.33203      2.89483         0.000148      0.000293     -0.000747
    -14.24917     -1.49038      2.79418         0.000071     -0.000473     -0.000381
    -10.92403     -1.36410      2.86490         0.000117     -0.000123      0.000669
     -2.62509      1.55417      2.97433        -0.000036      0.000324      0.000355
     -2.83380      1.51186      5.66788         0.000217     -0.000552     -0.000271
    -11.12260     -1.33905      0.02324        -0.000134      0.000161     -0.000289
    -14.12559     -1.53801      0.07624         0.000026      0.000578      0.000141
     -5.50994      1.39159      5.72636        -0.000027     -0.000107      0.000467
     -7.29395     -2.79077      1.07485        -0.000040      0.000293     -0.000254
    -15.40921      0.14720      4.42196        -0.000418     -0.000126     -0.000775
     -9.47810      2.49351      4.30761        -0.000155     -0.000214      0.000580
     -9.44687      0.17259      1.24743        -0.000208      0.000125      0.000285
     -4.19636     -2.81839      4.21941        -0.000200      0.000059      0.000383
    -12.65214     -0.07430      1.51724        -0.000054      0.000058      0.000413
    -12.67682     -0.04459      4.23849        -0.000236     -0.000209      0.000327
     -4.13418     -2.73149      1.51238        -0.000113     -0.000186     -0.000035
     -7.25950      2.49351      1.43682         0.000155     -0.000214     -0.000580
     -7.29072      0.17259      4.49701         0.000208      0.000125     -0.000285
     -9.44364     -2.79077      4.66958         0.000040      0.000293      0.000254
     -1.32838      0.14720      1.32248         0.000418     -0.000126      0.000775
    -12.60342     -2.73149      4.23205         0.000113     -0.000186      0.000035
     -4.06078     -0.04459      1.50595         0.000236     -0.000209     -0.000327
     -4.08546     -0.07430      4.22719         0.000054      0.000058     -0.000413
    -12.54123     -2.81839      1.52503         0.000200      0.000059     -0.000383
 -----------------------------------------------------------------------------------
    total drift:                               -0.000003      0.008649     -0.000001
```

Strain 4 is ε₂ = 2%.

```
point 1
DAV:  14    -0.418325860070E+03   -0.82856E-06   -0.30728E-06 17385   0.238E-02
   1 F= -.41832586E+03 E0= -.41832586E+03  d E =0.000000E+00
  in kB     -27.82686   -38.28404   -28.08816    -0.00000     0.00000     0.05576
  largest force 102.9 meV/Å
point 2
DAV:  10    -0.418335354724E+03    0.12119E-05   -0.20716E-05 36990   0.716E-02
   1 F= -.41833535E+03 E0= -.41833535E+03  d E =0.000000E+00
  in kB     -29.72026   -36.26807   -30.03010    -0.00000     0.00000    -0.20533
  largest force 15.7 meV/Å
point 3
DAV:   9    -0.418335835827E+03   -0.29721E-06   -0.29782E-06 19905   0.191E-02
   1 F= -.41833584E+03 E0= -.41833584E+03  d E =0.000000E+00
  in kB     -29.23821   -36.16680   -29.42734    -0.00000     0.00000    -0.03895
  largest force 4.9 meV/Å
point 4
DAV:   5    -0.418335863416E+03   -0.19060E-05   -0.79346E-06 27885   0.310E-02
   1 F= -.41833586E+03 E0= -.41833586E+03  d E =0.000000E+00
  in kB     -28.92961   -35.89436   -29.10903    -0.00000     0.00000    -0.04118
  largest force 9.1 meV/Å
point 5
DAV:  14    -0.418335845270E+03   -0.79599E-07   -0.19592E-07 17010   0.396E-03
   1 F= -.41833585E+03 E0= -.41833585E+03  d E =0.000000E+00
  in kB     -29.04886   -36.07780   -29.29089    -0.00000     0.00000    -0.04524
  largest force 3.3 meV/Å
point 6
DAV:  14    -0.418335860414E+03   -0.12944E-07   -0.10130E-07 16965   0.254E-03
   1 F= -.41833586E+03 E0= -.41833586E+03  d E =0.000000E+00
  in kB     -29.10245   -36.01472   -29.31026    -0.00000     0.00000    -0.05501
  largest force 2.6 meV/Å
point 7
DAV:  14    -0.418335860491E+03    0.19791E-08   -0.34450E-09 16965   0.513E-04
   1 F= -.41833586E+03 E0= -.41833586E+03  d E =0.000000E+00
  in kB     -29.09416   -36.00590   -29.30179    -0.00000     0.00000    -0.05515
  largest force 2.4 meV/Å
```

The last point's cell, positions and forces are:

```
  volume of cell :      570.99
      direct lattice vectors                 reciprocal lattice vectors
    -0.004130700 -0.000000000  5.741138900     0.000033604 -0.000000000  0.174181492
    -8.537523400  5.824673200  0.001647100    -0.058565001  0.085841726 -0.000042137
    -8.537523400 -5.824673200  0.001647100    -0.058565001 -0.085841726 -0.000042137

 POSITION                                       TOTAL-FORCE (eV/Angst)
 -----------------------------------------------------------------------------------
     -9.93416      0.00815      4.35819         0.000692     -0.000793      0.000345
     -9.95261      2.80715      1.43607         0.000461      0.000174     -0.000087
     -7.09502     -2.88445      4.34599        -0.000607     -0.000300      0.000819
    -15.69452      0.07316      1.39716        -0.000793      0.000400     -0.000838
     -1.38465      0.07316      4.34727         0.000793      0.000400      0.000838
     -9.98416     -2.88445      1.39844         0.000607     -0.000300     -0.000819
     -7.12657      2.80715      4.30836        -0.000461      0.000174      0.000087
     -7.14501      0.00815      1.38624        -0.000692     -0.000793     -0.000345
     -8.53959     -1.42720      2.87222        -0.000000     -0.000346     -0.000000
     -8.53959     -4.23213      2.87222         0.000000      0.000086     -0.000000
    -14.39765      1.58419      2.78408        -0.000899      0.000362      0.000089
     -5.94325     -1.38267      2.89387         0.000118      0.000452      0.002101
     -2.53043     -1.52876      2.94082        -0.000440     -0.000767     -0.000504
    -11.31800      1.35962      2.84974         0.001676     -0.000150     -0.001661
    -11.45895      1.41548      0.02282         0.000414     -0.000634      0.000876
     -2.64092     -1.57499      5.67414        -0.001162      0.000217      0.000077
     -5.76114     -1.35225      5.71128         0.001481      0.001063     -0.001599
    -14.19508      1.54043      0.07118         0.000006     -0.000626      0.000199
     -8.53959      4.35049      2.87222         0.000000     -0.001602     -0.000000
     -8.53752      4.30642      0.00165         0.000000     -0.000244     -0.000000
     -5.76118      1.35962      2.89469        -0.001676     -0.000150      0.001661
    -14.54875     -1.52876      2.80361         0.000440     -0.000767      0.000504
    -11.13593     -1.38267      2.85056        -0.000118      0.000452     -0.002101
     -2.68153      1.58419      2.96036         0.000899      0.000362     -0.000089
     -2.88410      1.54043      5.67326        -0.000006     -0.000626     -0.000199
    -11.31804     -1.35225      0.03315        -0.001481      0.001063      0.001599
    -14.43826     -1.57499      0.07029         0.001162      0.000217     -0.000077
     -5.62023      1.41548      5.72162        -0.000414     -0.000634     -0.000876
     -7.43335     -2.84812      1.08744         0.000056     -0.000668     -0.000067
    -15.73113      0.15036      4.42272         0.000331      0.000058      0.000658
     -9.66963      2.53464      4.30865         0.000744      0.000376     -0.000413
     -9.62309      0.19842      1.24939         0.001578      0.001507      0.000255
     -4.28208     -2.85918      4.22993        -0.000547     -0.000226      0.000531
    -12.92299     -0.08487      1.51176         0.000290      0.000268      0.001211
    -12.93168     -0.05840      4.24660         0.000145     -0.000049     -0.000342
     -4.22981     -2.78021      1.50417        -0.000078      0.000390      0.000031
     -7.40955      2.53464      1.43579        -0.000744      0.000376      0.000413
     -7.45609      0.19842      4.49504        -0.001578      0.001507     -0.000255
     -9.64582     -2.84812      4.65699        -0.000056     -0.000668      0.000067
     -1.34805      0.15036      1.32171        -0.000331      0.000058     -0.000658
    -12.84936     -2.78021      4.24026         0.000078      0.000390     -0.000031
     -4.14750     -0.05840      1.49783        -0.000145     -0.000049      0.000342
     -4.15619     -0.08487      4.23268        -0.000290      0.000268     -0.001211
    -12.79710     -2.85918      1.51451         0.000547     -0.000226     -0.000531
 -----------------------------------------------------------------------------------
    total drift:                               -0.000004     -0.013997      0.000001
```

Strain 4 reversed is ε₂ = −2%.

```
point 1
DAV:  14    -0.418330125052E+03    0.50476E-06   -0.21782E-06 17550   0.139E-02
   1 F= -.41833013E+03 E0= -.41833013E+03  d E =0.000000E+00
  in kB      16.62062    30.29314    17.50847     0.00000     0.00000     0.17553
  largest force 105.6 meV/Å
point 2
DAV:  10    -0.418341191730E+03   -0.70737E-06   -0.19637E-05 35655   0.650E-02
   1 F= -.41834119E+03 E0= -.41834119E+03  d E =0.000000E+00
  in kB      16.60490    25.79174    18.60733     0.00000     0.00000     0.47406
  largest force 14.6 meV/Å
point 3
DAV:   8    -0.418341621459E+03   -0.16398E-05   -0.13179E-05 29220   0.450E-02
   1 F= -.41834162E+03 E0= -.41834162E+03  d E =0.000000E+00
  in kB      17.37799    26.99557    19.07009     0.00000     0.00000     0.38124
  largest force 4.5 meV/Å
point 4
DAV:   5    -0.418341618351E+03   -0.36241E-06   -0.93069E-06 29325   0.280E-02
   1 F= -.41834162E+03 E0= -.41834162E+03  d E =0.000000E+00
  in kB      17.13856    26.85529    18.80161     0.00000     0.00000     0.35126
  largest force 14.9 meV/Å
point 5
DAV:  14    -0.418341618918E+03    0.49367E-07   -0.14034E-07 16965   0.404E-03
   1 F= -.41834162E+03 E0= -.41834162E+03  d E =0.000000E+00
  in kB      17.21739    26.86685    18.89067     0.00000     0.00000     0.38770
  largest force 2.9 meV/Å
point 6
DAV:  14    -0.418341619610E+03   -0.70213E-08   -0.74728E-09 16965   0.731E-04
   1 F= -.41834162E+03 E0= -.41834162E+03  d E =0.000000E+00
  in kB      17.16849    26.81872    18.84274     0.00000     0.00000     0.38753
  largest force 2.9 meV/Å
```

The last point's cell, positions and forces are:

```
  volume of cell :      548.60
      direct lattice vectors                 reciprocal lattice vectors
    -0.004130700 -0.000000000  5.741138900     0.000033604 -0.000000000  0.174181492
    -8.537523400  5.596254600  0.001647100    -0.058565001  0.089345470 -0.000042137
    -8.537523400 -5.596254600  0.001647100    -0.058565001 -0.089345470 -0.000042137

 POSITION                                       TOTAL-FORCE (eV/Angst)
 -----------------------------------------------------------------------------------
     -9.90287     -0.00952      4.37906         0.000649     -0.000184      0.000147
     -9.94576      2.71704      1.43706        -0.000043      0.000004     -0.000160
     -7.08951     -2.77150      4.34672        -0.000163      0.000035      0.000801
    -15.70174      0.08594      1.36339        -0.000514      0.000134      0.000065
     -1.37744      0.08594      4.38104         0.000514      0.000134     -0.000065
     -9.98966     -2.77150      1.39771         0.000163      0.000035     -0.000801
     -7.13341      2.71704      4.30737         0.000043      0.000004      0.000160
     -7.17631     -0.00952      1.36537        -0.000649     -0.000184     -0.000147
     -8.53959     -1.38998      2.87222        -0.000000      0.001302     -0.000000
     -8.53959     -4.10156      2.87222         0.000000     -0.000356     -0.000000
    -14.41732      1.53137      2.75364         0.000131      0.000131     -0.001376
     -5.93902     -1.34158      2.86111         0.000193      0.000009     -0.000955
     -2.53297     -1.45888      2.96693        -0.000088     -0.001335      0.001991
    -11.26996      1.30473      2.86180        -0.000591      0.001050      0.002656
    -11.43480      1.36418      0.00820        -0.000595      0.000351     -0.002649
     -2.67142     -1.51389      5.65685         0.000786     -0.000699     -0.001813
     -5.73385     -1.32733      5.73985         0.000147      0.000277      0.000926
    -14.17977      1.50022      0.08586        -0.001118      0.000034      0.001151
     -8.53959      4.23741      2.87222         0.000000      0.000138     -0.000000
     -8.53752      4.16049      0.00165         0.000000      0.001621     -0.000000
     -5.80921      1.30473      2.88263         0.000591      0.001050     -0.002656
    -14.54621     -1.45888      2.77751         0.000088     -0.001335     -0.001991
    -11.14016     -1.34158      2.88332        -0.000193      0.000009      0.000955
     -2.66186      1.53137      2.99080        -0.000131      0.000131      0.001376
     -2.89941      1.50022      5.65858         0.001118      0.000034     -0.001151
    -11.34533     -1.32733      0.00458        -0.000147      0.000277     -0.000926
    -14.40776     -1.51389      0.08759        -0.000786     -0.000699      0.001813
     -5.64437      1.36418      5.73623         0.000595      0.000351      0.002649
     -7.47918     -2.75625      1.05481         0.001080      0.000185     -0.000256
    -15.68964      0.14171      4.42526        -0.001232     -0.000188     -0.001384
     -9.64463      2.45432      4.30855        -0.001957     -0.000980      0.000257
     -9.63414      0.15618      1.24148         0.001798     -0.000116      0.000040
     -4.28668     -2.76759      4.20716         0.001090      0.000096      0.001345
    -12.89061     -0.06499      1.52050        -0.001804     -0.000830     -0.000075
    -12.93602     -0.03114      4.23385         0.000842      0.000016      0.000212
     -4.19845     -2.68563      1.52363        -0.001657      0.000659     -0.001037
     -7.43455      2.45432      1.43588         0.001957     -0.000980     -0.000257
     -7.44503      0.15618      4.50295        -0.001798     -0.000116     -0.000040
     -9.60000     -2.75625      4.68963        -0.001080      0.000185      0.000256
     -1.38954      0.14171      1.31918         0.001232     -0.000188      0.001384
    -12.88072     -2.68563      4.22081         0.001657      0.000659      0.001037
     -4.14316     -0.03114      1.51058        -0.000842      0.000016     -0.000212
     -4.18856     -0.06499      4.22393         0.001804     -0.000830      0.000075
    -12.79250     -2.76759      1.53727        -0.001090      0.000096     -0.001345
 -----------------------------------------------------------------------------------
    total drift:                               -0.000002      0.012683     -0.000003
```

### From the stresses to their changes

With a finite basis, VASP's normal stresses carry an offset, which its energies don't, and which falls as one over the volume. It can be read from any strain that changes the volume, provided that both its cells settled and stayed in the same state. Between the two signs, Simpson's rule gives the work per volume as (σ₊ + 4σ₀ + σ₋)·ε/3, and the excess of that over the rise in energy per volume, divided by the change in relative volume, is the offset.

| strain | work (MPa) | rise in energy (MPa) | change in relative volume | offset (GPa) |
| --- | --- | --- | --- | --- |
| 1 | 16.91 | -7.81 | 0.040 | 0.618 |
| 3 | 23.51 | 0.48 | 0.040 | 0.576 |
| 4 | 25.19 | 1.65 | 0.040 | 0.589 |

Their median, 0.589 GPa, times the unstrained volume over the cell's own, is taken off every normal stress from here on. The values span 0.042 GPa. That leaves the unstrained cell with a stress of 0.084 0.126 0.115 0.000 -0.006 0.000 GPa.

Strain 1. Less the offset, the relaxed stress is 2.223 2.363 2.672 2.414 -0.037 -0.017 GPa, and the opposite strain's -2.513 -2.512 -3.507 -2.826 0.018 0.007. Half their difference is 2.368 2.438 3.090 2.620 -0.027 -0.012 GPa. From the first points, with the atoms clamped, it is 2.276 2.322 3.445 2.762 -0.021 -0.011 GPa. The atoms relaxed away from where the strain put them. Taking half the difference between the two signs, the root mean square and the largest shift of each element are, in mÅ: Si 19.7 and 33.8; Cu 19.5 and 37.0; Zn 18.9 and 30.3.

Strain 2. Less the offset, the relaxed stress is -0.140 -0.064 -0.230 -0.260 2.620 2.636 GPa, and the opposite strain's -0.046 -0.156 -0.124 -0.241 -2.695 -2.646. Half their difference is -0.047 0.046 -0.053 -0.009 2.658 2.641 GPa. From the first points, with the atoms clamped, it is -0.032 0.017 -0.035 -0.010 2.907 2.912 GPa. The atoms relaxed away from where the strain put them. Taking half the difference between the two signs, the root mean square and the largest shift of each element are, in mÅ: Si 27.3 and 39.7; Cu 20.3 and 41.0; Zn 29.4 and 61.1.

Strain 3. Less the offset, the relaxed stress is 3.598 2.299 2.258 0.000 -0.049 0.000 GPa, and the opposite strain's -3.939 -2.345 -2.427 0.000 0.017 0.000. Half their difference is 3.768 2.322 2.343 0.000 -0.033 0.000 GPa. From the first points, with the atoms clamped, it is 4.048 2.252 2.274 0.000 -0.020 0.000 GPa. The atoms relaxed away from where the strain put them. Taking half the difference between the two signs, the root mean square and the largest shift of each element are, in mÅ: Si 9.8 and 10.7; Cu 13.7 and 25.2; Zn 12.0 and 18.4.

Strain 4. Less the offset, the relaxed stress is 2.332 3.024 2.353 0.000 0.006 0.000 GPa, and the opposite strain's -2.317 -3.282 -2.485 0.000 -0.039 0.000. Half their difference is 2.325 3.153 2.419 0.000 0.022 0.000 GPa. From the first points, with the atoms clamped, it is 2.234 3.441 2.292 0.000 0.006 0.000 GPa. The atoms relaxed away from where the strain put them. Taking half the difference between the two signs, the root mean square and the largest shift of each element are, in mÅ: Si 15.1 and 20.8; Cu 18.8 and 29.5; Zn 19.8 and 29.9.

### Checks

The energies give a second estimate of each strain's stiffness, ε·Cε/|ε|², which owes nothing to the stresses. It can be much noisier, since the number of plane waves changes in steps with the cell, and so is only a check against gross errors. The sag is the work done on a cell, by the trapezoid rule, less its rise in energy, as a mean over the two signs. It is near zero if the response is linear, and large if the atoms or electrons fell into another state.

| strain | stiffness from the stresses (GPa) | from the energies (GPa) | mean sag (meV/atom) | largest shift of an atom (mÅ) | largest stress that the fit misses (GPa) |
| --- | --- | --- | --- | --- | --- |
| 1 | 108.0 | 108.7 | -0.035 | 42.2 | 0.013 |
| 2 | 88.3 | 87.7 | 0.043 | 66.9 | 0.004 |
| 3 | 188.4 | 188.5 | -0.002 | 25.9 | 0.013 |
| 4 | 157.7 | 157.5 | 0.003 | 36.3 | 0.009 |

To test the k-mesh, strain 1's relaxed cells were calculated again on a 10×6×6 mesh, without relaxing further. Less the offset, the stress came out, in GPa, as:

```
strain 1          2.2872 2.2778 2.6455 2.3405 -0.0445 -0.0053
strain 1 reversed -2.5127 -2.5451 -3.5057 -2.7940 0.0148 0.0060
```

Divided by the strain's smallest component, 2%, the change in half their difference moves a constant by at most 2.62 GPa.

To test the strain's size, strain 2 was repeated at half of it.

For ε₅ = 1.5%, ε₆ = 1.5%, the points were:

```
point 1
DAV:  13    -0.418375056165E+03    0.87701E-06   -0.21787E-06 30195   0.269E-02
   1 F= -.41837506E+03 E0= -.41837506E+03  d E =0.000000E+00
  in kB      -5.41049    -6.15927    -5.50363   -14.45383     0.75235   -13.97373
  largest force 87.4 meV/Å
point 2
DAV:   9    -0.418381444050E+03   -0.13713E-06   -0.17237E-05 53100   0.447E-02
   1 F= -.41838144E+03 E0= -.41838144E+03  d E =0.000000E+00
  in kB      -6.19505    -7.00628    -6.16716   -13.24237     0.68827   -12.78101
  largest force 13.3 meV/Å
point 3
DAV:   8    -0.418381634320E+03   -0.93912E-06   -0.30484E-06 28095   0.207E-02
   1 F= -.41838163E+03 E0= -.41838163E+03  d E =0.000000E+00
  in kB      -6.07329    -6.85400    -5.97410   -13.13643     0.69217   -12.71596
  largest force 5.4 meV/Å
point 4
DAV:   8    -0.418381647350E+03   -0.47034E-06   -0.27890E-06 27720   0.234E-02
   1 F= -.41838165E+03 E0= -.41838165E+03  d E =0.000000E+00
  in kB      -5.99292    -6.73695    -5.90288   -13.17870     0.68379   -12.76030
  largest force 5.7 meV/Å
point 5
DAV:  14    -0.418381622144E+03   -0.68983E-07   -0.18603E-07 27720   0.425E-03
   1 F= -.41838162E+03 E0= -.41838162E+03  d E =0.000000E+00
  in kB      -6.06416    -6.79642    -5.99386   -13.21612     0.67581   -12.77476
  largest force 6.5 meV/Å
point 6
DAV:  14    -0.418381657378E+03   -0.14992E-06   -0.16859E-07 27630   0.474E-03
   1 F= -.41838166E+03 E0= -.41838166E+03  d E =0.000000E+00
  in kB      -6.06187    -6.82600    -5.99343   -13.20155     0.68300   -12.76659
  largest force 5.7 meV/Å
point 7
DAV:  14    -0.418381666344E+03   -0.38228E-07   -0.20030E-07 27630   0.350E-03
   1 F= -.41838167E+03 E0= -.41838167E+03  d E =0.000000E+00
  in kB      -6.04628    -6.80853    -5.96989   -13.16779     0.68740   -12.75258
  largest force 3.9 meV/Å
point 8
DAV:  14    -0.418381665050E+03   -0.48363E-07   -0.16557E-07 27330   0.564E-03
   1 F= -.41838167E+03 E0= -.41838167E+03  d E =0.000000E+00
  in kB      -6.07129    -6.84133    -6.00115   -13.18215     0.68449   -12.75704
  largest force 2.7 meV/Å
point 9
DAV:  14    -0.418381665119E+03    0.28303E-08   -0.62962E-09 27045   0.562E-04
   1 F= -.41838167E+03 E0= -.41838167E+03  d E =0.000000E+00
  in kB      -6.04314    -6.81350    -5.97377   -13.18171     0.68449   -12.75678
  largest force 1.4 meV/Å
```

For ε₅ = −1.5%, ε₆ = −1.5%, the points were:

```
point 1
DAV:  13    -0.418372821761E+03    0.91537E-06   -0.22506E-06 29895   0.287E-02
   1 F= -.41837282E+03 E0= -.41837282E+03  d E =0.000000E+00
  in kB      -5.80783    -5.95718    -5.88569    14.46530     0.63712    14.60904
  largest force 84.0 meV/Å
point 2
DAV:  10    -0.418379381312E+03   -0.63178E-06   -0.26455E-06 30990   0.222E-02
   1 F= -.41837938E+03 E0= -.41837938E+03  d E =0.000000E+00
  in kB      -6.65822    -6.32546    -6.58107    13.26528     0.57699    13.35840
  largest force 9.6 meV/Å
point 3
DAV:   8    -0.418379537742E+03   -0.13794E-05   -0.42783E-06 29400   0.282E-02
   1 F= -.41837954E+03 E0= -.41837954E+03  d E =0.000000E+00
  in kB      -6.48060    -6.30322    -6.36765    13.21900     0.56503    13.39161
  largest force 8.3 meV/Å
point 4
DAV:   8    -0.418379501408E+03   -0.11187E-05   -0.22812E-06 27870   0.183E-02
   1 F= -.41837950E+03 E0= -.41837950E+03  d E =0.000000E+00
  in kB      -6.63836    -6.53256    -6.53597    13.20773     0.55060    13.38012
  largest force 4.0 meV/Å
point 5
DAV:  14    -0.418379548089E+03    0.35034E-07   -0.15940E-07 27675   0.252E-03
   1 F= -.41837955E+03 E0= -.41837955E+03  d E =0.000000E+00
  in kB      -6.53150    -6.37323    -6.42716    13.21268     0.55084    13.38434
  largest force 5.9 meV/Å
point 6
DAV:  14    -0.418378986629E+03   -0.42928E-08   -0.37972E-07 27720   0.580E-03
   1 F= -.41837899E+03 E0= -.41837899E+03  d E =0.000000E+00
  in kB      -6.67799    -6.12380    -6.50643    13.19345     0.57962    13.38362
  largest force 18.6 meV/Å
point 7
DAV:  14    -0.418379574242E+03   -0.69231E-07   -0.40954E-07 27720   0.541E-03
   1 F= -.41837957E+03 E0= -.41837957E+03  d E =0.000000E+00
  in kB      -6.58340    -6.36993    -6.46782    13.19910     0.55470    13.38224
  largest force 3.0 meV/Å
point 8
DAV:  14    -0.418379458797E+03   -0.26637E-06   -0.46956E-07 27720   0.517E-03
   1 F= -.41837946E+03 E0= -.41837946E+03  d E =0.000000E+00
  in kB      -6.61905    -6.22079    -6.46359    13.15509     0.56354    13.35309
  largest force 6.8 meV/Å
point 9
DAV:  14    -0.418379571385E+03   -0.11563E-06   -0.34214E-07 27690   0.585E-03
   1 F= -.41837957E+03 E0= -.41837957E+03  d E =0.000000E+00
  in kB      -6.58989    -6.32878    -6.46569    13.18342     0.55562    13.37143
  largest force 1.5 meV/Å
point 10
DAV:  14    -0.418379571634E+03    0.46639E-08   -0.13722E-08 26820   0.750E-04
   1 F= -.41837957E+03 E0= -.41837957E+03  d E =0.000000E+00
  in kB      -6.59850    -6.33776    -6.47396    13.18347     0.55545    13.37127
  largest force 1.1 meV/Å
```

Less the offset, the relaxed stress is 0.016 0.093 0.009 -0.068 1.276 1.318 GPa, and the opposite strain's 0.071 0.045 0.059 -0.056 -1.337 -1.318. Half their difference is -0.028 0.024 -0.025 -0.006 1.306 1.318 GPa. Doubled, that is -0.056 0.048 -0.050 -0.013 2.613 2.637 GPa, against the whole strain's -0.047 0.046 -0.053 -0.009 2.658 2.641. The difference has a part of 0.0015 GPa that is common to the three normal stresses, and at most 0.0447 GPa besides. The first is read as noise in the pressure, which any strain would have, and over a normal strain of 2% it is 0.07 GPa in a constant. The second holds noise as well as any curvature, and over the whole strain's smallest component, 3%, it is 1.49 GPa.

### The tensor

A least-squares fit of a tensor with the crystal's symmetry to all these stresses has 7 to spare. It leaves at most 0.64 GPa unexplained in a constant, and a standard deviation of 0.46 GPa. With the atoms relaxed it is, in GPa:

```
   188.4    116.2    117.8      0.0     -1.6      0.0
   116.2    157.7    121.4      0.0      1.4      0.0
   117.8    121.4    154.5      0.0     -1.6      0.0
     0.0      0.0      0.0     87.3      0.0     -0.4
    -1.6      1.4     -1.6      0.0     88.6      0.0
     0.0      0.0      0.0     -0.4      0.0     88.0
```

With the atoms clamped it is:

```
   202.4    112.2    113.7      0.0     -1.0      0.0
   112.2    172.0    115.3      0.0      0.5      0.0
   113.7    115.3    172.2      0.0     -1.1      0.0
     0.0      0.0      0.0     92.1      0.0     -0.3
    -1.0      0.5     -1.1      0.0     96.9      0.0
     0.0      0.0      0.0     -0.3      0.0     97.1
```

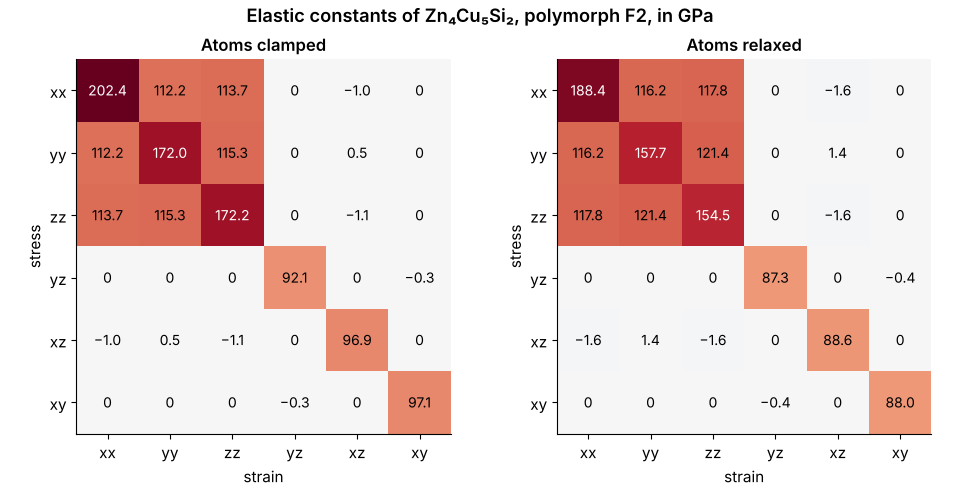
The elastic constants of polymorph F2 in GPa, with the atoms carried along by the strain (left) and after they relax (right). The atoms' own relaxation lowers the six diagonal constants by 5 to 10%.

The error bar of a constant is taken as the root of the summed squares of the fit's scatter, the change with the mesh and the change with the size of the strain, which is √(0.46² + 2.62² + 1.49²) = 3.05 GPa. A constant with an index of 1, 2 or 3 also has the noise in the pressure, which makes √(3.05² + 0.07²) = 3.05 GPa. It covers those alone, as far as the runs here test them. It leaves out the cutoff, the Fourier grids, the limit on forces, the stress left in the unstrained cell, the functional's error and the effect of temperature.

A crystal is mechanically stable if every strain costs energy, which needs all six eigenvalues to be positive in Kelvin's form, where each shear's row and column is multiplied by √2. They are 34.5, 61.7, 174.4, 176.4, 177.2 and 404.3 GPa. It is mechanically stable, since the tensor's least eigenvalue is 34.5 GPa, for a strain in the proportions ε₁ = −0.07, ε₂ = −0.92, ε₃ = 1. This tests uniform strains only. The atoms relax within each strained cell's own size and symmetry, so an unstable vibration need not show.

A strain moves atoms by up to 0.07 Å, and one pair of cells lies 0.04 meV per atom below what a linear response would give, so the softer constants may depend on the strain's size.

### A polycrystal's moduli

The compliance is the tensor's inverse. In 1/TPa it is:

```
   11.16    -4.24    -5.17     0.00     0.17     0.00
   -4.24    17.71   -10.69     0.00    -0.56     0.00
   -5.17   -10.69    18.82     0.00     0.43     0.00
    0.00     0.00     0.00    11.45     0.00     0.05
    0.17    -0.56     0.43     0.00    11.31     0.00
    0.00     0.00     0.00     0.05     0.00    11.36
```

Voigt's bound gives every grain the same strain. With A = C₁₁ + C₂₂ + C₃₃ = 500.5, B = C₁₂ + C₁₃ + C₂₃ = 355.4 and D = C₄₄ + C₅₅ + C₆₆ = 263.9 GPa, the bulk modulus is (A + 2B)/9 = 134.6 GPa and the shear modulus (A − B + 3D)/15 = 62.5 GPa. Reuss's bound gives every grain the same stress. The same sums of the compliance are A′ = 47.69, B′ = -20.10 and D′ = 34.12 per TPa, so the bulk modulus is 1/(A′ + 2B′) = 133.6 GPa and the shear modulus 15/(4A′ − 4B′ + 3D′) = 40.2 GPa.

Hill's means of the two bounds are K = 134.1 GPa and G = 51.3 GPa. Young's modulus is then 9KG/(3K + G) = 136.5 GPa, and Poisson's ratio (3K − 2G)/(6K + 2G) = 0.330. The universal index of anisotropy comes from the ratios of the bounds, as 5 × 62.465/40.160 + 134.587/133.646 − 6 = 2.78, where an isotropic solid has 0. The bounds are so far apart that the means are only a rough guide.

Pugh's ratio K/G is 2.61. The larger it is, the more easily the crystal shears for its resistance to compression.

### How it depends on direction

Written with four indices, C_ijkl is the entry of Voigt's matrix, and S_ijkl is that of the compliance above, halved for each of its two pairs of indices that is a shear. Along a unit vector n, Young's modulus is 1/(S_ijkl n_i n_j n_k n_l), and the linear compressibility, by which a pressure shortens that direction, is S_ijkk n_i n_j. The shear modulus and Poisson's ratio also depend on a second direction at right angles, so the table has their ranges. The squares of the three sound speeds are the eigenvalues of C_ijkl n_j n_l over the density. The directions are those of the conventional cell.

| direction | Young's modulus (GPa) | linear compressibility (1/TPa) | shear modulus (GPa) | Poisson's ratio | sound speeds (km/s) |
| --- | --- | --- | --- | --- | --- |
| [1 0 0] | 89.6 | 1.75 | 88.0 to 88.4 | 0.38 to 0.46 | 3.42, 3.43, 5.00 |
| [0 1 0] | 56.5 | 2.78 | 87.2 to 88.2 | 0.24 to 0.60 | 3.40, 3.42, 4.57 |
| [0 0 1] | 53.1 | 2.96 | 87.3 to 88.4 | 0.27 to 0.57 | 3.40, 3.43, 4.53 |
| [1 1 0] | 131.0 | 2.06 | 29.8 to 88.2 | -0.17 to 0.90 | 2.19, 3.42, 5.53 |
| [1 0 1] | 106.3 | 1.88 | 45.2 to 87.7 | 0.26 to 0.54 | 2.87, 3.41, 5.27 |
| [1 0 −1] | 109.1 | 1.86 | 46.2 to 88.2 | 0.28 to 0.52 | 2.86, 3.42, 5.33 |
| [0 1 1] | 95.7 | 2.81 | 24.2 to 88.1 | 0.31 to 0.43 | 2.18, 3.42, 5.26 |
| [1 1 1] | 153.8 | 2.14 | 30.7 to 52.5 | -0.08 to 0.75 | 2.28, 3.12, 5.63 |
| [1 1 −1] | 153.7 | 2.12 | 31.4 to 53.6 | -0.10 to 0.77 | 2.30, 3.14, 5.65 |

Over all directions, given as Cartesian unit vectors, Young's modulus runs from 53.1 GPa along (0.01, 0.00, 1.00) to 218.0 GPa along (0.60, -0.56, -0.57), and the linear compressibility runs from 1.74 per TPa along (1.00, 0.00, -0.02) to 2.96 per TPa along (0.02, 0.00, 1.00). The shear modulus runs from 17.3 to 88.6 GPa, and Poisson's ratio from -0.29 to 1.00. For some directions of pull it widens sideways, with a negative Poisson's ratio.

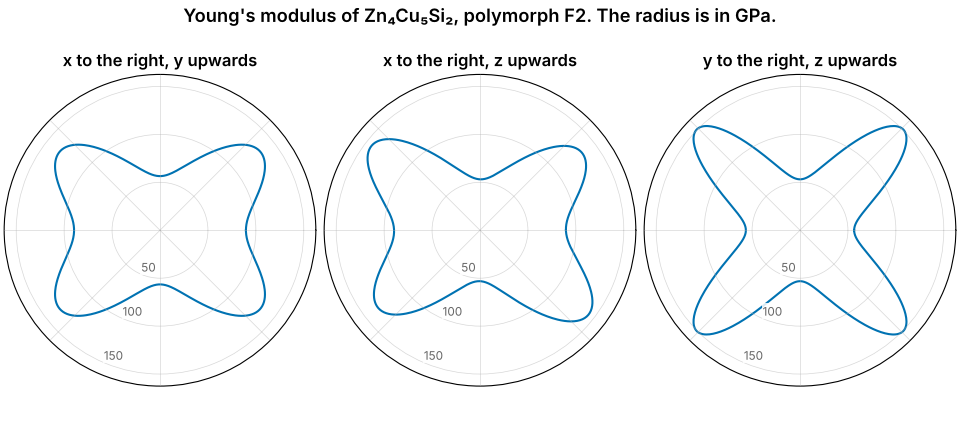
Young's modulus of polymorph F2 along each direction in the three Cartesian planes. An isotropic solid would give three equal circles. Over all directions, in these planes or not, it runs from 53.1 to 218.0 GPa.

### Sound and the Debye temperature

With the standard atomic masses, the cell's 2541.68 u in 559.80 Å³ make a density ρ of 7.539 g/cm³. In a polycrystal the longitudinal speed is √((K + 4G/3)/ρ) = 5.183 km/s and the transverse √(G/ρ) = 2.609 km/s. With these as v_l and v_t, Debye's mean speed is v = [(2/v_t³ + 1/v_l³)/3]^(−1/3) = 2.925 km/s. Averaging the single crystal's own 1/v³ over directions gives 2.849 km/s instead. With 44 atoms in the cell, Debye's wave number is k_D = (6π² N/V)^(1/3) = 1.6696 per Å, and the Debye temperature is ħ k_D v/k_B = 373 K. It governs the lattice's heat capacity at low temperatures, and ignores the optical branches.

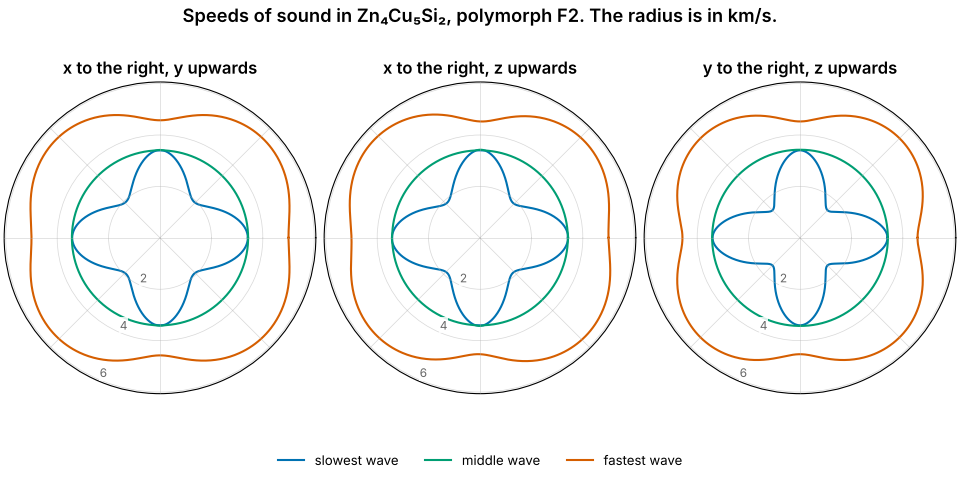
The phase speeds of the three sound waves of polymorph F2 along each direction in the three Cartesian planes. In these planes the slowest falls to 1.51 km/s, and the fastest reaches 5.61 km/s.

For error bars, the working above was repeated on 1,000 tensors. In each, every independent constant was shifted by a Gaussian draw with a standard deviation of 3.05 GPa. The noise in the pressure, 0.07 GPa, was drawn once for all the constants whose indices are both at most 3, and separately for each that has one such index. Half the range that holds the middle 68% of the results gives K = 134.1 ± 1.3 GPa, G = 51.3 ± 1.4 GPa, a Young's modulus of 136.5 ± 3.2 GPa, a Poisson's ratio of 0.330 ± 0.005, a longitudinal speed of 5.18 ± 0.02 km/s, a transverse speed of 2.61 ± 0.04 km/s and a Debye temperature of 373 ± 5 K. These leave out the uncertainty of Hill's mean itself, which the bounds put within ±0.5 GPa for K and ±11.2 GPa for G.

### Films

A film that is held to a substrate has an equal strain e in its plane and no stress on its faces. Its energy per volume is M e², where M is the plane's biaxial modulus, and its strain along the normal is proportional to e. The tensor gives these for the low-index planes:

| plane | biaxial modulus (GPa) | normal strain over e | energy at a misfit of 2% (meV/atom) |
| --- | --- | --- | --- |
| (1 0 0) | 132.2 | -1.24 | 4.2 |
| (0 1 0) | 110.2 | -1.51 | 3.5 |
| (0 0 1) | 104.0 | -1.55 | 3.3 |
| (1 1 0) | 208.7 | -1.00 | 6.6 |
| (1 0 1) | 129.8 | -1.43 | 4.1 |
| (1 0 −1) | 132.1 | -1.41 | 4.2 |
| (0 1 1) | 157.1 | -1.28 | 5.0 |
| (1 1 1) | 185.3 | -1.14 | 5.9 |
| (1 1 −1) | 188.3 | -1.12 | 6.0 |

### How far to trust it

These are the constants of a perfect crystal at 0 K without vibrations. Warming usually softens a crystal, and pores soften a polycrystal much more. No error bar here covers the functional's own error.

## Compression and biaxial strain of Zn4Cu5Si2, polymorph F2

The elastic constants hold for small strains. These calculations go further, to see how the crystal stiffens under pressure, which of its bonds give way, and what it would cost to hold it to a substrate.

The values are for this polymorph's structure F2-1.

### The set-up

The settings and the unstrained structure are those of the elastic constants: VASP with plane waves up to 600 eV and r²SCAN+rVV10, in a cell of 44 atoms with a 7×5×5 k-mesh. In this calculation the cell at rest has no gap, so every cell's levels are filled by linear tetrahedra, whether or not its distortion opens one. There is no spin polarisation or spin–orbit coupling. Normal stresses first have the finite basis's offset taken off, which the strained cells put at 0.589 GPa, with tension positive, times the unstrained volume over the cell's own. The unstrained cell keeps a stress of 0.084 0.126 0.115 0.000 -0.006 0.000 GPa, with tension positive and in the order xx, yy, zz, yz, xz, xy. All pressures, stresses and energies here are counted from the unstrained cell's. A relaxation starts from a guess in the open learned potential PET-OMat, as far as that stays near the start, and DFT takes it to forces under 10 meV/Å, or 20 after eight points. One that doesn't get there may end by repeating its best geometry. For each point the listings have VASP's last cycle, its energy in eV and its stress, and then the largest force. The stress is in kbar, in the order xx, yy, zz, xy, yz, zx, and is positive in compression, so a tenth of the mean of the first three is a pressure in GPa. The unstrained cell's last point was:

```
DAV:  14    -0.418448778159E+03    0.44383E-09   -0.82812E-09 16740   0.721E-04
   1 F= -.41844878E+03 E0= -.41844878E+03  d E =0.000000E+00
  in kB      -6.72623    -7.14992    -7.03087    -0.00000     0.00000     0.06179
```

### Under pressure

At each pressure the cell and the atoms relax to the least enthalpy, E + PV. The cell keeps its atoms and whatever symmetry it has, so a transition that needs a larger or less symmetric one would not show. Space groups are those found within 0.01 Å.

At a target of 1.50 GPa the points were:

```
point 1
DAV:  13    -0.418426574967E+03   -0.28792E-06   -0.24713E-06 18330   0.280E-02
   1 F= -.41842657E+03 E0= -.41842657E+03  d E =0.000000E+00
  in kB       8.12924     7.53785     7.78947     0.00000     0.00000     0.09001
  largest force 6.0 meV/Å
```

The last point's cell, positions and forces are:

```
  volume of cell :      553.91
      direct lattice vectors                 reciprocal lattice vectors
    -0.004329000 -0.000000000  5.717487600     0.000040072  0.000000000  0.174902028
    -8.515460600  5.688526600  0.001951000    -0.058716740  0.087896223 -0.000044457
    -8.515460600 -5.688526600  0.001951000    -0.058716740 -0.087896223 -0.000044457

 POSITION                                       TOTAL-FORCE (eV/Angst)
 -----------------------------------------------------------------------------------
     -9.89073     -0.00229      4.35171         0.001270      0.000594      0.001090
     -9.91988      2.74813      1.43302         0.002929      0.002155     -0.000349
     -7.07687     -2.81650      4.32841        -0.000267     -0.000873      0.000650
    -15.65759      0.08353      1.37154        -0.001885      0.000353      0.002473
     -1.37766      0.08353      4.34985         0.001885      0.000353     -0.002473
     -9.95838     -2.81650      1.39298         0.000267     -0.000873     -0.000650
     -7.11537      2.74813      4.28837        -0.002929      0.002155      0.000349
     -7.14452     -0.00229      1.36968        -0.001270      0.000594     -0.001090
     -8.51763     -1.40388      2.86069         0.000000     -0.000176      0.000000
     -8.51763     -4.15674      2.86069        -0.000000      0.003724      0.000000
    -14.36765      1.55302      2.75897         0.003436      0.001400      0.001465
     -5.92295     -1.35881      2.86438         0.004018      0.000628      0.000693
     -2.52397     -1.48511      2.94001        -0.003073     -0.002219      0.000392
    -11.26546      1.32452      2.84335        -0.004691     -0.000761      0.001437
    -11.41475      1.38453      0.01482        -0.002192     -0.000443      0.000314
     -2.64557     -1.54163      5.64212        -0.002697      0.001744      0.000254
     -5.73156     -1.33862      5.70294         0.001501      0.002760     -0.000908
    -14.14919      1.52059      0.07800         0.000442     -0.001135     -0.001929
     -8.51763      4.28759      2.86069        -0.000000     -0.005955      0.000000
     -8.51546      4.21612      0.00195         0.000000     -0.001444      0.000000
     -5.76979      1.32452      2.87804         0.004691     -0.000761     -0.001437
    -14.51128     -1.48511      2.78138         0.003073     -0.002219     -0.000392
    -11.11230     -1.35881      2.85701        -0.004018      0.000628     -0.000693
     -2.66760      1.55302      2.96242        -0.003436      0.001400     -0.001465
     -2.88606      1.52059      5.64339        -0.000442     -0.001135      0.001929
    -11.30369     -1.33862      0.01845        -0.001501      0.002760      0.000908
    -14.38968     -1.54163      0.07927         0.002697      0.001744     -0.000254
     -5.62050      1.38453      5.70657         0.002192     -0.000443     -0.000314
     -7.43968     -2.79315      1.06729        -0.000941     -0.001092      0.002741
    -15.66940      0.14857      4.41017        -0.001524      0.000051     -0.002107
     -9.62883      2.48238      4.28621        -0.003814      0.004030     -0.000714
     -9.60273      0.17479      1.24033        -0.002457     -0.003580      0.001540
     -4.27029     -2.80169      4.20101         0.001489     -0.001777      0.000048
    -12.87572     -0.07504      1.50770         0.000643      0.001889      0.000174
    -12.90143     -0.04303      4.22480        -0.000136      0.000457      0.000807
     -4.19992     -2.72144      1.50774        -0.000819     -0.002255     -0.000779
     -7.40642      2.48238      1.43518         0.003814      0.004030      0.000714
     -7.43252      0.17479      4.48106         0.002457     -0.003580     -0.001540
     -9.59557     -2.79315      4.65410         0.000941     -0.001092     -0.002741
     -1.36585      0.14857      1.31122         0.001524      0.000051      0.002107
    -12.83533     -2.72144      4.21365         0.000819     -0.002255      0.000779
     -4.13382     -0.04303      1.49659         0.000136      0.000457     -0.000807
     -4.15953     -0.07504      4.21369        -0.000643      0.001889     -0.000174
    -12.76496     -2.80169      1.52038        -0.001489     -0.001777     -0.000048
 -----------------------------------------------------------------------------------
    total drift:                               -0.000002      0.000718     -0.000001
```

At a target of 5.00 GPa the points were:

```
point 1
DAV:  14    -0.418193198686E+03    0.80636E-06   -0.16719E-06 17370   0.224E-02
   1 F= -.41819320E+03 E0= -.41819320E+03  d E =0.000000E+00
  in kB      41.75472    40.81979    41.40566     0.00000     0.00000     0.10127
  largest force 16.4 meV/Å
point 2
DAV:  13    -0.418178387704E+03    0.62360E-06   -0.50518E-07 17010   0.943E-03
   1 F= -.41817839E+03 E0= -.41817839E+03  d E =0.000000E+00
  in kB      43.14957    42.61934    42.72307     0.00000     0.00000     0.06532
  largest force 7.6 meV/Å
```

The last point's cell, positions and forces are:

```
  volume of cell :      540.90
      direct lattice vectors                 reciprocal lattice vectors
    -0.004791662 -0.000000000  5.667087104     0.000055491 -0.000000000  0.176457543
    -8.464921848  5.637702682  0.002661967    -0.059067306  0.088688607 -0.000049943
    -8.464921848 -5.637702682  0.002661967    -0.059067306 -0.088688607 -0.000049943

 POSITION                                       TOTAL-FORCE (eV/Angst)
 -----------------------------------------------------------------------------------
     -9.82366     -0.00262      4.31761         0.000556     -0.000005      0.000774
     -9.85544      2.71683      1.42192         0.001145     -0.000346     -0.000996
     -7.03689     -2.78695      4.29272        -0.001192     -0.000099     -0.000337
    -15.56998      0.08863      1.35835         0.000338      0.000206     -0.000831
     -1.36465      0.08863      4.31407        -0.000338      0.000206      0.000831
     -9.89775     -2.78695      1.37970         0.001192     -0.000099      0.000337
     -7.07920      2.71683      4.25049        -0.001145     -0.000346      0.000996
     -7.11097     -0.00262      1.35480        -0.000556     -0.000005     -0.000774
     -8.46732     -1.39275      2.83621         0.000000     -0.001036      0.000000
     -8.46732     -4.11484      2.83621        -0.000000     -0.002247      0.000000
    -14.27957      1.54038      2.73761         0.002006     -0.000494     -0.000812
     -5.88195     -1.34880      2.83282         0.001620     -0.000992     -0.001485
     -2.50981     -1.46906      2.91198        -0.000875      0.000405     -0.000075
    -11.20017      1.31022      2.82156        -0.003309     -0.000003      0.001318
    -11.34559      1.36999      0.01338        -0.000970      0.000946     -0.002143
     -2.63104     -1.52396      5.59569        -0.001420     -0.001494     -0.000756
     -5.69244     -1.32840      5.65646         0.001216     -0.000831      0.000595
    -14.06509      1.50849      0.07546         0.002847      0.000290      0.001520
     -8.46732      4.24592      2.83621        -0.000000      0.007632      0.000000
     -8.46492      4.17745      0.00266         0.000000     -0.000809      0.000000
     -5.73447      1.31022      2.85085         0.003309     -0.000003     -0.001318
    -14.42482     -1.46906      2.76043         0.000875      0.000405      0.000075
    -11.05269     -1.34880      2.83959        -0.001620     -0.000992      0.001485
     -2.65507      1.54038      2.93480        -0.002006     -0.000494      0.000812
     -2.86954      1.50849      5.59695        -0.002847      0.000290     -0.001520
    -11.24220     -1.32840      0.01595        -0.001216     -0.000831     -0.000595
    -14.30360     -1.52396      0.07672         0.001420     -0.001494      0.000756
     -5.58905      1.36999      5.65903         0.000970      0.000946      0.002143
     -7.39671     -2.76759      1.05779        -0.000496     -0.000620     -0.000125
    -15.58124      0.15001      4.37148         0.001499      0.000041      0.000918
     -9.57517      2.46231      4.25068         0.000345      0.001853     -0.000035
     -9.55064      0.16592      1.23286         0.000340      0.000724     -0.000108
     -4.24162     -2.77660      4.16409        -0.000302     -0.000401     -0.000373
    -12.79902     -0.07284      1.49500         0.000929     -0.000363     -0.000423
    -12.82939     -0.04245      4.18931        -0.000993     -0.000776      0.001006
     -4.17174     -2.70063      1.49418         0.001375      0.000188      0.000494
     -7.35947      2.46231      1.42173        -0.000345      0.001853      0.000035
     -7.38399      0.16592      4.43955        -0.000340      0.000724      0.000108
     -9.53793     -2.76759      4.61462         0.000496     -0.000620      0.000125
     -1.35340      0.15001      1.30093        -0.001499      0.000041     -0.000918
    -12.76290     -2.70063      4.17823        -0.001375      0.000188     -0.000494
     -4.10524     -0.04245      1.48310         0.000993     -0.000776     -0.001006
     -4.13561     -0.07284      4.17741        -0.000929     -0.000363      0.000423
    -12.69302     -2.77660      1.50832         0.000302     -0.000401      0.000373
 -----------------------------------------------------------------------------------
    total drift:                               -0.000002      0.002573     -0.000002
```

At a target of 10.00 GPa the points were:

```
point 1
DAV:  11    -0.417506831722E+03    0.47545E-06   -0.98202E-06 26415   0.416E-02
   1 F= -.41750683E+03 E0= -.41750683E+03  d E =0.000000E+00
  in kB      89.32348    88.20561    89.35263     0.00000     0.00000     0.06645
  largest force 29.9 meV/Å
point 2
DAV:  13    -0.417444552809E+03    0.70643E-06   -0.11416E-06 17010   0.168E-02
   1 F= -.41744455E+03 E0= -.41744455E+03  d E =0.000000E+00
  in kB      94.14363    93.50527    93.24653     0.00000     0.00000    -0.06153
  largest force 23.8 meV/Å
point 3
DAV:  10    -0.417450033058E+03   -0.14527E-05   -0.24839E-06 17115   0.207E-02
   1 F= -.41745003E+03 E0= -.41745003E+03  d E =0.000000E+00
  in kB      93.58529    93.10195    93.41292     0.00000     0.00000     0.19914
  largest force 15.5 meV/Å
point 4
DAV:  12    -0.417466017293E+03   -0.97191E-06   -0.43880E-07 17010   0.823E-03
   1 F= -.41746602E+03 E0= -.41746602E+03  d E =0.000000E+00
  in kB      92.54118    92.15755    92.26089     0.00000     0.00000     0.03610
  largest force 3.9 meV/Å
```

The last point's cell, positions and forces are:

```
  volume of cell :      525.22
      direct lattice vectors                 reciprocal lattice vectors
    -0.005184169  0.000000000  5.605609245     0.000069352  0.000000000  0.178392805
    -8.405493244  5.573504269  0.003267701    -0.059484930  0.089710167 -0.000055013
    -8.405493244 -5.573504269  0.003267701    -0.059484930 -0.089710167 -0.000055013

 POSITION                                       TOTAL-FORCE (eV/Angst)
 -----------------------------------------------------------------------------------
     -9.74296     -0.00354      4.27669        -0.000458      0.000075      0.000153
     -9.78026      2.67868      1.40914        -0.000218      0.000711      0.000085
     -6.98974     -2.75091      4.24728        -0.000022     -0.000209     -0.000102
    -15.46561      0.09514      1.33800        -0.000444      0.000067      0.000751
     -1.35056      0.09514      4.27414         0.000444      0.000067     -0.000751
     -9.82643     -2.75091      1.36487         0.000022     -0.000209      0.000102
     -7.03591      2.67868      4.20300         0.000218      0.000711     -0.000085
     -7.07321     -0.00354      1.33545         0.000458      0.000075     -0.000153
     -8.40809     -1.37858      2.80607         0.000000     -0.000866      0.000000
     -8.40809     -4.06936      2.80607         0.000000     -0.000739      0.000000
    -14.17659      1.52348      2.70855         0.003497     -0.000444      0.001643
     -5.83539     -1.33616      2.79283         0.001587      0.000265     -0.000698
     -2.49164     -1.44773      2.87986        -0.000984      0.000108     -0.000664
    -11.12217      1.29163      2.79596        -0.002350      0.001100      0.001848
    -11.26316      1.35367      0.00894         0.001745     -0.000209     -0.000439
     -2.61327     -1.50655      5.53591         0.001851      0.000071      0.000501
     -5.64684     -1.31744      5.60115        -0.003165      0.000741     -0.000342
    -13.96335      1.49658      0.07460        -0.001109     -0.000226     -0.002350
     -8.40809      4.20560      2.80607        -0.000000     -0.003263      0.000000
     -8.40549      4.12891      0.00327         0.000000     -0.000188      0.000000
     -5.69400      1.29163      2.81618         0.002350      0.001100     -0.001848
    -14.32453     -1.44773      2.73228         0.000984      0.000108      0.000664
    -10.98078     -1.33616      2.81931        -0.001587      0.000265      0.000698
     -2.63958      1.52348      2.90360        -0.003497     -0.000444     -0.001643
     -2.85282      1.49658      5.53754         0.001109     -0.000226      0.002350
    -11.16933     -1.31744      0.01100         0.003165      0.000741      0.000342
    -14.20290     -1.50655      0.07624        -0.001851      0.000071     -0.000501
     -5.55301      1.35367      5.60321        -0.001745     -0.000209      0.000439
     -7.34905     -2.73713      1.04469         0.000413     -0.000474      0.000141
    -15.47206      0.15184      4.32701        -0.000418     -0.000144     -0.000448
     -9.50620      2.43574      4.20287        -0.000649      0.000580      0.001364
     -9.49016      0.15571      1.22262         0.000938     -0.000024      0.001871
     -4.20944     -2.74452      4.11668         0.000564     -0.000450      0.000080
    -12.70671     -0.07111      1.47779        -0.000395      0.000439      0.000332
    -12.74522     -0.04128      4.14635         0.000556      0.000283     -0.000158
     -4.13592     -2.67248      1.47934        -0.001008      0.000267      0.000481
     -7.30997      2.43574      1.40928         0.000649      0.000580     -0.001364
     -7.32601      0.15571      4.38953        -0.000938     -0.000024     -0.001871
     -9.46712     -2.73713      4.56745        -0.000413     -0.000474     -0.000141
     -1.34411      0.15184      1.28514         0.000418     -0.000144      0.000448
    -12.68025     -2.67248      4.13280         0.001008      0.000267     -0.000481
     -4.07095     -0.04128      1.46580        -0.000556      0.000283      0.000158
     -4.10946     -0.07111      4.13436         0.000395      0.000439     -0.000332
    -12.60673     -2.74452      1.49547        -0.000564     -0.000450     -0.000080
 -----------------------------------------------------------------------------------
    total drift:                               -0.000002     -0.000443     -0.000002
```

Together, the points are:

| pressure (GPa) | volume (Å³/atom) | energy (meV/atom) | a, b, c (Å) | space group | Cu–Cu (Å) | Cu–Si (Å) | Cu–Zn (Å) | Si–Zn (Å) | Zn–Zn (Å) |
| --- | --- | --- | --- | --- | --- | --- | --- | --- | --- |
| 0.000 | 12.723 | 0.00 | 17.0750, 11.4209, 5.7411 | C2 | 2.7498 | 2.4479 | 2.5574 | 2.6743 | 2.7851 |
| 1.485 | 12.589 | 0.50 | 17.0309, 11.3771, 5.7175 | C2 | 2.7403 | 2.4402 | 2.5485 | 2.6642 | 2.7745 |
| 5.001 | 12.293 | 6.15 | 16.9298, 11.2754, 5.6671 | C2 | 2.7201 | 2.4233 | 2.5277 | 2.6429 | 2.7521 |
| 9.968 | 11.937 | 22.34 | 16.8110, 11.1470, 5.6056 | C2 | 2.6937 | 2.4024 | 2.5028 | 2.6160 | 2.7227 |

By 9.97 GPa the crystal's lengths have changed by -2.10% on average, and its mean bond lengths by -2.04% for Cu–Cu, -1.86% for Cu–Si, -2.14% for Cu–Zn, -2.18% for Si–Zn and -2.24% for Zn–Zn. The columns of bonds follow the same pairs of atoms at every pressure, those that at rest are within 1.2 times an atom's nearest distance and under 1 Å longer than the sum of the covalent radii.

The Birch–Murnaghan equation of third order is P = (3K/2)(x⁷ − x⁵)[1 + (3/4)(K′ − 4)(x² − 1)], with x = (V₀/V)^(1/3). With V₀ held at 12.723 Å³/atom, a fit to 4 points gives K = 134.8 ± 1.5 GPa and K′ = 4.63 ± 0.39, where the error bars are the standard errors of the fit. It returns the pressures 0.000 1.460 5.014 9.965 GPa, and misses none by more than 0.026. A single crystal under pressure has the same stress everywhere, so K should equal Reuss's bound from the elastic tensor, which is 133.6 GPa.

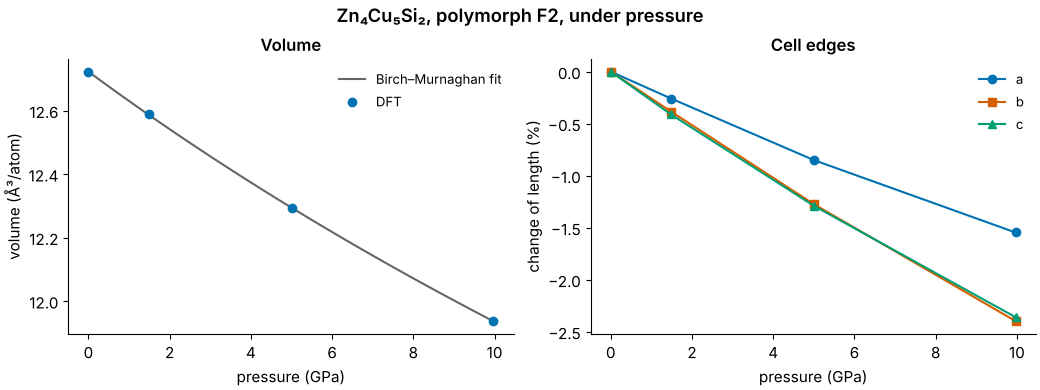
The volume of polymorph F2 against pressure (left), and the change in its cell's edges (right). That is the conventional C2 cell of these runs, whose a, b and c at rest are 17.08, 11.42 and 5.74 Å. At 9.97 GPa the volume is 6.2% smaller than at rest.

### As a strained film

The (1 −1 0) planes are the lattice's most widely spaced, with the normal (-0.56, 0.83, 0.00), and are the one orientation tried for a film. That plane is stretched or squeezed equally in all directions, as a substrate would hold it, with a positive misfit for a stretch, while the atoms, the thickness and the tilt of the cell's third axis relax. The cell is bulk crystal, with no surface or interface.

At a misfit of -2.0% the points were:

```
point 1
DAV:  14    -0.418146578300E+03    0.13513E-05   -0.20478E-06 28665   0.147E-02
   1 F= -.41814658E+03 E0= -.41814658E+03  d E =0.000000E+00
  in kB      27.31793     5.69412    20.21315    26.74587    -0.49408    -0.45424
  largest force 50.4 meV/Å
point 2
DAV:  14    -0.418154867030E+03   -0.27539E-06   -0.76127E-07 27720   0.167E-02
   1 F= -.41815487E+03 E0= -.41815487E+03  d E =0.000000E+00
  in kB      31.05215     9.99820    25.19135    24.97709    -0.10302    -0.29058
  largest force 21.4 meV/Å
point 3
DAV:  12    -0.418154931864E+03   -0.13209E-05   -0.56169E-07 27720   0.104E-02
   1 F= -.41815493E+03 E0= -.41815493E+03  d E =0.000000E+00
  in kB      30.60867     9.48227    24.52489    24.92339    -0.26675    -0.29937
  largest force 5.4 meV/Å
```

The last point's cell, positions and forces are:

```
  volume of cell :      549.72
      direct lattice vectors                 reciprocal lattice vectors
    -0.004626542  0.000862106  5.626315338     0.000053092 -0.000023460  0.177736264
    -8.423134734  5.969298784  0.003304017    -0.058720768  0.084664427 -0.000061259
    -8.272224173 -5.737371237  0.001713715    -0.061094489 -0.086208951 -0.000037029

 POSITION                                       TOTAL-FORCE (eV/Angst)
 -----------------------------------------------------------------------------------
     -9.70420      0.18180      4.26509        -0.000116      0.000855     -0.000222
     -9.77899      2.95131      1.40932         0.001678     -0.000395     -0.000447
     -6.91406     -2.80817      4.26970        -0.000751     -0.000163     -0.001195
    -15.34863      0.27244      1.38377        -0.000829      0.000172      0.000366
     -1.34258      0.10399      4.25710         0.000267      0.000768     -0.000884
     -9.72562     -2.73509      1.36707         0.000960     -0.000785      0.000410
     -7.01417      2.86993      4.22449        -0.001007     -0.001963      0.000379
     -6.96803      0.09599      1.35987        -0.000515      0.001799     -0.000091
     -8.33557     -1.30186      2.79826         0.000105     -0.001438     -0.000506
     -8.31073     -4.11614      2.83364        -0.000114     -0.001474     -0.000123
    -14.08933      1.78014      2.74935         0.000023     -0.000635     -0.001197
     -5.78087     -1.32278      2.83192        -0.000820     -0.001647     -0.000497
     -2.46060     -1.48823      2.86613        -0.000237      0.002579     -0.000454
    -11.12433      1.52614      2.79540         0.001504     -0.001769     -0.000849
    -11.23788      1.57867      0.02393         0.001064      0.000015     -0.000118
     -2.55839     -1.53146      5.56963        -0.001065      0.000710     -0.000028
     -5.61291     -1.28183      5.59060         0.001007     -0.003005      0.001542
    -13.91764      1.72398      0.05924         0.001796      0.001596      0.001209
     -8.40110      4.44966      2.79733        -0.001312      0.003591      0.001799
     -8.39444      4.41838      0.02368        -0.000846     -0.000549     -0.001103
     -5.60593      1.44362      2.83993        -0.002020      0.001573     -0.000333
    -14.19432     -1.35987      2.76471        -0.001178      0.000717      0.000270
    -10.88399     -1.20400      2.77893         0.001511      0.000886     -0.000101
     -2.66418      1.61805      2.88128         0.000723     -0.001097      0.000578
     -2.83369      1.57612      5.57865        -0.000832      0.000673     -0.000943
    -11.04472     -1.16477      0.05070         0.000973     -0.001419     -0.001025
    -14.09882     -1.39560      0.05704         0.000724     -0.003123      0.000165
     -5.49170      1.49348      5.61175        -0.001005      0.001417      0.001159
     -7.21024     -2.76780      1.09065        -0.002570     -0.000845     -0.000410
    -15.40702      0.34121      4.31580         0.000952      0.002253      0.004798
     -9.51760      2.70017      4.22440        -0.000263      0.001340     -0.002954
     -9.40429      0.38263      1.24577         0.000724      0.000756      0.000023
     -4.15004     -2.80678      4.15602        -0.000146     -0.000098      0.000011
    -12.65660      0.09414      1.47381        -0.000530     -0.001159     -0.000072
    -12.65685      0.10419      4.17482         0.000412      0.000087      0.000989
     -4.11327     -2.73769      1.46010         0.001422      0.001025      0.001030
     -7.26859      2.61137      1.41003        -0.001568     -0.000510      0.002747
     -7.26487      0.27445      4.39949        -0.000073     -0.001277      0.000140
     -9.44256     -2.68012      4.53656         0.001365     -0.001345      0.000038
     -1.28872      0.18052      1.28632        -0.000174      0.001090     -0.002296
    -12.49889     -2.61346      4.17309         0.000115      0.000425     -0.001195
     -4.04844     -0.02069      1.46253        -0.000733      0.000019     -0.000428
     -4.05143     -0.03895      4.15233         0.001181      0.000143     -0.000388
    -12.47213     -2.68430      1.47482         0.000201      0.000209      0.000206
 -----------------------------------------------------------------------------------
    total drift:                               -0.004516      0.006735     -0.000375
```

At a misfit of +2.0% the points were:

```
point 1
DAV:  14    -0.418165465677E+03   -0.13853E-05   -0.19066E-06 28485   0.193E-02
   1 F= -.41816547E+03 E0= -.41816547E+03  d E =0.000000E+00
  in kB     -40.11748   -16.40063   -29.54711   -21.70853     0.70063     1.15546
  largest force 48.0 meV/Å
point 2
DAV:  15    -0.418173563059E+03    0.69547E-06   -0.77339E-07 27720   0.117E-02
   1 F= -.41817356E+03 E0= -.41817356E+03  d E =0.000000E+00
  in kB     -40.22185   -23.26405   -33.42388   -23.03642     0.52724     0.81615
  largest force 18.8 meV/Å
point 3
DAV:  11    -0.418174333718E+03    0.19824E-05   -0.20209E-06 27720   0.248E-02
   1 F= -.41817433E+03 E0= -.41817433E+03  d E =0.000000E+00
  in kB     -40.50485   -22.45579   -32.76416   -22.68324     0.51248     0.86627
  largest force 5.1 meV/Å
```

The last point's cell, positions and forces are:

```
  volume of cell :      571.15
      direct lattice vectors                 reciprocal lattice vectors
    -0.003337861 -0.001333835  5.855961811     0.000007571  0.000038120  0.170766154
    -8.600752645  5.496244162 -0.000845596    -0.058842497  0.089863226 -0.000013071
    -8.764587172 -5.739056945  0.001669735    -0.056352941 -0.088183446 -0.000052207

 POSITION                                       TOTAL-FORCE (eV/Angst)
 -----------------------------------------------------------------------------------
    -10.07894     -0.17560      4.47400         0.000204      0.000948     -0.000186
    -10.07393      2.59432      1.45659        -0.000165      0.001414     -0.000458
     -7.24172     -2.88031      4.42822        -0.003528      0.000207      0.003713
    -15.97189     -0.13604      1.37808         0.000682     -0.000181     -0.000030
     -1.41975      0.04666      4.46844        -0.000638     -0.001632     -0.000039
    -10.21263     -2.94716      1.42636         0.003526      0.001625     -0.003179
     -7.18180      2.66274      4.39390        -0.000740      0.000840      0.000125
     -7.30659     -0.09743      1.39417        -0.000878      0.000868      0.000332
     -8.70148     -1.52422      2.94204         0.000033      0.001566      0.000026
     -8.74581     -4.25969      2.91289         0.001259      0.000087      0.000270
    -14.66546      1.34580      2.77521        -0.000054     -0.001067      0.002738
     -6.07546     -1.41603      2.92900         0.000083      0.000868      0.004473
     -2.59332     -1.53174      3.05162         0.000515      0.001083     -0.000659
    -11.41092      1.16090      2.92720        -0.000951     -0.001148     -0.003495
    -11.61311      1.20576      5.85564        -0.000997     -0.000726      0.002523
     -2.75045     -1.57399      5.75581         0.002407     -0.000745      0.000929
     -5.85777     -1.40884      0.00213         0.000095      0.001026     -0.002575
    -14.39142      1.30955      0.09791        -0.000068      0.000064     -0.002258
     -8.61890      4.15015      2.96678         0.000217     -0.001364     -0.000333
     -8.62099      4.07756      5.82353        -0.000586     -0.002264      0.000581
     -5.90546      1.23586      2.92449         0.000280     -0.001323      0.003586
    -14.81558     -1.67493      2.80236        -0.001088      0.000446      0.001554
    -11.33554     -1.51123      2.95205        -0.000348      0.000255     -0.002881
     -2.66546      1.50503      3.06575        -0.000218     -0.000802     -0.002387
     -2.92279      1.45899      5.75718         0.000525     -0.000796      0.001448
    -11.56530     -1.50237      5.84885        -0.000518      0.000605      0.002668
    -14.66062     -1.72244      0.10788        -0.002011     -0.000542     -0.000515
     -5.72397      1.29434      5.85507         0.000364     -0.001492     -0.003197
     -7.66846     -2.86391      1.05683        -0.000850      0.001851      0.003135
    -15.91157     -0.07493      4.50758        -0.002977     -0.001021     -0.001358
     -9.73976      2.30325      4.40902        -0.001953      0.000909     -0.000205
     -9.80607     -0.00798      1.25676         0.002110     -0.001207     -0.002173
     -4.41557     -2.84519      4.28401        -0.000829      0.000593      0.000298
    -13.09119     -0.24198      1.56792        -0.003120     -0.001775     -0.000252
    -13.15120     -0.20117      4.29914         0.002422      0.000443      0.000141
     -4.31253     -2.75701      1.56407        -0.000435      0.000771      0.000541
     -7.53335      2.38873      1.45650         0.001841      0.000308      0.000402
     -7.57738      0.07931      4.58976        -0.001062     -0.001492      0.002021
     -9.78797     -2.93255      4.79458        -0.001332      0.001256     -0.003880
     -1.44684      0.08195      1.36632         0.003429      0.002135     -0.001245
    -13.14838     -2.88028      4.29459         0.001709      0.000087     -0.000081
     -4.21347     -0.08996      1.54377        -0.002423     -0.002608     -0.000387
     -4.26937     -0.11739      4.29951         0.004961      0.001148      0.000441
    -13.03341     -2.96939      1.57149         0.001105      0.000781     -0.000171
 -----------------------------------------------------------------------------------
    total drift:                                0.000145     -0.008209     -0.002314
```

The stress that the unstrained cell keeps does work on any strain, which would favour one sign. So the strain energy is the energy less V₀ σ₀:ε, where ε is the whole strain of the relaxed cell. Together, the points are:

| misfit (%) | energy (meV/atom) | strain energy (meV/atom) | from the elastic tensor (meV/atom) | mean tension in the plane (GPa) | strain along the normal (%) | space group |
| --- | --- | --- | --- | --- | --- | --- |
| -2.0 | 6.68 | 6.76 | 6.63 | -4.287 | 2.25 | P1 |
| 0.0 | 0.00 | 0.00 | 0.00 | 0.000 | 0.00 | C2 |
| 2.0 | 6.24 | 6.11 | 6.63 | 3.750 | -1.93 | P1 |

The elastic tensor gives this plane a biaxial modulus M of 208.7 GPa, an energy of M e² per volume, and a strain along the normal of -1.00 e. The strain energies depart from that as the response stops being linear.

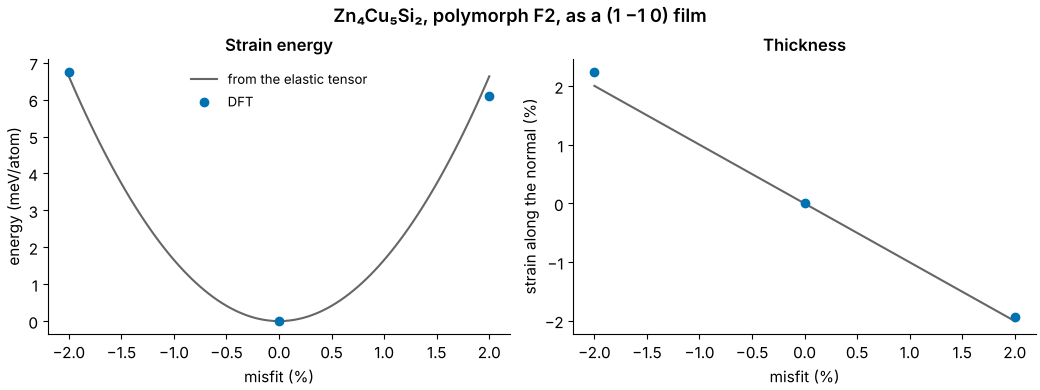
The strain energy of polymorph F2 when its (1 −1 0) plane is stretched or squeezed equally in all directions (left), and its strain along the normal (right). The grey lines are what the elastic tensor predicts.

### How far to trust it

The error bars are those of the fits, and leave out the functional's error and the effect of temperature. These runs follow this polymorph alone, in its own cell and symmetry, so they would miss most transitions.

## Ideal strength of Zn4Cu5Si2, polymorph F2

The ideal strength is the highest stress that a perfect crystal bears before it gives way. A real one fails at its flaws far sooner, but the ideal strength sets the limit, and shows which bonds go first and whether shear or tension is the easier way to fail.

The values are for this polymorph's structure F2-1.

The settings and the unstrained structure are those of the elastic constants: VASP with plane waves up to 600 eV and r²SCAN+rVV10, in a cell of 44 atoms with a 7×5×5 k-mesh. In this calculation the cell at rest has no gap, so every cell's levels are filled by linear tetrahedra, whether or not its distortion opens one. There is no spin polarisation or spin–orbit coupling. A load is applied in steps, each to the last one's relaxed cell. One strain is imposed, and the other five and the atoms relax until those stresses match the unstrained cell's, to forces under 10 meV/Å, or 20 after eight points. A relaxation starts from a guess in the open learned potential PET-OMat, where that stays near the start. That guess could break a bond too soon, so where the stress falls by over 3% straight after its highest, the step is done again without it. A load ends once its stress has fallen by about 2% from its highest, or after twelve steps, or at a step that doesn't settle. So only the first peak is found, which may be a slip or a change of structure rather than a fracture. The first pull is across the most widely spaced planes. The shear slides the most widely spaced planes along their shortest repeat, in one sense only. The cell keeps whatever symmetry the load leaves it, so a weaker way of failing that breaks that symmetry, or needs a larger cell, would be missed. The numbers of k-points and of points in the Fourier grids stay as they were, so along a stretch the k-mesh gets finer and the grids coarser.

For each point the listings have VASP's last cycle, its energy in eV and its stress, and then the largest force. The stress is in kbar, in the order xx, yy, zz, xy, yz, zx, and is positive in compression. In the tables it is multiplied by −0.1 and resolved on the load. It is the true stress, and the strain is the engineering one. Normal stresses first have the finite basis's offset taken off, which is 0.589 GPa, with tension positive, times the unstrained volume over the cell's own. The unstrained cell keeps a stress of 0.084 0.126 0.115 0.000 -0.006 0.000 GPa, with tension positive and in the order xx, yy, zz, yz, xz, xy. Indices are the conventional cell's, and Cartesian directions refer to the frame that has x along a, y along b and z along c. The unstrained cell's last point was:

```
DAV:  14    -0.418448778159E+03    0.44383E-09   -0.82812E-09 16740   0.721E-04
   1 F= -.41844878E+03 E0= -.41844878E+03  d E =0.000000E+00
  in kB      -6.72623    -7.14992    -7.03087    -0.00000     0.00000     0.06179
```

### The pull across (1 −1 0)

In Cartesian axes the pull is along (-0.56, 0.83, 0.00). Each step adds a strain of 4% to the last cell. At step 5 the stress fell when the relaxation started from the guess, so that run is set aside, and from that step on the listings are of runs without one.

Step 1:

```
point 1
DAV:  13    -0.418162849085E+03   -0.66821E-06   -0.32823E-06 30210   0.283E-02
   1 F= -.41816285E+03 E0= -.41816285E+03  d E =0.000000E+00
  in kB     -13.63031   -27.99198     0.42312    14.13165     0.05236     0.22510
  largest force 73.3 meV/Å
point 2
DAV:  15    -0.418176738131E+03   -0.29658E-06   -0.10189E-06 27825   0.150E-02
   1 F= -.41817674E+03 E0= -.41817674E+03  d E =0.000000E+00
  in kB     -19.54382   -33.69608    -8.15787    18.10492     0.03642     0.13838
  largest force 17.9 meV/Å
point 3
DAV:  12    -0.418177845279E+03    0.14773E-05   -0.11879E-06 27720   0.147E-02
   1 F= -.41817785E+03 E0= -.41817785E+03  d E =0.000000E+00
  in kB     -18.44647   -33.07659    -7.10795    17.31259    -0.01282     0.05575
  largest force 6.7 meV/Å
```

The last point's cell, positions and forces are:

```
  volume of cell :      566.49
      direct lattice vectors                 reciprocal lattice vectors
    -0.005573313  0.000240651  5.588744115     0.000080595 -0.000006755  0.178931157
    -8.534694037  6.071455321  0.004073454    -0.058076220  0.083066984 -0.000061493
    -8.419904710 -5.886767530  0.003570292    -0.059898264 -0.084199439 -0.000056107

 POSITION                                       TOTAL-FORCE (eV/Angst)
 -----------------------------------------------------------------------------------
     -9.87189      0.15678      4.22990         0.002080     -0.000674     -0.001810
     -9.91187      2.96820      1.39984         0.001537     -0.000120      0.001495
     -7.03470     -2.88726      4.23056        -0.001026      0.002953      0.000374
    -15.58506      0.22756      1.38549        -0.002655     -0.000204      0.001516
     -1.37858      0.08354      4.21429         0.000956      0.001467     -0.000120
     -9.88266     -2.83195      1.36889        -0.000508      0.000227     -0.000238
     -7.08636      2.91776      4.19668        -0.001574     -0.001633      0.000072
     -7.08929      0.10408      1.36355         0.000911      0.000003     -0.000129
     -8.47405     -1.33998      2.78527        -0.000248     -0.000650     -0.001749
     -8.45730     -4.24217      2.81132        -0.002369      0.000406      0.001098
    -14.29778      1.76123      2.74647        -0.004848      0.000917     -0.000577
     -5.89513     -1.34052      2.82463         0.000263     -0.002728     -0.000599
     -2.49437     -1.56158      2.84513        -0.000439     -0.001084     -0.000382
    -11.31149      1.54271      2.78608         0.004406     -0.001555     -0.000049
    -11.41445      1.59203      0.02050         0.002427     -0.002166      0.000641
     -2.57526     -1.60051      5.53257        -0.001111     -0.000276     -0.000020
     -5.75493     -1.29255      5.54273         0.001947     -0.001700      0.000390
    -14.13706      1.70964      0.05449        -0.003036      0.000791     -0.000589
     -8.51291      4.49564      2.78682        -0.000065      0.000563     -0.000337
     -8.50684      4.47680      0.02066        -0.000214      0.001427      0.001015
     -5.66162      1.45011      2.81732         0.001292      0.000598      0.000098
    -14.41928     -1.41686      2.75745        -0.000543      0.000504      0.000116
    -11.05192     -1.26630      2.75939        -0.001085      0.002935     -0.001369
     -2.71139      1.63351      2.84638        -0.000251     -0.000016      0.000148
     -2.86543      1.59155      5.55033        -0.000815      0.000102      0.000230
    -11.19429     -1.22022      0.05521        -0.003547      0.002936      0.001430
    -14.33491     -1.45520      0.05363         0.001513      0.000586     -0.000070
     -5.56204      1.49421      5.57345         0.001127      0.000367      0.000515
     -7.31578     -2.83992      1.10622         0.002220      0.000163      0.000162
    -15.66271      0.30479      4.29506        -0.000054     -0.002289     -0.001879
     -9.62684      2.69505      4.19768        -0.001418      0.003586      0.000541
     -9.55914      0.37246      1.24781         0.003754     -0.001724     -0.000147
     -4.24728     -2.85455      4.14021        -0.000104      0.002798      0.000484
    -12.85028      0.05290      1.45807        -0.001706     -0.001576     -0.000245
    -12.84477      0.05690      4.15694         0.000032     -0.000480     -0.001397
     -4.21055     -2.79765      1.44018         0.002131     -0.001240     -0.000015
     -7.34798      2.65655      1.40298        -0.000288     -0.000731     -0.000797
     -7.40619      0.31462      4.35645         0.004702     -0.004737     -0.000917
     -9.60998     -2.78103      4.49029        -0.002351      0.000322      0.000103
     -1.30977      0.15586      1.28628        -0.000342      0.000403      0.000871
    -12.69647     -2.70567      4.15656        -0.000540      0.000294      0.000930
     -4.10722     -0.06315      1.44193         0.000184      0.000011     -0.000027
     -4.09774     -0.07421      4.13471         0.000081      0.000352      0.001820
    -12.67299     -2.76378      1.45538        -0.000425      0.000870     -0.000587
 -----------------------------------------------------------------------------------
    total drift:                               -0.003222     -0.011015      0.002478
```

Step 2:

```
point 1
DAV:  13    -0.417574961820E+03    0.52895E-06   -0.65054E-06 37905   0.266E-02
   1 F= -.41757496E+03 E0= -.41757496E+03  d E =0.000000E+00
  in kB     -18.51248   -32.90513    -8.80129    20.13742    -0.11455    -0.30425
  largest force 79.6 meV/Å
point 2
DAV:  11    -0.417585027107E+03   -0.99894E-06   -0.10535E-05 42030   0.464E-02
   1 F= -.41758503E+03 E0= -.41758503E+03  d E =0.000000E+00
  in kB     -19.48271   -34.93512    -7.95114    17.58468    -0.06479     0.04494
  largest force 11.2 meV/Å
point 3
DAV:  13    -0.417585746714E+03    0.12571E-06   -0.64648E-07 27720   0.821E-03
   1 F= -.41758575E+03 E0= -.41758575E+03  d E =0.000000E+00
  in kB     -18.18286   -33.15323    -6.56621    17.54356     0.03323     0.07136
  largest force 4.1 meV/Å
```

The last point's cell, positions and forces are:

```
  volume of cell :      568.90
      direct lattice vectors                 reciprocal lattice vectors
    -0.007716047 -0.000876179  5.398709831     0.000159343  0.000032156  0.185229673
    -8.380749273  6.487498327  0.006083265    -0.058894335  0.078061181 -0.000071505
    -8.225899771 -6.206136055  0.008153682    -0.061564399 -0.079530684 -0.000100898

 POSITION                                       TOTAL-FORCE (eV/Angst)
 -----------------------------------------------------------------------------------
     -9.85744      0.30428      4.07171         0.000025      0.000927      0.000542
     -9.63163      3.15054      1.35787        -0.000605      0.000048     -0.000789
     -6.96575     -2.93976      4.04122        -0.002574     -0.003024     -0.000703
    -15.22206      0.25671      1.36877        -0.000458      0.001919     -0.000520
     -1.30390     -0.03483      4.05088         0.002449      0.003172      0.000954
     -9.68104     -2.93558      1.38470         0.001702     -0.000880      0.001468
     -6.78441      3.11170      4.05340        -0.001271     -0.001399      0.001111
     -7.06438      0.26922      1.32855         0.000186      0.000088     -0.000428
     -8.42568     -1.18478      2.69453         0.000922     -0.002666      0.000205
     -8.26159     -4.56950      2.72631        -0.000321      0.001165     -0.001362
    -14.05924      1.96613      2.68549         0.002517     -0.000626      0.000318
     -5.88627     -1.22845      2.74279        -0.000086     -0.000816     -0.001223
     -2.39150     -1.77966      2.75197         0.000874      0.001004      0.000187
    -11.22250      1.93513      2.72934         0.000304     -0.001671     -0.001239
    -11.28173      1.97640      5.38979        -0.000281     -0.002579     -0.001528
     -2.44168     -1.80894      5.33955        -0.001372     -0.001206      0.000839
     -5.80930     -1.19526      5.33406         0.001203     -0.000610      0.001713
    -13.95493      1.94051      0.03567         0.002307     -0.000688      0.000008
     -8.23955      4.66793      2.70917        -0.000695      0.000962      0.000372
     -8.22231      4.67464      0.02521        -0.001954     -0.000214      0.000042
     -5.43998      1.44774      2.72544         0.000436      0.001030     -0.000475
    -13.93286     -1.41954      2.67987        -0.001816      0.000769     -0.000897
    -10.95212     -1.29387      2.67574         0.002265      0.000285     -0.000525
     -2.61108      1.60795      2.70819        -0.002210      0.002104      0.000248
     -2.70661      1.57905      5.40039        -0.002664      0.001029     -0.000605
    -11.03089     -1.26775      0.05357         0.001889      0.000991      0.001007
    -13.87273     -1.45416      0.04437        -0.002782      0.000030      0.000339
     -5.38559      1.47931      5.37635         0.000651      0.001657      0.001062
     -7.17299     -2.87431      1.17109        -0.000066     -0.001619      0.002035
    -15.30501      0.29963      4.13547         0.000022      0.000544      0.000652
     -9.30845      2.80787      4.06445        -0.000971     -0.000813      0.001430
     -9.57497      0.52817      1.24231         0.002157      0.000379     -0.001908
     -4.30635     -2.84971      4.01654        -0.000770     -0.000696      0.001237
    -12.56231      0.26924      1.38165         0.001800      0.001656     -0.001179
    -12.56921      0.23697      4.04347        -0.001704     -0.000101      0.001236
     -4.27103     -2.82821      1.36798         0.001468     -0.001159     -0.001426
     -7.01274      2.86674      1.36556        -0.001904      0.000697     -0.000595
     -7.38278      0.55480      4.17238         0.001516      0.000634      0.000535
     -9.49119     -2.90396      4.25333         0.000485     -0.000766     -0.002094
     -1.20656     -0.01907      1.26749         0.000426      0.000318     -0.001028
    -12.34353     -2.95468      4.04363         0.001287     -0.001179      0.001350
     -3.96555     -0.17473      1.36869        -0.001247      0.000260     -0.001172
     -3.94059     -0.16293      4.01641        -0.000234      0.000387      0.001135
    -12.35666     -2.99783      1.39031        -0.000906      0.000661     -0.000328
 -----------------------------------------------------------------------------------
    total drift:                                0.003697      0.001807      0.020807
```

Step 3:

```
point 1
DAV:  13    -0.416917591173E+03    0.37359E-06   -0.17095E-05 50460   0.332E-02
   1 F= -.41691759E+03 E0= -.41691759E+03  d E =0.000000E+00
  in kB     -25.15513   -47.74191    -6.43701    28.83789    -0.02842     0.38091
  largest force 72.7 meV/Å
point 2
DAV:  12    -0.416923099298E+03   -0.10914E-05   -0.25283E-06 27720   0.152E-02
   1 F= -.41692310E+03 E0= -.41692310E+03  d E =0.000000E+00
  in kB     -25.41019   -48.60744    -6.99749    27.52285     0.06307     0.07601
  largest force 12.5 meV/Å
point 3
DAV:   8    -0.416923229351E+03    0.11848E-05   -0.36703E-06 27900   0.275E-02
   1 F= -.41692323E+03 E0= -.41692323E+03  d E =0.000000E+00
  in kB     -25.05275   -48.34341    -6.82643    27.64655     0.03737     0.01961
  largest force 9.1 meV/Å
```

The last point's cell, positions and forces are:

```
  volume of cell :      573.97
      direct lattice vectors                 reciprocal lattice vectors
    -0.008820807 -0.002219316  5.271228863     0.000203166  0.000082202  0.189709459
    -8.402678925  6.886183991  0.006014898    -0.058278047  0.074106164 -0.000066321
    -8.069183068 -6.345699891  0.011391176    -0.063241851 -0.077169030 -0.000138318

 POSITION                                       TOTAL-FORCE (eV/Angst)
 -----------------------------------------------------------------------------------
     -9.86346      0.54929      3.95379         0.000695      0.000035     -0.000350
     -9.55178      3.40891      1.32353        -0.000130     -0.000076      0.000136
     -6.89874     -2.93503      3.93070         0.000941      0.000195      0.000098
    -15.06405      0.44277      1.36121         0.000274      0.001014      0.000069
     -1.27218     -0.06210      3.94649        -0.002050     -0.000577     -0.000199
     -9.57300     -2.89480      1.39376        -0.002031     -0.001421     -0.000737
     -6.69839      3.30024      3.95747        -0.000891     -0.001194     -0.000002
     -7.06839      0.44850      1.30058         0.001346      0.000065     -0.000333
     -8.42343     -1.03784      2.60054        -0.001232      0.001529      0.000864
     -8.12890     -4.67270      2.72179        -0.000354     -0.000423      0.000926
    -13.98810      2.26943      2.63510         0.000094      0.000141     -0.000293
     -5.89540     -1.13006      2.66701        -0.000724      0.000113      0.000926
    -10.71170      5.01324      2.68415         0.000896     -0.000087     -0.000342
    -11.23739      2.30613      2.66300        -0.000523      0.001859     -0.000931
    -11.27606      2.33725      5.26807        -0.000691      0.001168      0.000218
    -10.75809      4.99293      5.23003         0.000160     -0.000846      0.000051
     -5.84301     -1.09378      5.21480        -0.000045      0.000237      0.000296
    -13.90908      2.24194      0.03365         0.002095     -0.000269      0.000443
     -8.15683      4.91642      2.64366         0.000713     -0.001191      0.000032
     -8.15060      4.94510      0.03494         0.001302     -0.001505      0.000591
     -5.34867      1.52537      2.64718        -0.000176     -0.000519     -0.000610
    -13.69556     -1.29463      2.63310         0.000030      0.001455      0.000903
    -10.90948     -1.17913      2.63300        -0.000010     -0.000736      0.000723
     -2.60005      1.66739      2.63442         0.000099      0.000545     -0.001267
     -2.65263      1.63031      0.01337        -0.001657     -0.000945      0.000779
    -10.94055     -1.14364      0.03544        -0.001662     -0.001416     -0.001456
    -13.66058     -1.32417      0.03098         0.001347      0.001030     -0.001153
     -5.32230      1.55081      5.25594        -0.000062     -0.001073      0.000638
     -7.08552     -2.88912      1.19162         0.002255     -0.005795      0.000736
    -15.15483      0.47797      4.02587         0.001133      0.003670      0.001298
     -9.23018      3.03809      3.96753         0.000246      0.000966      0.000121
     -9.59722      0.76088      1.23168        -0.007034      0.000689     -0.005646
     -4.29829     -2.82895      3.93367        -0.000392      0.002344      0.000161
    -12.44364      0.51085      1.33588         0.001760      0.001417      0.001830
    -12.48082      0.50631      3.95977         0.008058      0.002168      0.003429
     -4.28485     -2.81261      1.32522         0.000303      0.002318      0.001777
     -6.91188      3.07199      1.33072         0.003061      0.002060     -0.000434
     -7.37374      0.75106      4.04018        -0.002360     -0.001814     -0.000441
     -9.40981     -2.87403      4.12286        -0.001772     -0.001774     -0.001761
     -1.15584     -0.05820      1.25245         0.001122      0.000991     -0.001180
    -12.14839     -2.97725      3.96694        -0.002057     -0.000592     -0.000802
     -3.89473     -0.18815      1.32645         0.000259     -0.001567     -0.000227
     -3.88289     -0.17263      3.92653        -0.000546     -0.001667      0.000624
     -4.11624      3.36297      1.33376        -0.001795     -0.000521      0.000496
 -----------------------------------------------------------------------------------
    total drift:                                0.006638      0.019718     -0.011810
```

Step 4:

```
point 1
DAV:  14    -0.415893104809E+03    0.14412E-05   -0.51801E-06 31560   0.244E-02
   1 F= -.41589310E+03 E0= -.41589310E+03  d E =0.000000E+00
  in kB     -31.00672   -65.01764    -4.78020    38.56550     0.22719     0.12551
  largest force 60.8 meV/Å
point 2
DAV:  13    -0.415897944988E+03   -0.17997E-05   -0.15666E-06 27720   0.172E-02
   1 F= -.41589794E+03 E0= -.41589794E+03  d E =0.000000E+00
  in kB     -31.96753   -64.36985    -7.03810    38.66046    -0.02382    -0.00451
  largest force 16.5 meV/Å
point 3
DAV:   8    -0.415898252631E+03   -0.43921E-06   -0.54765E-06 31260   0.335E-02
   1 F= -.41589825E+03 E0= -.41589825E+03  d E =0.000000E+00
  in kB     -32.22055   -64.29151    -6.88871    38.39232     0.02021     0.01315
  largest force 5.8 meV/Å
```

The last point's cell, positions and forces are:

```
  volume of cell :      582.19
      direct lattice vectors                 reciprocal lattice vectors
    -0.017057122  0.000236806  5.192989143     0.000508833 -0.000000777  0.192568991
    -8.578427005  7.258424810  0.022696380    -0.056548425  0.070939324 -0.000188976
    -7.953107509 -6.339667707  0.020989241    -0.064743515 -0.076516984 -0.000209170

 POSITION                                       TOTAL-FORCE (eV/Angst)
 -----------------------------------------------------------------------------------
     -9.94412      0.83169      3.88924        -0.000750     -0.000018      0.000651
     -9.65236      3.72756      1.31859        -0.000703     -0.000184     -0.000216
     -6.82984     -2.88888      3.90010        -0.000212      0.000436     -0.001711
    -15.06424      0.71575      1.36302        -0.001330      0.001422      0.001336
     -1.33189      0.01220      3.90047         0.001139     -0.000511     -0.001081
     -9.56786     -2.72759      1.39508         0.002921     -0.001920      0.002134
     -6.76624      3.50516      3.90827        -0.000477     -0.000533     -0.000149
     -7.11389      0.62452      1.28248         0.000003      0.000342      0.000592
     -8.48812     -0.84034      2.52610        -0.000488      0.000391     -0.000904
     -8.07266     -4.60299      2.77789        -0.001600      0.002569     -0.000518
    -14.09655      2.62340      2.61762        -0.001163      0.000131     -0.000486
     -5.94391     -1.01037      2.62943        -0.000334     -0.000775      0.000309
    -10.81353      5.37052      2.66375         0.000269      0.000507      0.000358
    -11.37074      2.67290      2.63574         0.000053      0.000073      0.000341
    -11.40772      2.71029      5.21016        -0.000161      0.000712      0.000275
    -10.87469      5.36736      5.18423         0.000486      0.000769     -0.000570
     -5.89910     -0.96697      5.15125        -0.000154     -0.000978     -0.000284
    -14.00824      2.59911      0.05399        -0.000621      0.000378      0.000431
     -8.21843      5.17301      2.61107         0.000905     -0.001515     -0.000635
     -8.23965      5.22084      0.05108         0.001770     -0.002836      0.000965
     -5.36058      1.63975      2.60914         0.000650     -0.000409     -0.000273
    -13.65194     -1.05957      2.62075         0.002445     -0.001970     -0.000544
    -10.95225     -0.94765      2.61481        -0.000376     -0.000423     -0.000930
     -2.66038      1.77977      2.60069        -0.000713      0.000712     -0.000190
     -2.69586      1.73152      0.02492         0.000569      0.001571      0.000734
    -10.94652     -0.91268      0.03995         0.000549     -0.000075      0.000463
    -13.63495     -1.08568      0.04459         0.001753     -0.000437      0.000638
     -5.35530      1.67406      5.18781        -0.001048     -0.000084     -0.000501
     -7.05554     -2.84366      1.21367         0.003134     -0.004571      0.001515
    -15.24499      0.80278      3.97780         0.000316      0.000231     -0.001020
     -9.31443      3.31414      3.92434        -0.002646      0.004832      0.000123
     -9.66413      1.05988      1.22659         0.000652      0.000298      0.001551
     -4.26797     -2.78143      3.88024         0.000257     -0.000971     -0.000225
    -12.47242      0.80297      1.32405        -0.000458     -0.001221      0.000598
    -12.55047      0.82863      3.92370         0.000846     -0.000385     -0.000671
     -4.27219     -2.75983      1.30727         0.000886      0.000388     -0.000209
     -6.97594      3.26515      1.31990        -0.001138     -0.001325      0.001613
     -7.43741      0.95250      3.96669         0.000659     -0.000563      0.000623
     -9.38182     -2.70860      4.06840        -0.000523     -0.000970     -0.001891
     -1.12490     -0.01961      1.24866        -0.002786      0.002335     -0.001378
    -12.10832     -2.81583      3.93078        -0.000863      0.003249     -0.001747
     -3.88848     -0.14180      1.31410        -0.001074     -0.000042     -0.000096
     -3.89819     -0.11452      3.87786        -0.000879      0.000191      0.000112
     -4.19635      3.53010      1.31730         0.000235      0.001183      0.000870
 -----------------------------------------------------------------------------------
    total drift:                               -0.020217      0.021605      0.000924
```

Step 5:

```
point 1
DAV:  14    -0.414384564450E+03    0.62580E-06   -0.67850E-06 35535   0.292E-02
   1 F= -.41438456E+03 E0= -.41438456E+03  d E =0.000000E+00
  in kB     -61.24378  -102.12571   -37.50059    40.78676     0.10370    -0.65147
  largest force 209.6 meV/Å
point 2
DAV:  16    -0.414604954108E+03    0.99422E-06   -0.10920E-06 27720   0.115E-02
   1 F= -.41460495E+03 E0= -.41460495E+03  d E =0.000000E+00
  in kB     -36.88243   -77.10586   -10.83609    44.72965     0.17100    -0.65102
  largest force 87.2 meV/Å
point 3
DAV:  16    -0.414657208771E+03    0.62828E-07   -0.20161E-06 27735   0.189E-02
   1 F= -.41465721E+03 E0= -.41465721E+03  d E =0.000000E+00
  in kB     -29.60118   -66.68489    -6.64721    39.84226    -0.02959    -0.29148
  largest force 184.8 meV/Å
point 4
DAV:  16    -0.414675493438E+03    0.23164E-06   -0.22077E-06 27735   0.183E-02
   1 F= -.41467549E+03 E0= -.41467549E+03  d E =0.000000E+00
  in kB     -27.20497   -59.86820    -3.80076    36.47609    -0.52574    -0.14187
  largest force 119.8 meV/Å
point 5
DAV:  13    -0.414685694692E+03   -0.21785E-05   -0.10247E-05 44835   0.362E-02
   1 F= -.41468569E+03 E0= -.41468569E+03  d E =0.000000E+00
  in kB     -30.83849   -59.50391    -5.08113    36.36153    -0.20849     0.61693
  largest force 151.5 meV/Å
point 6
DAV:  14    -0.414696442821E+03   -0.90757E-06   -0.22452E-06 27720   0.194E-02
   1 F= -.41469644E+03 E0= -.41469644E+03  d E =0.000000E+00
  in kB     -31.40152   -60.38120    -8.02706    35.85419    -0.08580     0.64839
  largest force 132.2 meV/Å
point 7
DAV:  12    -0.414706572273E+03    0.18871E-06   -0.17687E-05 51735   0.387E-02
   1 F= -.41470657E+03 E0= -.41470657E+03  d E =0.000000E+00
  in kB     -29.26493   -59.20179    -8.90826    34.13945     0.60367     0.00423
  largest force 97.1 meV/Å
point 8
DAV:  14    -0.414696159139E+03   -0.12726E-05   -0.20295E-06 28020   0.166E-02
   1 F= -.41469616E+03 E0= -.41469616E+03  d E =0.000000E+00
  in kB     -26.04819   -54.49487    -6.13843    32.68707    -0.95080     0.14731
  largest force 239.6 meV/Å
point 9
DAV:  15    -0.414706578031E+03    0.64147E-06   -0.23240E-06 28080   0.255E-02
   1 F= -.41470658E+03 E0= -.41470658E+03  d E =0.000000E+00
  in kB     -28.96634   -58.89553    -8.60678    34.13572     0.60801    -0.00207
  largest force 96.7 meV/Å
point 10
DAV:  14    -0.414734726892E+03   -0.41271E-06   -0.78380E-06 37365   0.286E-02
   1 F= -.41473473E+03 E0= -.41473473E+03  d E =0.000000E+00
  in kB     -26.82666   -54.39172    -7.60737    31.30685    -0.15337    -0.11746
  largest force 52.6 meV/Å
point 11
DAV:  14    -0.414745076627E+03   -0.12209E-05   -0.15094E-05 51705   0.410E-02
   1 F= -.41474508E+03 E0= -.41474508E+03  d E =0.000000E+00
  in kB     -24.26401   -46.46221    -5.71094    26.40803    -0.57001    -0.05738
  largest force 176.5 meV/Å
point 12
DAV:  12    -0.414755536835E+03    0.61164E-06   -0.11430E-05 41955   0.321E-02
   1 F= -.41475554E+03 E0= -.41475554E+03  d E =0.000000E+00
  in kB     -24.98143   -48.49348    -5.69875    28.73090    -0.30841     0.28154
  largest force 76.4 meV/Å
point 13
DAV:  13    -0.414761676802E+03   -0.13927E-05   -0.24651E-06 27720   0.209E-02
   1 F= -.41476168E+03 E0= -.41476168E+03  d E =0.000000E+00
  in kB     -24.28151   -47.17586    -6.30372    27.32085     0.05965     0.19723
  largest force 52.0 meV/Å
point 14
DAV:  14    -0.414764053369E+03   -0.69330E-06   -0.10586E-06 27720   0.162E-02
   1 F= -.41476405E+03 E0= -.41476405E+03  d E =0.000000E+00
  in kB     -24.33910   -45.67134    -6.56058    26.49763     0.11526    -0.04748
  largest force 39.5 meV/Å
point 15
DAV:   9    -0.414765325178E+03   -0.16789E-05   -0.28638E-06 30585   0.278E-02
   1 F= -.41476533E+03 E0= -.41476533E+03  d E =0.000000E+00
  in kB     -24.90572   -46.39262    -6.89716    26.82096     0.09087    -0.03764
  largest force 15.4 meV/Å
```

The last point's cell, positions and forces are:

```
  volume of cell :      594.12
      direct lattice vectors                 reciprocal lattice vectors
    -0.046439454  0.003148166  5.093870714     0.001497617 -0.000063181  0.196328058
    -9.194966555  7.493901608  0.072552072    -0.052108158  0.069510495 -0.000518016
    -8.107853226 -6.077560966  0.059891936    -0.064250889 -0.078830207 -0.000537039

 POSITION                                       TOTAL-FORCE (eV/Angst)
 -----------------------------------------------------------------------------------
    -10.38172      1.24394      3.86311        -0.000596     -0.001546      0.000694
    -10.28023      4.42071      1.35391         0.000577     -0.012763     -0.008644
     -6.92848     -2.85491      3.84466        -0.005254      0.002185     -0.001806
    -15.53102      0.96662      1.38492         0.000228      0.002398     -0.005038
     -1.67430      0.21272      3.88137        -0.003140      0.002131      0.003597
     -9.89008     -2.43890      1.45715         0.002612     -0.003985      0.001630
     -7.08714      3.63938      3.88683         0.007269     -0.010452     -0.001949
     -7.48164      0.80270      1.27086         0.005970     -0.006079      0.001025
     -9.11752     -0.39839      2.41669        -0.002513      0.001424     -0.000617
     -8.55666     -4.22328      2.77058         0.000468      0.000770     -0.000616
    -14.99446      2.94334      2.60344        -0.001486     -0.002367     -0.002322
     -6.38338     -0.84160      2.59683         0.005096     -0.002200     -0.000037
     -2.54722     -1.66310      2.58429        -0.004085      0.008546     -0.001522
    -11.80893      3.06743      2.63580        -0.001347     -0.001756      0.001638
    -11.92224      3.17321      0.10080        -0.002239      0.000735      0.001547
     -2.61980     -1.65092      5.10463         0.005238      0.002373      0.004014
     -6.31250     -0.81783      5.06755         0.001448      0.000709      0.000452
    -14.75693      2.87875      5.18113         0.002061     -0.003717      0.001913
     -8.40194      5.22505      2.59326        -0.000447      0.004167     -0.001011
     -8.34556      5.21280      0.10860        -0.004384      0.008299      0.003179
     -5.64347      1.72187      2.60236        -0.000303      0.000684      0.000995
    -14.01538     -0.72628      2.63095         0.001312     -0.001061      0.001700
    -11.52122     -0.49664      2.66810        -0.000530      0.000886      0.000757
     -2.96912      1.89478      2.62614        -0.002014      0.002010      0.000488
     -2.94556      1.85036      0.07546        -0.003109      0.007075     -0.008145
    -11.26221     -0.56159      0.14224         0.002661     -0.002505     -0.003479
    -13.91409     -0.74402      0.13093         0.000185      0.001052     -0.000879
     -5.66349      1.76997      5.10720         0.001885     -0.000710     -0.001041
     -7.33022     -2.76231      1.18878        -0.001424      0.000425      0.001252
    -16.40814      1.33437      3.98494         0.003370      0.000143      0.005128
     -9.84694      3.74611      3.92741         0.004753     -0.004804      0.003706
    -10.20061      1.55178      1.24797        -0.011445      0.005265     -0.003427
     -4.36329     -2.86184      3.78172         0.000968      0.006716      0.002713
    -13.00712      1.27650      1.35456        -0.000683      0.002233      0.001542
    -13.11998      1.30201      3.90153         0.000891     -0.001075      0.000576
     -4.54728     -2.64629      1.27391         0.000611     -0.000374     -0.000685
     -7.16364      3.34690      1.35281         0.002501     -0.000312      0.003588
     -7.82486      1.10754      3.90468         0.001055     -0.001570      0.000266
     -9.69415     -2.31099      4.06324         0.000702      0.001362      0.000955
     -0.92380     -0.21023      1.25450         0.003583     -0.013724     -0.001313
    -12.55303     -2.43880      3.94165         0.002626     -0.000671     -0.000280
     -4.22732     -0.01983      1.31600        -0.000616      0.000746      0.003751
     -4.23350     -0.04418      3.83981        -0.007147      0.006791     -0.004064
    -12.47949     -2.49728      1.39956        -0.005311      0.002545     -0.000229
 -----------------------------------------------------------------------------------
    total drift:                               -0.001667     -0.017970     -0.011508
```

The table follows the longest of each kind of bond that the unstrained crystal has, which are the contacts within 1.2 times an atom's nearest distance and under 1 Å longer than the sum of the covalent radii. Together, the steps are:

| strain (%) | stress (GPa) | energy (meV/atom) | volume (Å³/atom) | space group | longest Cu–Cu (Å) | longest Cu–Si (Å) | longest Cu–Zn (Å) | longest Si–Zn (Å) | longest Zn–Zn (Å) |
| --- | --- | --- | --- | --- | --- | --- | --- | --- | --- |
| 0.00 | 0.113 | 0.00 | 12.723 | C2 | 2.948 | 2.531 | 2.765 | 2.858 | 3.015 |
| 4.00 | 3.874 | 6.16 | 12.875 | P1 | 3.221 | 2.601 | 2.715 | 3.040 | 3.189 |
| 8.24 | 3.895 | 19.61 | 12.930 | P1 | 3.461 | 2.674 | 2.732 | 3.378 | 3.403 |
| 12.68 | 6.096 | 34.67 | 13.045 | P1 | 3.656 | 2.774 | 2.784 | 3.583 | 3.558 |
| 17.20 | 8.420 | 57.97 | 13.232 | P1 | 3.856 | 2.997 | 2.875 | 3.745 | 3.685 |
| 21.65 | 5.899 | 83.71 | 13.503 | P1 | 4.310 | 3.755 | 3.440 | 3.946 | 3.811 |

In the relaxed steps the other five stresses stay within 0.063 GPa of the unstrained cell's. The first step's rise in stress over its strain is 94.1 GPa, where the elastic tensor, calculated separately, gives 98.7 for a very small one. The work of a step is the mean of stress times volume at its two ends, times its logarithmic strain, summed over the components. Up to step 4 that comes to 56.8 meV per atom, against a rise in energy of 58.0.

The highest stress is 8.42 GPa, at step 4, so the peak lies at a strain between 12.7 and 21.7%. The curve doesn't bend steadily downwards before it, so the steps set no upper limit, and the strength is at least that. At step 5 the bond that has stretched most in proportion, which need not be the longest, is Cu–Si, from 2.49 Å at rest to 3.73. By the last relaxed step a new bond has formed, Cu–Cu, from 3.41 Å at rest to 2.50, so the structure is rearranging and not only stretching. A contact that was no bond at rest counts as a new one once it comes from beyond 1.25 to within 1.15 times its atom's nearest distance at rest, or from beyond 1.5 to within 1.2, if it is then under 1 Å longer than the sum of the covalent radii.

### The shear on (−1 1 0) along [0 0 1]

In Cartesian axes the plane's normal is (-0.56, 0.83, 0.00), and the side that it faces slides along (0.00, 0.00, 1.00). Each step adds a strain of 5.3% to the last cell. At step 2 the stress fell when the relaxation started from the guess, so that run is set aside, and from that step on the listings are of runs without one.

Step 1:

```
point 1
DAV:  13    -0.418017715499E+03    0.17326E-05   -0.25950E-06 30495   0.257E-02
   1 F= -.41801772E+03 E0= -.41801772E+03  d E =0.000000E+00
  in kB      -6.53873    -6.97031    -5.37193     1.06985   -36.57137    25.21888
  largest force 45.3 meV/Å
point 2
DAV:  14    -0.418021147272E+03   -0.12924E-05   -0.91555E-07 27765   0.116E-02
   1 F= -.41802115E+03 E0= -.41802115E+03  d E =0.000000E+00
  in kB      -7.15914    -7.30363    -7.95183    -0.18633   -37.37571    25.24439
  largest force 15.2 meV/Å
point 3
DAV:  10    -0.418021858416E+03    0.14635E-05   -0.32461E-06 28485   0.275E-02
   1 F= -.41802186E+03 E0= -.41802186E+03  d E =0.000000E+00
  in kB      -6.85631    -7.41636    -7.20581    -0.06145   -37.32344    24.91574
  largest force 4.0 meV/Å
```

The last point's cell, positions and forces are:

```
  volume of cell :      561.17
      direct lattice vectors                 reciprocal lattice vectors
    -0.003102492  0.000675265  5.712355336     0.005150709 -0.007674322  0.175062842
    -8.549622500  5.771043105  0.504535746    -0.058385310  0.086786532 -0.000041969
    -8.525725122 -5.735649432 -0.000592320    -0.058744988 -0.087027000 -0.000021618

 POSITION                                       TOTAL-FORCE (eV/Angst)
 -----------------------------------------------------------------------------------
     -9.91038      0.01214      4.64187         0.001602     -0.000635      0.001143
     -9.94517      2.78428      1.87539         0.000584     -0.001623     -0.000203
     -7.08477     -2.84483      4.39481        -0.000973     -0.001209     -0.000106
    -15.71386      0.12579      1.83616        -0.000887      0.000061      0.000022
     -1.37424      0.08292      4.38018        -0.000342      0.000442     -0.000523
     -9.98608     -2.81179      1.55962         0.001301     -0.000867     -0.000146
     -7.13452      2.78925      4.61662        -0.000863     -0.001085      0.002408
     -7.15836      0.01717      1.55559         0.000054      0.001004     -0.002612
     -8.51433     -1.41042      3.03898        -0.001062     -0.001929      0.000307
     -8.55333     -4.13840      2.95054         0.000222      0.000154     -0.001543
    -14.41276      1.61104      3.24208        -0.000144      0.000202     -0.003626
     -5.92214     -1.35893      2.97692        -0.000339     -0.000123     -0.000602
     -2.51299     -1.51226      2.94701        -0.001139     -0.000598      0.000361
    -11.31324      1.35947      3.24146         0.000675      0.000656      0.000113
    -11.46652      1.42903      0.42677         0.000296      0.001921     -0.000952
     -2.62606     -1.55499      5.65774        -0.001555     -0.001920     -0.001784
     -5.75943     -1.32662      5.79221        -0.000986     -0.001030      0.000559
    -14.21324      1.56739      0.56283         0.000118      0.001673      0.001931
     -8.53441      4.29486      3.27533        -0.000988      0.001832      0.000356
     -8.56047      4.29695      0.44986         0.000870      0.000327     -0.000424
     -5.76460      1.34989      3.10774         0.000154     -0.000694     -0.001601
    -14.54775     -1.48615      3.12825         0.002023      0.002008      0.000289
    -11.11830     -1.35506      3.11613         0.000662     -0.001118      0.001419
     -2.68721      1.58363      3.10430        -0.001115      0.000009      0.001855
     -2.89691      1.53022      5.80290        -0.001150      0.001705     -0.000246
    -11.32746     -1.30406      0.30524        -0.000763     -0.001995     -0.001022
    -14.43641     -1.52341      0.42403         0.001372      0.000217      0.000421
     -5.62383      1.40038      5.90772        -0.000139      0.000189     -0.000509
     -7.45649     -2.80078      1.15356        -0.000113     -0.000358      0.000251
    -15.71040      0.16636      4.83960         0.003445      0.001645     -0.000086
     -9.65684      2.51385      4.70931         0.002040     -0.000173     -0.000491
     -9.63385      0.22038      1.55258        -0.001445      0.001871      0.000470
     -4.27506     -2.81499      4.20393        -0.001567      0.000346      0.000975
    -12.91646     -0.06079      1.88637         0.001198      0.001275     -0.000048
    -12.95137     -0.00987      4.60697        -0.000409     -0.000070      0.000095
     -4.21043     -2.74069      1.49837         0.000972      0.000319      0.001120
     -7.41652      2.50744      1.72301        -0.000181     -0.000362      0.000917
     -7.46315      0.21342      4.67361        -0.001101     -0.000878      0.000916
     -9.63729     -2.78502      4.81095         0.003594     -0.001671      0.000057
     -1.34551      0.15492      1.38598        -0.003196     -0.000134     -0.001545
    -12.84852     -2.70782      4.47069        -0.001693     -0.000898     -0.000767
     -4.14160     -0.05108      1.62034         0.000141     -0.000614      0.000118
     -4.14781     -0.07935      4.33327         0.000832      0.000434      0.001713
    -12.79710     -2.80484      1.75278        -0.000007      0.001690      0.001023
 -----------------------------------------------------------------------------------
    total drift:                                0.008146      0.008664      0.004116
```

Step 2:

```
point 1
DAV:  14    -0.416751869652E+03    0.11869E-05   -0.23454E-06 28635   0.240E-02
   1 F= -.41675187E+03 E0= -.41675187E+03  d E =0.000000E+00
  in kB       3.20629     9.54511    -4.07923   -11.99557   -73.87035    52.70298
  largest force 282.6 meV/Å
point 2
DAV:  15    -0.416852071512E+03   -0.15462E-05   -0.11217E-06 27750   0.175E-02
   1 F= -.41685207E+03 E0= -.41685207E+03  d E =0.000000E+00
  in kB      -5.69963    -3.00109    -7.72664    -1.78563   -67.80585    45.16455
  largest force 53.3 meV/Å
point 3
DAV:  15    -0.416867972767E+03   -0.15456E-05   -0.25839E-06 27885   0.227E-02
   1 F= -.41686797E+03 E0= -.41686797E+03  d E =0.000000E+00
  in kB      -6.63321    -6.74260    -3.21672    -0.44339   -63.77256    42.38991
  largest force 82.5 meV/Å
point 4
DAV:  15    -0.416871745876E+03    0.18822E-06   -0.85035E-07 27720   0.808E-03
   1 F= -.41687175E+03 E0= -.41687175E+03  d E =0.000000E+00
  in kB      -6.81452    -7.67192    -7.71438     0.81708   -63.91735    42.28330
  largest force 22.8 meV/Å
point 5
DAV:  10    -0.416873829122E+03    0.13129E-05   -0.60279E-06 34275   0.280E-02
   1 F= -.41687383E+03 E0= -.41687383E+03  d E =0.000000E+00
  in kB      -7.77757    -7.61822    -7.57360     0.43116   -63.60927    42.53402
  largest force 17.6 meV/Å
point 6
DAV:  11    -0.416874523195E+03    0.13872E-05   -0.22536E-06 27870   0.279E-02
   1 F= -.41687452E+03 E0= -.41687452E+03  d E =0.000000E+00
  in kB      -6.38175    -6.59480    -5.92046    -0.21901   -63.74258    42.39122
  largest force 18.3 meV/Å
point 7
DAV:  11    -0.416875037312E+03   -0.13137E-05   -0.12548E-06 27720   0.210E-02
   1 F= -.41687504E+03 E0= -.41687504E+03  d E =0.000000E+00
  in kB      -6.49430    -6.90201    -6.40158    -0.03059   -63.59582    42.17791
  largest force 8.0 meV/Å
point 8
DAV:  12    -0.416875360848E+03   -0.18423E-05   -0.16643E-06 27720   0.187E-02
   1 F= -.41687536E+03 E0= -.41687536E+03  d E =0.000000E+00
  in kB      -6.75152    -7.15480    -6.89995     0.22713   -63.33051    42.07553
  largest force 11.9 meV/Å
point 9
DAV:  12    -0.416875891691E+03   -0.11691E-05   -0.14421E-06 27720   0.160E-02
   1 F= -.41687589E+03 E0= -.41687589E+03  d E =0.000000E+00
  in kB      -6.84157    -7.26791    -6.98860     0.09444   -63.08311    41.87735
  largest force 10.1 meV/Å
```

The last point's cell, positions and forces are:

```
  volume of cell :      565.81
      direct lattice vectors                 reciprocal lattice vectors
     0.003068613  0.004799801  5.675368905     0.010122388 -0.015188651  0.176207372
    -8.533111141  5.940216872  1.002224479    -0.058232892  0.084699348 -0.000040146
    -8.444202590 -5.805604888 -0.015344467    -0.059574743 -0.085596663  0.000104603

 POSITION                                       TOTAL-FORCE (eV/Angst)
 -----------------------------------------------------------------------------------
     -9.83484      0.05888      4.86548        -0.001305     -0.000498     -0.001062
     -9.89826      2.83689      2.24867         0.000608      0.003814     -0.001477
     -7.01260     -2.82803      4.46038        -0.001793      0.000208     -0.000739
    -15.64471      0.24331      2.30796         0.000382      0.002577      0.004479
     -1.34425      0.03250      4.31635        -0.000566     -0.001913      0.001284
     -9.94960     -2.82890      1.68513         0.000941      0.000211      0.001200
     -7.07652      2.88516      4.92543        -0.000412      0.000501      0.000965
     -7.11470      0.08826      1.74051        -0.001102      0.000907      0.001414
     -8.43678     -1.41126      3.14871         0.000011     -0.001132     -0.000429
     -8.53850     -4.03804      3.10825         0.003272      0.002489      0.001343
    -14.35340      1.75556      3.74037        -0.001488     -0.000097      0.000890
     -5.86911     -1.36101      3.03214         0.000434     -0.001137     -0.000454
     -2.45230     -1.61391      2.89958        -0.002521     -0.000060      0.000031
    -11.28411      1.48132      3.64335         0.000980      0.002352      0.001115
    -11.43749      1.51731      0.79719        -0.000739     -0.000354      0.000137
     -2.57229     -1.53152      5.67374         0.000513      0.002336      0.000980
     -5.74645     -1.27249      5.87967         0.001011     -0.001151      0.000739
    -14.17126      1.63403      1.00762        -0.000820      0.000689     -0.001344
     -8.48224      4.29257      3.57845        -0.000975     -0.006152      0.002449
     -8.55240      4.48009      0.96719        -0.002183      0.004483     -0.005085
     -5.67171      1.42174      3.31656         0.000284      0.002728     -0.002636
    -14.44718     -1.44847      3.43911        -0.000859     -0.001674     -0.001422
    -11.02406     -1.32314      3.30777         0.000013     -0.002069      0.000504
     -2.70967      1.66841      3.28144         0.001035     -0.000184      0.001569
     -2.87711      1.51286      5.89210        -0.000731     -0.002073      0.002966
    -11.24806     -1.18439      0.61303        -0.000906      0.000166     -0.000893
    -14.36360     -1.42294      0.76311         0.001035     -0.000105      0.000182
     -5.55305      1.42697      6.05933         0.000506      0.001881      0.000819
     -7.40441     -2.85371      1.22864         0.003184     -0.002835      0.000141
    -15.67776      0.22535      5.19191        -0.001976     -0.005583     -0.003044
     -9.56852      2.59247      5.11942        -0.001847      0.000208     -0.000216
     -9.58316      0.33142      1.86304         0.001271     -0.000260      0.001863
     -4.24130     -2.81019      4.20292         0.000318      0.001872      0.000822
    -12.84345      0.01856      2.25794         0.000316      0.000303      0.000375
    -12.90777      0.06423      4.94525        -0.001341      0.003473     -0.000797
     -4.19116     -2.79036      1.45299         0.000953     -0.000737     -0.002388
     -7.34118      2.57134      1.95884         0.003154     -0.004122     -0.001027
     -7.41329      0.29035      4.80611         0.001406     -0.000664     -0.001244
     -9.61287     -2.69067      4.95605         0.003763      0.000712     -0.002260
     -1.30041      0.20131      1.51819        -0.008762     -0.000917     -0.005016
    -12.72687     -2.64242      4.72224         0.000841     -0.000543      0.003292
     -4.08694     -0.05759      1.74270         0.001169      0.000747     -0.001809
     -4.09995     -0.10906      4.40210         0.001897     -0.000777      0.001888
    -12.70580     -2.78445      1.93398         0.001028      0.002382      0.001895
 -----------------------------------------------------------------------------------
    total drift:                                0.003085     -0.006366     -0.001492
```

Step 3:

```
point 1
DAV:  13    -0.415089104740E+03    0.17462E-05   -0.64893E-06 37140   0.219E-02
   1 F= -.41508910E+03 E0= -.41508910E+03  d E =0.000000E+00
  in kB       8.49076    16.32527    -1.08400   -17.93247   -92.32789    64.23830
  largest force 319.3 meV/Å
point 2
DAV:  16    -0.415258170854E+03   -0.13793E-05   -0.14589E-06 27720   0.160E-02
   1 F= -.41525817E+03 E0= -.41525817E+03  d E =0.000000E+00
  in kB      -4.81299    -0.87136    -6.94043    -4.43407   -80.97737    54.68735
  largest force 83.2 meV/Å
point 3
DAV:  14    -0.415295792185E+03   -0.12860E-05   -0.46346E-06 30720   0.341E-02
   1 F= -.41529579E+03 E0= -.41529579E+03  d E =0.000000E+00
  in kB      -6.52978    -5.59893    -2.24897    -1.21864   -73.82137    49.41962
  largest force 188.0 meV/Å
point 4
DAV:  17    -0.415294716516E+03   -0.41596E-06   -0.10815E-06 27720   0.168E-02
   1 F= -.41529472E+03 E0= -.41529472E+03  d E =0.000000E+00
  in kB      -7.61716   -10.64574    -5.60102     3.05359   -71.12626    45.94209
  largest force 189.9 meV/Å
point 5
DAV:  14    -0.415322511806E+03   -0.18459E-05   -0.21351E-06 27765   0.276E-02
   1 F= -.41532251E+03 E0= -.41532251E+03  d E =0.000000E+00
  in kB      -8.80798    -8.90520    -7.89747     1.84647   -71.53946    47.96735
  largest force 90.2 meV/Å
point 6
DAV:  15    -0.415347239889E+03   -0.81126E-06   -0.34481E-06 27990   0.274E-02
   1 F= -.41534724E+03 E0= -.41534724E+03  d E =0.000000E+00
  in kB      -9.23291    -6.99136    -3.44587    -0.20117   -68.12587    47.41609
  largest force 248.2 meV/Å
point 7
DAV:  17    -0.415408494204E+03    0.27634E-07   -0.13174E-06 27720   0.197E-02
   1 F= -.41540849E+03 E0= -.41540849E+03  d E =0.000000E+00
  in kB     -10.56424    -6.62462    -0.50856    -0.81623   -64.01675    45.64595
  largest force 385.5 meV/Å
point 8
DAV:  14    -0.415521820598E+03    0.17455E-07   -0.11127E-05 41325   0.460E-02
   1 F= -.41552182E+03 E0= -.41552182E+03  d E =0.000000E+00
  in kB     -10.33659    -6.08945     0.68789    -1.43924   -61.31029    42.67747
  largest force 272.0 meV/Å
point 9
DAV:  15    -0.415621484752E+03    0.46068E-06   -0.16834E-06 27855   0.194E-02
   1 F= -.41562148E+03 E0= -.41562148E+03  d E =0.000000E+00
  in kB      -8.46270    -5.58539    -1.55227    -0.00407   -58.88686    38.20873
  largest force 293.8 meV/Å
point 10
DAV:  14    -0.415757311261E+03   -0.15930E-05   -0.67839E-06 34335   0.429E-02
   1 F= -.41575731E+03 E0= -.41575731E+03  d E =0.000000E+00
  in kB     -11.61661    -5.12340    -2.48810     1.06590   -52.10076    34.49587
  largest force 291.9 meV/Å
point 11
DAV:  17    -0.415813177145E+03   -0.36936E-06   -0.12022E-06 27765   0.233E-02
   1 F= -.41581318E+03 E0= -.41581318E+03  d E =0.000000E+00
  in kB     -14.32793   -10.27535    -5.30000     2.54243   -47.96047    31.11359
  largest force 455.4 meV/Å
point 12
DAV:  14    -0.415965844056E+03   -0.17082E-05   -0.61334E-06 35550   0.319E-02
   1 F= -.41596584E+03 E0= -.41596584E+03  d E =0.000000E+00
  in kB      -9.01763    -5.97616    -9.36811    -0.46690   -43.62349    27.42259
  largest force 342.7 meV/Å
point 13
DAV:  13    -0.415969707903E+03   -0.14218E-05   -0.10833E-05 43110   0.342E-02
   1 F= -.41596971E+03 E0= -.41596971E+03  d E =0.000000E+00
  in kB      -5.06204    -4.56924    -4.33718    -0.63879   -46.35578    28.53725
  largest force 308.0 meV/Å
point 14
DAV:  14    -0.415969720868E+03    0.19490E-05   -0.30875E-06 28800   0.298E-02
   1 F= -.41596972E+03 E0= -.41596972E+03  d E =0.000000E+00
  in kB      -4.95210    -4.46794    -4.25834    -0.63544   -46.35745    28.53225
  largest force 306.9 meV/Å
point 15
DAV:  14    -0.416111614457E+03    0.58215E-07   -0.20599E-06 27855   0.153E-02
   1 F= -.41611161E+03 E0= -.41611161E+03  d E =0.000000E+00
  in kB      -8.08192    -5.82805    -5.48716    -0.45050   -44.33367    28.66439
  largest force 146.7 meV/Å
point 16
DAV:  12    -0.416145653309E+03   -0.48160E-06   -0.68058E-06 35190   0.291E-02
   1 F= -.41614565E+03 E0= -.41614565E+03  d E =0.000000E+00
  in kB      -7.54710    -6.27639    -5.59274    -0.28973   -42.97985    28.08478
  largest force 64.3 meV/Å
point 17
DAV:  13    -0.416153837733E+03   -0.21052E-05   -0.63169E-06 35010   0.289E-02
   1 F= -.41615384E+03 E0= -.41615384E+03  d E =0.000000E+00
  in kB      -6.38562    -7.03497    -6.66376    -0.09264   -42.22158    28.02222
  largest force 88.0 meV/Å
point 18
DAV:   9    -0.416157182667E+03   -0.14590E-05   -0.15448E-05 54645   0.568E-02
   1 F= -.41615718E+03 E0= -.41615718E+03  d E =0.000000E+00
  in kB      -6.55764    -6.79827    -6.55708     0.13957   -42.16289    28.09773
  largest force 24.6 meV/Å
point 19
DAV:   8    -0.416157538197E+03   -0.14197E-05   -0.55948E-06 33030   0.293E-02
   1 F= -.41615754E+03 E0= -.41615754E+03  d E =0.000000E+00
  in kB      -6.65010    -6.91754    -6.83592     0.07235   -42.21998    28.07030
  largest force 7.6 meV/Å
```

The last point's cell, positions and forces are:

```
  volume of cell :      574.83
      direct lattice vectors                 reciprocal lattice vectors
     0.068890658  0.050071621  6.051750901     0.014335892 -0.023517446  0.165272822
    -7.899597631  6.180272959  1.564637261    -0.062558822  0.081833866  0.000035058
    -7.775013766 -5.943623541 -0.171335397    -0.064928872 -0.083353517  0.001428783

 POSITION                                       TOTAL-FORCE (eV/Angst)
 -----------------------------------------------------------------------------------
     -9.11421      0.11265      5.32775         0.003994     -0.000033      0.000881
     -9.25783      3.01049      2.58289        -0.000198      0.000601     -0.001196
     -6.33692     -2.63117      4.83459        -0.000837     -0.000011      0.000260
    -14.31332      0.37956      2.87122         0.001043     -0.000850     -0.001785
     -1.31562     -0.08745      4.49179         0.000253     -0.000521     -0.000971
     -9.18639     -3.05810      1.75049        -0.000880      0.000261     -0.000224
     -6.45866      3.28946      5.67731         0.002698      0.001136     -0.000961
     -6.42544      0.26690      2.28115        -0.000944      0.001074     -0.004388
     -7.73029     -1.60286      3.09103        -0.001769     -0.000453     -0.001845
     -7.79044     -4.06851      3.46958         0.000684     -0.000757     -0.001354
    -13.12925      1.95111      4.60857         0.000559      0.000110      0.000236
     -5.20425     -1.70772      2.90123        -0.002011      0.000664     -0.000792
     -2.44299     -1.65537      2.82348        -0.000766     -0.000919      0.002150
    -10.37863      1.93904      4.45558         0.001914      0.000488      0.001965
    -10.37833      1.49215      6.97508         0.000691     -0.000441      0.000308
     -2.56832     -1.19038      0.31404         0.000358     -0.000085     -0.001322
     -5.28530     -1.16328      0.48892         0.000037      0.000797     -0.002969
    -13.11260      1.52044      7.08768         0.002672      0.001436      0.001497
     -7.79910      4.28086      4.00441         0.000164      0.000083      0.002413
     -7.94359      4.93384      1.62893        -0.000276     -0.000787     -0.001156
     -5.23876      1.84292      3.96209        -0.002470      0.000992      0.001821
    -13.07378     -1.55266      3.66018         0.001110      0.001177      0.000390
    -10.27770     -1.48430      3.57624        -0.001550     -0.001103     -0.000977
     -2.53077      1.88675      3.85524        -0.002847     -0.001274     -0.000881
     -2.57219      1.38730      6.25975         0.002816     -0.000887     -0.001401
    -10.27042     -1.05872      1.07407         0.002672      0.001174      0.001408
    -13.13021     -1.12315      1.15342        -0.000594      0.000657      0.000316
     -5.27011      1.40689      6.45973        -0.005947     -0.004112     -0.002391
     -6.67991     -3.19593      1.20735        -0.000188      0.001075      0.001712
    -14.42814     -0.00440      5.47228        -0.002292      0.000867      0.000719
     -8.92648      3.25665      6.04097         0.001278     -0.003458     -0.000545
     -8.93733      0.53966      2.70091         0.000583     -0.001254      0.000532
     -3.76206     -2.73033      4.65592         0.001123      0.000791     -0.000407
    -11.71827      0.38644      2.77340        -0.003003     -0.001363     -0.001123
    -11.73905      0.00668      5.36160        -0.000620     -0.000117      0.000100
    -11.83386      3.02750      2.74293        -0.001143      0.000380     -0.001187
     -6.72755      2.74685      2.16678         0.000745     -0.000352     -0.000771
     -6.72935      0.05170      4.93625        -0.001758      0.000647      0.005156
     -8.85865     -2.55947      5.36950        -0.000041      0.001420      0.001576
     -1.14959      0.31711      1.88681         0.000623      0.000125      0.001354
    -11.61902     -2.57037      5.41982         0.001092      0.001488     -0.002036
     -3.83063      0.30254      2.11554         0.001564      0.002288      0.000842
     -3.95793     -0.13588      4.62569         0.001068     -0.000115      0.003249
     -3.96218      2.94342      2.11225         0.000392     -0.000840      0.001796
 -----------------------------------------------------------------------------------
    total drift:                                0.001170      0.006929      0.003880
```

The table follows the longest of each kind of bond that the unstrained crystal has, which are the contacts within 1.2 times an atom's nearest distance and under 1 Å longer than the sum of the covalent radii. Together, the steps are:

| strain (%) | stress (GPa) | energy (meV/atom) | volume (Å³/atom) | space group | longest Cu–Cu (Å) | longest Cu–Si (Å) | longest Cu–Zn (Å) | longest Si–Zn (Å) | longest Zn–Zn (Å) |
| --- | --- | --- | --- | --- | --- | --- | --- | --- | --- |
| 0.00 | 0.003 | 0.00 | 12.723 | C2 | 2.948 | 2.531 | 2.765 | 2.858 | 3.015 |
| 5.31 | 4.488 | 9.70 | 12.754 | P1 | 3.079 | 2.637 | 2.785 | 2.912 | 3.000 |
| 10.61 | 7.572 | 35.75 | 12.859 | P1 | 3.462 | 2.835 | 2.874 | 3.156 | 3.091 |
| 17.15 | 5.070 | 52.07 | 13.064 | P1 | 3.963 | 3.140 | 3.092 | 3.677 | 3.582 |

In the relaxed steps the other five stresses stay within 0.028 GPa of the unstrained cell's. The first step's rise in stress over its strain is 84.5 GPa, where the elastic tensor, calculated separately, gives 87.7 for a very small one. The work of a step is the mean of stress times volume at its two ends, times its logarithmic strain, summed over the components. Up to step 2 that comes to 35.1 meV per atom, against a rise in energy of 35.7.

The highest stress is 7.57 GPa, at step 2, so the peak lies at a strain between 5.3 and 17.2%. If the curve bends downwards, no step rises by more than the one before it, so the peak is at most 2 × 7.572 − 4.488 = 10.66 GPa. The strength is then 7.57 to 10.66 GPa. At step 3 the bond that has stretched most in proportion, which need not be the longest, is Cu–Cu, from 2.70 Å at rest to 3.71. By the last relaxed step a new bond has formed, Cu–Cu, from 3.08 Å at rest to 2.53, so the structure is rearranging and not only stretching. A contact that was no bond at rest counts as a new one once it comes from beyond 1.25 to within 1.15 times its atom's nearest distance at rest, or from beyond 1.5 to within 1.2, if it is then under 1 Å longer than the sum of the covalent radii.

### All the loads

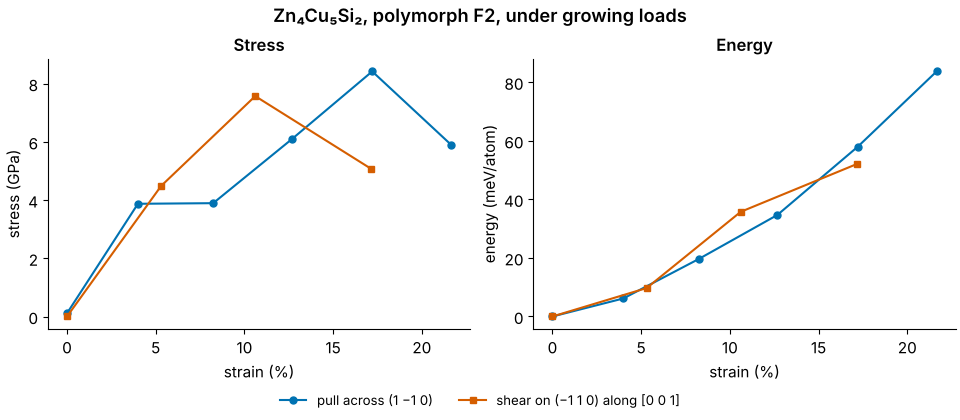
The stress (left) and the energy (right) of polymorph F2 along each load, with the other strains and the atoms relaxed at every step. A curve's peak, which lies near its highest point, is its ideal strength.

These strengths are for a perfect crystal at 0 K, with its symmetry kept, and along these loads alone. The weakest direction may be another, and vibrations and flaws would lower them all. Their ranges come from the steps' size alone, and leave out the k-mesh and the functional's error.

## Vibrations at the zone centre, in DFT: polymorph F2 of Zn4Cu5Si2

The state of this polymorph that was run is F2-1.

### The relaxed cell

Frequencies are curvatures of the energy at its minimum, and a low one moves a lot with a small error in the structure. So the cell and the atoms were relaxed again with the settings that give the forces: r²SCAN+rVV10 in our DFT code, with projector-augmented waves up to 500 eV and a mesh of 6×4×4 k-points through Γ. All the runs here are without spin polarisation or spin–orbit coupling, so what follows holds for the unpolarised crystal only. Our DFT code's steps follow, between which the energy can also shift slightly as the basis follows the cell. The aim was forces under 0.004 eV/Å and stresses under 0.01 GPa.

| Step | Energy above the lowest (meV/atom) | Largest force component (eV/Å) | Pressure (GPa) |
| --- | --- | --- | --- |
| 1 | 0.409 | 0.0436 | 0.216 |
| 2 | 0.145 | 0.0197 | 0.050 |
| 3 | 0.019 | 0.0255 | 0.008 |
| 4 | 0.000 | 0.0028 | 0.001 |
| 5 | 0.000 | 0.0005 | 0.000 |

The volume went from 12.704 to 12.727 Å³ per atom. The total energy at rest is -4338.8179 eV per atom, which compares only with runs of the same build and settings. The space group is C2 and the point group 2. The primitive cell that it returned, averaged over that symmetry, has these vectors, as rows in Å. They fix the Cartesian axes x, y and z of every tensor below:

```
-0.0035   0.0000   5.7433
 8.5111  -5.7280  -0.0008
 8.5111   5.7280  -0.0008
```

The conventional cell, to whose axes a, b and c the modes' labels refer, is:

```
17.0223   0.0000  -0.0015
 0.0000  11.4559   0.0000
-0.0035   0.0000   5.7433
```

| Atom | Fractional coordinates in the primitive cell |
| --- | --- |
| Si1 | 0.76047 0.41883 0.41939 |
| Si2 | 0.24974 0.17610 0.65870 |
| Si3 | 0.75767 0.83231 0.33680 |
| Si4 | 0.23996 0.07386 0.08812 |
| Si5 | 0.76004 0.91188 0.92614 |
| Si6 | 0.24233 0.66320 0.16769 |
| Si7 | 0.75026 0.34130 0.82390 |
| Si8 | 0.23953 0.58061 0.58117 |
| Cu1 | 0.50000 0.62324 0.37676 |
| Cu2 | 0.50000 0.86507 0.13493 |
| Cu3 | 0.48315 0.02053 0.29302 |
| Cu4 | 0.50167 0.77173 0.53285 |
| Cu5 | 0.51343 0.98232 0.72090 |
| Cu6 | 0.49677 0.22158 0.45503 |
| Cu7 | 0.00259 0.20775 0.45116 |
| Cu8 | 0.98720 0.97973 0.70937 |
| Cu9 | 0.99637 0.78110 0.54640 |
| Cu10 | 0.01275 0.03618 0.30229 |
| Cu11 | 0.50000 0.12400 0.87600 |
| Cu12 | 0.00000 0.12925 0.87075 |
| Cu13 | 0.50323 0.54497 0.77842 |
| Cu14 | 0.48657 0.27910 0.01768 |
| Cu15 | 0.49833 0.46715 0.22827 |
| Cu16 | 0.51685 0.70698 0.97947 |
| Cu17 | 0.98725 0.69771 0.96382 |
| Cu18 | 0.00363 0.45360 0.21890 |
| Cu19 | 0.01280 0.29063 0.02027 |
| Cu20 | 0.99741 0.54884 0.79225 |
| Zn1 | 0.18891 0.80960 0.31922 |
| Zn2 | 0.77032 0.06732 0.09304 |
| Zn3 | 0.75044 0.21524 0.65273 |
| Zn4 | 0.21701 0.42035 0.45111 |
| Zn5 | 0.73496 0.99592 0.50329 |
| Zn6 | 0.26357 0.25092 0.23757 |
| Zn7 | 0.73859 0.24678 0.23870 |
| Zn8 | 0.26332 0.99202 0.51380 |
| Zn9 | 0.24956 0.34727 0.78476 |
| Zn10 | 0.78299 0.54889 0.57965 |
| Zn11 | 0.81109 0.68078 0.19040 |
| Zn12 | 0.22968 0.90696 0.93268 |
| Zn13 | 0.73668 0.48620 0.00798 |
| Zn14 | 0.26141 0.76130 0.75322 |
| Zn15 | 0.73643 0.76243 0.74908 |
| Zn16 | 0.26504 0.49671 0.00408 |

On the 6×4×4 k-mesh, r²SCAN+rVV10 gives this structure no gap. The levels are filled as a metal's, with a Gaussian smearing of 0.1 eV, and the frequencies can depend on both that width and the mesh. The response to an electric field wasn't calculated, as that is done here only for gaps above 0.3 eV.

### Displaced cells and force constants

Each atom that symmetry doesn't relate to an earlier one was moved by 0.015 Å, in as many directions as its site's symmetry needs, and in both senses unless symmetry turns one into the other. That takes 132 cells, where there would be 264 without symmetry. Our DFT code returned these energies in eV (at zero smearing) and forces along x, y and z in eV/Å, with the shifts in Å:

```
at rest; energy -190907.987365
Si1 0.00021 0.00030 -0.00035
Si2 0.00026 0.00008 -0.00025
Si3 0.00000 0.00023 0.00004
Si4 0.00006 0.00020 -0.00007
Si5 -0.00006 0.00020 0.00007
Si6 0.00000 0.00023 -0.00004
Si7 -0.00026 0.00008 0.00025
Si8 -0.00021 0.00030 0.00035
Cu1 0.00000 0.00040 0.00000
Cu2 0.00000 -0.00049 0.00000
Cu3 0.00000 0.00010 -0.00016
Cu4 -0.00008 0.00012 -0.00009
Cu5 0.00002 -0.00008 -0.00006
Cu6 0.00012 -0.00002 0.00009
Cu7 0.00001 -0.00023 0.00012
Cu8 -0.00004 -0.00024 -0.00002
Cu9 -0.00006 0.00011 -0.00028
Cu10 -0.00035 -0.00008 -0.00017
Cu11 0.00000 0.00004 0.00000
Cu12 0.00000 0.00028 0.00000
Cu13 -0.00012 -0.00002 -0.00009
Cu14 -0.00002 -0.00008 0.00006
Cu15 0.00008 0.00012 0.00009
Cu16 0.00000 0.00010 0.00016
Cu17 0.00035 -0.00008 0.00017
Cu18 0.00006 0.00011 0.00028
Cu19 0.00004 -0.00024 0.00002
Cu20 -0.00001 -0.00023 -0.00012
Zn1 0.00038 -0.00026 -0.00041
Zn2 -0.00016 0.00027 0.00001
Zn3 0.00009 0.00014 0.00006
Zn4 -0.00015 -0.00036 0.00041
Zn5 -0.00006 -0.00006 -0.00034
Zn6 -0.00007 -0.00008 -0.00012
Zn7 0.00004 -0.00029 0.00002
Zn8 0.00035 0.00002 0.00011
Zn9 -0.00009 0.00014 -0.00006
Zn10 0.00015 -0.00036 -0.00041
Zn11 -0.00038 -0.00026 0.00041
Zn12 0.00016 0.00027 -0.00001
Zn13 -0.00035 0.00002 -0.00011
Zn14 -0.00004 -0.00029 -0.00002
Zn15 0.00007 -0.00008 0.00012
Zn16 0.00006 -0.00006 0.00034

Si1 moved by -0.00001 0.00000 0.01500; energy -190907.986444
Si1 0.00788 -0.01387 -0.12128
Si2 -0.00002 0.00035 0.00634
Si3 -0.00052 0.00114 -0.00069
Si4 0.00066 0.00017 -0.00009
Si5 -0.00017 -0.00001 0.00042
Si6 0.00112 0.00100 0.00749
Si7 -0.00018 0.00014 0.00051
Si8 -0.00050 -0.00077 0.00560
Cu1 -0.01104 0.01076 0.00937
Cu2 -0.00019 -0.00054 0.00052
Cu3 -0.00067 0.00073 0.00016
Cu4 -0.00087 0.00038 0.00055
Cu5 0.00018 -0.00049 0.00119
Cu6 0.01200 -0.01403 0.01388
Cu7 -0.01138 0.01259 0.00625
Cu8 -0.00019 0.00029 0.00137
Cu9 -0.00043 0.00033 0.00025
Cu10 -0.00018 -0.00027 0.00040
Cu11 -0.00017 0.00024 0.00050
Cu12 -0.00004 0.00026 0.00083
Cu13 -0.00009 -0.00020 0.00053
Cu14 -0.00058 -0.00061 0.00027
Cu15 0.01896 0.02162 0.02164
Cu16 0.00047 0.00041 0.00121
Cu17 -0.00017 -0.00038 0.00115
Cu18 -0.01755 -0.01854 0.01533
Cu19 0.00018 0.00007 0.00044
Cu20 -0.00046 -0.00025 0.00014
Zn1 -0.00010 -0.00019 -0.00053
Zn2 -0.00010 0.00031 -0.00003
Zn3 -0.00069 -0.00034 -0.00189
Zn4 0.00268 -0.00033 0.02769
Zn5 -0.00025 0.00013 -0.00104
Zn6 0.00016 0.00013 0.00378
Zn7 0.00096 0.00004 -0.00115
Zn8 0.00020 0.00013 0.00038
Zn9 0.00000 0.00021 -0.00043
Zn10 0.00155 -0.00045 -0.00188
Zn11 -0.00061 -0.00001 -0.00085
Zn12 -0.00007 0.00018 0.00069
Zn13 -0.00010 0.00025 -0.00082
Zn14 0.00005 -0.00024 0.00020
Zn15 0.00017 -0.00019 0.00060
Zn16 0.00011 -0.00012 0.00102

Si1 moved by 0.00001 0.00000 -0.01500; energy -190907.986479
Si1 -0.00487 0.01589 0.11990
Si2 0.00055 -0.00014 -0.00684
Si3 0.00047 -0.00066 0.00078
Si4 -0.00057 0.00023 -0.00005
Si5 0.00005 0.00041 -0.00028
Si6 -0.00111 -0.00058 -0.00760
Si7 -0.00039 -0.00001 0.00001
Si8 0.00012 0.00138 -0.00493
Cu1 0.01161 -0.01048 -0.00964
Cu2 0.00020 -0.00046 -0.00052
Cu3 0.00065 -0.00053 -0.00048
Cu4 0.00072 -0.00016 -0.00073
Cu5 -0.00014 0.00034 -0.00131
Cu6 -0.01246 0.01472 -0.01412
Cu7 0.01094 -0.01258 -0.00596
Cu8 0.00009 -0.00078 -0.00140
Cu9 0.00032 -0.00009 -0.00081
Cu10 -0.00052 0.00011 -0.00073
Cu11 0.00018 -0.00015 -0.00050
Cu12 0.00005 0.00030 -0.00082
Cu13 -0.00014 0.00016 -0.00071
Cu14 0.00055 0.00046 -0.00016
Cu15 -0.01979 -0.02251 -0.02200
Cu16 -0.00046 -0.00020 -0.00089
Cu17 0.00086 0.00022 -0.00080
Cu18 0.01682 0.01798 -0.01451
Cu19 -0.00010 -0.00056 -0.00038
Cu20 0.00044 -0.00020 -0.00037
Zn1 0.00087 -0.00034 -0.00029
Zn2 -0.00021 0.00024 0.00005
Zn3 0.00085 0.00033 0.00206
Zn4 -0.00281 -0.00028 -0.02522
Zn5 0.00014 -0.00025 0.00035
Zn6 -0.00031 -0.00027 -0.00403
Zn7 -0.00083 -0.00062 0.00122
Zn8 0.00047 -0.00007 -0.00016
Zn9 -0.00018 0.00007 0.00031
Zn10 -0.00153 -0.00030 0.00098
Zn11 -0.00014 -0.00043 0.00165
Zn12 0.00039 0.00035 -0.00071
Zn13 -0.00059 -0.00023 0.00059
Zn14 -0.00012 -0.00033 -0.00025
Zn15 -0.00005 0.00004 -0.00037
Zn16 -0.00003 -0.00004 -0.00032

Si1 moved by 0.01244 -0.00837 0.00000; energy -190907.986335
Si1 -0.11083 0.07481 0.01385
Si2 0.00032 -0.00328 -0.00123
Si3 0.00555 -0.00490 0.00077
Si4 0.00194 0.00078 0.00013
Si5 0.00067 -0.00075 0.00011
Si6 -0.00070 -0.00500 -0.00018
Si7 0.00180 0.00133 -0.00006
Si8 0.00457 0.00056 -0.00054
Cu1 0.01335 -0.01398 -0.01639
Cu2 -0.00038 -0.00092 0.00005
Cu3 0.00017 0.00004 -0.00061
Cu4 0.00188 -0.00092 -0.00037
Cu5 0.00038 -0.00123 -0.00031
Cu6 0.01783 -0.01737 0.02074
Cu7 0.01461 -0.01343 -0.01631
Cu8 0.00007 -0.00140 -0.00006
Cu9 0.00031 -0.00015 -0.00043
Cu10 0.00045 -0.00049 -0.00022
Cu11 -0.00020 -0.00010 -0.00050
Cu12 -0.00007 0.00013 0.00036
Cu13 0.00020 -0.00026 0.00046
Cu14 -0.00045 -0.00048 -0.00034
Cu15 0.00098 0.00452 0.00338
Cu16 0.00010 -0.00003 0.00017
Cu17 0.00051 -0.00008 -0.00014
Cu18 0.00698 0.00659 -0.00618
Cu19 0.00008 -0.00025 0.00022
Cu20 -0.00044 -0.00088 -0.00049
Zn1 -0.00022 -0.00028 -0.00087
Zn2 0.00012 0.00025 -0.00007
Zn3 -0.00651 -0.01986 0.00038
Zn4 -0.00253 -0.00041 0.00029
Zn5 0.00271 -0.00301 -0.00021
Zn6 0.00346 0.00052 -0.00027
Zn7 0.00335 0.00044 -0.00015
Zn8 -0.00024 -0.00014 0.00017
Zn9 0.00009 -0.00023 -0.00010
Zn10 0.04064 0.00530 0.00303
Zn11 -0.00154 -0.00598 0.00175
Zn12 -0.00066 0.00045 -0.00002
Zn13 0.00059 0.00047 -0.00013
Zn14 0.00024 0.00010 -0.00004
Zn15 0.00034 -0.00024 0.00002
Zn16 0.00051 -0.00026 0.00036

Si1 moved by -0.01244 0.00837 0.00000; energy -190907.986388
Si1 0.10955 -0.07599 -0.01324
Si2 0.00024 0.00347 0.00072
Si3 -0.00554 0.00531 -0.00066
Si4 -0.00188 -0.00038 -0.00029
Si5 -0.00077 0.00114 0.00004
Si6 0.00071 0.00547 0.00009
Si7 -0.00236 -0.00119 0.00056
Si8 -0.00499 0.00008 0.00117
Cu1 -0.01259 0.01383 0.01526
Cu2 0.00042 -0.00012 -0.00005
Cu3 -0.00021 0.00017 0.00029
Cu4 -0.00201 0.00113 0.00016
Cu5 -0.00035 0.00110 0.00019
Cu6 -0.01849 0.01826 -0.02192
Cu7 -0.01550 0.01384 0.01764
Cu8 -0.00018 0.00094 0.00003
Cu9 -0.00038 0.00035 -0.00011
Cu10 -0.00118 0.00034 -0.00010
Cu11 0.00023 0.00018 0.00051
Cu12 0.00009 0.00044 -0.00036
Cu13 -0.00043 0.00022 -0.00064
Cu14 0.00041 0.00032 0.00046
Cu15 -0.00058 -0.00412 -0.00303
Cu16 -0.00010 0.00024 0.00015
Cu17 0.00020 -0.00007 0.00050
Cu18 -0.00666 -0.00633 0.00663
Cu19 -0.00002 -0.00023 -0.00017
Cu20 0.00044 0.00043 0.00027
Zn1 0.00099 -0.00027 0.00004
Zn2 -0.00040 0.00029 0.00010
Zn3 0.00700 0.02053 -0.00027
Zn4 0.00226 -0.00033 0.00046
Zn5 -0.00286 0.00294 -0.00048
Zn6 -0.00360 -0.00069 0.00003
Zn7 -0.00344 -0.00104 0.00019
Zn8 0.00089 0.00023 0.00006
Zn9 -0.00028 0.00050 -0.00002
Zn10 -0.03821 -0.00552 -0.00372
Zn11 0.00076 0.00528 -0.00092
Zn12 0.00099 0.00009 -0.00001
Zn13 -0.00124 -0.00041 -0.00011
Zn14 -0.00032 -0.00067 -0.00001
Zn15 -0.00021 0.00010 0.00022
Zn16 -0.00041 0.00014 0.00034

Si1 moved by 0.01244 0.00837 0.00000; energy -190907.986257
Si1 -0.11491 -0.08127 -0.00341
Si2 0.00060 0.00359 -0.00046
Si3 0.00189 -0.00110 0.00013
Si4 0.00225 -0.00009 0.00068
Si5 0.00112 0.00126 -0.00006
Si6 0.00037 0.00395 0.00032
Si7 0.00583 0.00517 -0.00057
Si8 0.00416 0.00064 0.00067
Cu1 0.00136 -0.00291 -0.00423
Cu2 -0.00053 0.00003 -0.00035
Cu3 -0.00034 0.00051 -0.00043
Cu4 0.00071 -0.00036 -0.00034
Cu5 0.00052 0.00010 -0.00009
Cu6 0.00455 -0.00521 0.00393
Cu7 0.00285 -0.00563 -0.00268
Cu8 0.00035 -0.00028 -0.00025
Cu9 -0.00022 0.00045 -0.00043
Cu10 0.00014 0.00001 -0.00029
Cu11 -0.00101 -0.00088 0.00026
Cu12 -0.00062 -0.00025 -0.00031
Cu13 0.00013 0.00032 0.00084
Cu14 -0.00018 -0.00002 -0.00079
Cu15 0.02108 0.02401 0.02904
Cu16 0.00055 0.00141 0.00002
Cu17 0.00014 0.00076 -0.00006
Cu18 0.02195 0.02218 -0.02433
Cu19 0.00023 0.00015 0.00072
Cu20 -0.00097 -0.00040 -0.00063
Zn1 -0.00002 -0.00032 -0.00055
Zn2 -0.00015 0.00019 -0.00024
Zn3 -0.00041 0.02887 -0.00161
Zn4 -0.00329 -0.00212 0.00282
Zn5 0.00069 -0.00082 -0.00054
Zn6 0.00341 -0.00030 0.00006
Zn7 0.00390 -0.00081 0.00031
Zn8 0.00052 0.00006 0.00036
Zn9 -0.00100 -0.00043 0.00013
Zn10 0.04457 0.00164 0.00297
Zn11 -0.00288 0.00410 -0.00128
Zn12 -0.00094 0.00020 0.00001
Zn13 0.00285 0.00315 0.00006
Zn14 0.00035 -0.00030 0.00009
Zn15 0.00048 0.00047 -0.00007
Zn16 -0.00010 0.00027 0.00057

Si1 moved by -0.01244 -0.00837 0.00000; energy -190907.986349
Si1 0.11493 0.08358 0.00274
Si2 -0.00004 -0.00345 -0.00004
Si3 -0.00193 0.00157 -0.00003
Si4 -0.00218 0.00049 -0.00083
Si5 -0.00123 -0.00086 0.00020
Si6 -0.00032 -0.00353 -0.00042
Si7 -0.00641 -0.00502 0.00108
Si8 -0.00461 -0.00003 -0.00002
Cu1 -0.00156 0.00380 0.00433
Cu2 0.00055 -0.00103 0.00035
Cu3 0.00032 -0.00029 0.00010
Cu4 -0.00086 0.00058 0.00016
Cu5 -0.00048 -0.00026 -0.00002
Cu6 -0.00418 0.00510 -0.00369
Cu7 -0.00266 0.00510 0.00282
Cu8 -0.00044 -0.00021 0.00021
Cu9 0.00013 -0.00022 -0.00013
Cu10 -0.00085 -0.00016 -0.00005
Cu11 0.00105 0.00098 -0.00027
Cu12 0.00065 0.00085 0.00031
Cu13 -0.00033 -0.00034 -0.00104
Cu14 0.00012 -0.00013 0.00091
Cu15 -0.02183 -0.02496 -0.03060
Cu16 -0.00056 -0.00124 0.00030
Cu17 0.00055 -0.00094 0.00041
Cu18 -0.02306 -0.02322 0.02653
Cu19 -0.00017 -0.00063 -0.00067
Cu20 0.00100 -0.00003 0.00041
Zn1 0.00078 -0.00019 -0.00026
Zn2 -0.00013 0.00036 0.00027
Zn3 0.00040 -0.02748 0.00169
Zn4 0.00300 0.00139 -0.00211
Zn5 -0.00078 0.00069 -0.00015
Zn6 -0.00355 0.00019 -0.00029
Zn7 -0.00405 0.00025 -0.00028
Zn8 0.00016 -0.00003 -0.00014
Zn9 0.00082 0.00072 -0.00025
Zn10 -0.04153 -0.00251 -0.00361
Zn11 0.00222 -0.00474 0.00210
Zn12 0.00126 0.00035 -0.00004
Zn13 -0.00356 -0.00314 -0.00030
Zn14 -0.00043 -0.00027 -0.00013
Zn15 -0.00036 -0.00063 0.00031
Zn16 0.00016 -0.00045 0.00013

Si2 moved by -0.00001 0.00000 0.01500; energy -190907.986509
Si1 -0.00050 0.00095 0.00624
Si2 0.00864 0.00057 -0.11438
Si3 -0.00047 0.00001 0.00012
Si4 -0.00068 0.00000 -0.00100
Si5 -0.00057 -0.00055 0.00737
Si6 0.00031 0.00033 0.00047
Si7 -0.00120 0.00005 0.00686
Si8 -0.00091 0.00077 0.00059
Cu1 0.00029 0.00044 0.00082
Cu2 0.00021 -0.00036 0.00038
Cu3 0.00027 0.00028 0.00022
Cu4 0.00014 -0.00042 0.00023
Cu5 -0.01680 0.02380 0.02116
Cu6 -0.01234 -0.01747 0.01175
Cu7 0.00971 0.01076 0.00815
Cu8 0.01567 -0.01849 0.01712
Cu9 0.00014 0.00050 0.00027
Cu10 -0.00025 -0.00004 0.00043
Cu11 0.00721 0.00693 0.00493
Cu12 -0.00915 -0.00805 0.00616
Cu13 -0.00022 -0.00013 0.00010
Cu14 0.00028 0.00019 0.00082
Cu15 -0.00002 -0.00019 0.00165
Cu16 -0.00028 0.00019 0.00099
Cu17 0.00051 -0.00012 0.00101
Cu18 -0.00017 0.00027 0.00173
Cu19 0.00010 -0.00036 0.00056
Cu20 0.00043 -0.00021 -0.00011
Zn1 0.00028 -0.00023 -0.00045
Zn2 -0.00002 0.00020 0.00002
Zn3 0.00059 -0.00003 0.01523
Zn4 -0.00018 0.00116 0.00010
Zn5 -0.00009 -0.00002 0.00354
Zn6 -0.00022 -0.00009 -0.00063
Zn7 0.00008 -0.00031 0.00026
Zn8 0.00014 0.00011 -0.00114
Zn9 -0.00063 0.00008 -0.00162
Zn10 0.00024 -0.00016 -0.00094
Zn11 -0.00030 -0.00048 0.00114
Zn12 0.00052 0.00057 -0.00117
Zn13 -0.00047 -0.00011 0.00016
Zn14 -0.00016 -0.00029 -0.00058
Zn15 -0.00003 0.00004 0.00060
Zn16 -0.00009 -0.00011 0.00088

Si2 moved by 0.00001 0.00000 -0.01500; energy -190907.986507
Si1 0.00093 -0.00041 -0.00694
Si2 -0.00610 -0.00231 0.11375
Si3 0.00044 0.00045 -0.00002
Si4 0.00080 0.00039 0.00084
Si5 0.00047 0.00102 -0.00723
Si6 -0.00029 0.00013 -0.00054
Si7 0.00074 0.00011 -0.00636
Si8 0.00047 -0.00015 0.00010
Cu1 -0.00027 0.00036 -0.00082
Cu2 -0.00020 -0.00064 -0.00038
Cu3 -0.00028 -0.00009 -0.00054
Cu4 -0.00031 0.00067 -0.00040
Cu5 0.01597 -0.02278 -0.02080
Cu6 0.01199 0.01670 -0.01130
Cu7 -0.01017 -0.01174 -0.00810
Cu8 -0.01661 0.01899 -0.01755
Cu9 -0.00025 -0.00025 -0.00085
Cu10 -0.00045 -0.00013 -0.00079
Cu11 -0.00685 -0.00646 -0.00486
Cu12 0.00961 0.00908 -0.00624
Cu13 -0.00001 0.00009 -0.00027
Cu14 -0.00031 -0.00033 -0.00071
Cu15 0.00018 0.00044 -0.00147
Cu16 0.00028 -0.00001 -0.00067
Cu17 0.00017 -0.00005 -0.00066
Cu18 0.00028 -0.00003 -0.00117
Cu19 0.00000 -0.00011 -0.00051
Cu20 -0.00044 -0.00026 -0.00012
Zn1 0.00048 -0.00028 -0.00036
Zn2 -0.00028 0.00036 0.00000
Zn3 -0.00034 0.00026 -0.01511
Zn4 -0.00012 -0.00179 0.00075
Zn5 -0.00005 -0.00009 -0.00422
Zn6 0.00009 -0.00006 0.00038
Zn7 -0.00002 -0.00029 -0.00022
Zn8 0.00066 -0.00008 0.00138
Zn9 0.00023 0.00022 0.00151
Zn10 0.00007 -0.00057 0.00013
Zn11 -0.00046 -0.00005 -0.00033
Zn12 -0.00021 -0.00002 0.00113
Zn13 -0.00022 0.00013 -0.00040
Zn14 0.00009 -0.00029 0.00053
Zn15 0.00011 -0.00013 -0.00035
Zn16 0.00021 -0.00001 -0.00018

Si2 moved by 0.01244 -0.00837 0.00000; energy -190907.986481
Si1 0.00035 -0.00293 -0.00072
Si2 -0.10268 0.06161 0.00503
Si3 0.00191 0.00049 -0.00081
Si4 0.00151 0.00116 0.00020
Si5 0.00011 -0.00320 -0.00052
Si6 0.00092 -0.00130 -0.00002
Si7 0.00453 -0.00040 -0.00057
Si8 0.00603 -0.00462 0.00048
Cu1 -0.00072 0.00098 -0.00035
Cu2 -0.00045 -0.00058 0.00039
Cu3 0.00017 -0.00026 0.00011
Cu4 -0.00049 0.00006 0.00081
Cu5 0.01673 -0.02309 -0.02666
Cu6 0.00271 0.00583 -0.00283
Cu7 0.00319 0.00525 0.00310
Cu8 0.01710 -0.01997 0.02403
Cu9 0.00110 -0.00058 -0.00097
Cu10 0.00053 -0.00035 -0.00014
Cu11 0.00069 0.00334 0.00337
Cu12 0.00056 0.00465 -0.00421
Cu13 -0.00025 -0.00021 -0.00080
Cu14 0.00060 0.00006 0.00036
Cu15 0.00047 -0.00020 0.00030
Cu16 0.00024 0.00070 0.00070
Cu17 0.00019 0.00049 -0.00039
Cu18 0.00038 0.00015 0.00033
Cu19 0.00030 -0.00043 -0.00006
Cu20 -0.00094 0.00008 0.00089
Zn1 0.00104 -0.00087 -0.00002
Zn2 -0.00042 0.00054 0.00003
Zn3 -0.00275 0.00219 -0.00038
Zn4 0.00015 -0.01784 -0.00074
Zn5 0.00333 0.00019 -0.00063
Zn6 0.00069 0.00073 -0.00009
Zn7 0.00009 -0.00036 -0.00013
Zn8 0.00978 -0.00037 -0.00016
Zn9 0.03268 -0.00334 0.00021
Zn10 -0.00070 0.00028 -0.00031
Zn11 -0.00116 -0.00026 0.00021
Zn12 -0.00163 -0.00290 0.00084
Zn13 0.00000 0.00003 -0.00020
Zn14 0.00343 -0.00345 0.00005
Zn15 0.00026 -0.00048 -0.00012
Zn16 0.00044 -0.00084 0.00040

Si2 moved by -0.01244 0.00837 0.00000; energy -190907.986442
Si1 0.00008 0.00356 0.00002
Si2 0.10327 -0.06302 -0.00547
Si3 -0.00193 -0.00003 0.00090
Si4 -0.00139 -0.00077 -0.00034
Si5 -0.00019 0.00364 0.00067
Si6 -0.00091 0.00178 -0.00008
Si7 -0.00506 0.00055 0.00108
Si8 -0.00646 0.00522 0.00021
Cu1 0.00076 -0.00021 0.00034
Cu2 0.00046 -0.00040 -0.00039
Cu3 -0.00019 0.00046 -0.00042
Cu4 0.00029 0.00018 -0.00099
Cu5 -0.01742 0.02410 0.02811
Cu6 -0.00225 -0.00573 0.00284
Cu7 -0.00302 -0.00566 -0.00277
Cu8 -0.01801 0.02057 -0.02558
Cu9 -0.00124 0.00081 0.00040
Cu10 -0.00124 0.00017 -0.00021
Cu11 -0.00084 -0.00334 -0.00344
Cu12 -0.00075 -0.00415 0.00428
Cu13 0.00005 0.00013 0.00064
Cu14 -0.00062 -0.00020 -0.00022
Cu15 -0.00031 0.00043 -0.00013
Cu16 -0.00025 -0.00050 -0.00038
Cu17 0.00050 -0.00064 0.00074
Cu18 -0.00027 0.00008 0.00024
Cu19 -0.00020 -0.00004 0.00009
Cu20 0.00095 -0.00057 -0.00114
Zn1 -0.00026 0.00034 -0.00080
Zn2 0.00011 0.00000 0.00000
Zn3 0.00297 -0.00193 0.00050
Zn4 -0.00058 0.01625 0.00150
Zn5 -0.00345 -0.00033 -0.00007
Zn6 -0.00081 -0.00088 -0.00015
Zn7 -0.00001 -0.00020 0.00017
Zn8 -0.00975 0.00041 0.00042
Zn9 -0.03065 0.00365 -0.00033
Zn10 0.00100 -0.00101 -0.00051
Zn11 0.00038 -0.00027 0.00061
Zn12 0.00199 0.00349 -0.00087
Zn13 -0.00069 0.00000 -0.00003
Zn14 -0.00352 0.00290 -0.00009
Zn15 -0.00017 0.00038 0.00037
Zn16 -0.00033 0.00074 0.00029

Si2 moved by 0.01244 0.00837 0.00000; energy -190907.986311
Si1 0.00045 0.00394 -0.00044
Si2 -0.11595 -0.08048 0.00661
Si3 0.00180 0.00006 -0.00070
Si4 0.00526 0.00471 0.00008
Si5 -0.00098 0.00587 0.00011
Si6 0.00078 0.00121 0.00011
Si7 0.00535 -0.00065 -0.00053
Si8 0.00175 -0.00077 0.00038
Cu1 -0.00029 0.00118 0.00031
Cu2 -0.00088 -0.00095 -0.00003
Cu3 0.00082 0.00027 -0.00005
Cu4 -0.00060 0.00046 0.00042
Cu5 0.00078 -0.00314 -0.00165
Cu6 0.01779 0.02030 -0.02136
Cu7 0.01520 0.01404 0.01658
Cu8 0.00171 -0.00366 0.00272
Cu9 0.00041 0.00004 -0.00057
Cu10 0.00118 0.00041 -0.00003
Cu11 0.00979 0.01163 0.01452
Cu12 0.01259 0.01427 -0.01789
Cu13 -0.00011 0.00018 -0.00045
Cu14 0.00200 0.00076 0.00041
Cu15 0.00055 0.00158 -0.00004
Cu16 0.00048 -0.00009 0.00007
Cu17 0.00078 -0.00044 0.00051
Cu18 0.00004 0.00137 0.00017
Cu19 0.00156 0.00025 -0.00015
Cu20 -0.00031 0.00027 0.00043
Zn1 0.00085 -0.00077 -0.00001
Zn2 -0.00038 0.00029 -0.00002
Zn3 -0.00145 0.00028 -0.00027
Zn4 -0.00434 0.01254 0.00158
Zn5 0.00358 -0.00077 -0.00063
Zn6 0.00257 0.00246 -0.00018
Zn7 -0.00018 -0.00004 -0.00013
Zn8 0.00817 -0.00145 -0.00006
Zn9 0.02953 -0.00540 0.00028
Zn10 0.00020 -0.00010 -0.00032
Zn11 -0.00106 -0.00064 0.00030
Zn12 -0.00094 0.00165 -0.00017
Zn13 -0.00005 -0.00023 -0.00011
Zn14 0.00069 -0.00048 0.00006
Zn15 0.00061 0.00004 -0.00010
Zn16 0.00025 0.00001 0.00026

Si2 moved by -0.01244 -0.00837 0.00000; energy -190907.986297
Si1 0.00000 -0.00338 -0.00024
Si2 0.11538 0.08185 -0.00711
Si3 -0.00186 0.00041 0.00080
Si4 -0.00507 -0.00423 -0.00023
Si5 0.00086 -0.00546 0.00002
Si6 -0.00076 -0.00074 -0.00021
Si7 -0.00585 0.00079 0.00104
Si8 -0.00218 0.00140 0.00030
Cu1 0.00031 -0.00039 -0.00031
Cu2 0.00090 -0.00001 0.00002
Cu3 -0.00086 -0.00008 -0.00026
Cu4 0.00042 -0.00024 -0.00061
Cu5 -0.00054 0.00281 0.00130
Cu6 -0.01853 -0.02147 0.02296
Cu7 -0.01611 -0.01541 -0.01752
Cu8 -0.00162 0.00307 -0.00258
Cu9 -0.00054 0.00018 0.00000
Cu10 -0.00192 -0.00058 -0.00033
Cu11 -0.00918 -0.01074 -0.01359
Cu12 -0.01186 -0.01280 0.01678
Cu13 -0.00012 -0.00023 0.00028
Cu14 -0.00199 -0.00088 -0.00026
Cu15 -0.00040 -0.00137 0.00022
Cu16 -0.00047 0.00028 0.00025
Cu17 -0.00008 0.00027 -0.00016
Cu18 0.00006 -0.00117 0.00038
Cu19 -0.00142 -0.00069 0.00016
Cu20 0.00031 -0.00074 -0.00067
Zn1 -0.00008 0.00025 -0.00081
Zn2 0.00008 0.00029 0.00005
Zn3 0.00165 0.00002 0.00040
Zn4 0.00424 -0.01352 -0.00078
Zn5 -0.00370 0.00068 -0.00007
Zn6 -0.00275 -0.00265 -0.00006
Zn7 0.00020 -0.00058 0.00018
Zn8 -0.00793 0.00158 0.00031
Zn9 -0.02822 0.00529 -0.00039
Zn10 0.00010 -0.00062 -0.00050
Zn11 0.00030 0.00012 0.00052
Zn12 0.00125 -0.00114 0.00016
Zn13 -0.00065 0.00026 -0.00012
Zn14 -0.00073 -0.00013 -0.00011
Zn15 -0.00049 -0.00018 0.00035
Zn16 -0.00015 -0.00013 0.00043

Si3 moved by -0.00001 0.00000 0.01500; energy -190907.986177
Si1 0.00070 -0.00028 -0.00108
Si2 -0.00069 0.00018 -0.00018
Si3 -0.00840 -0.00322 -0.15723
Si4 0.00048 0.00036 0.00804
Si5 0.00048 0.00071 0.00009
Si6 -0.00064 0.00022 0.00738
Si7 -0.00016 -0.00002 0.00076
Si8 -0.00008 -0.00013 0.00788
Cu1 0.00900 -0.00960 0.00664
Cu2 0.01328 0.01230 0.00985
Cu3 -0.01634 0.01840 0.01921
Cu4 -0.01673 -0.02138 0.01905
Cu5 0.00047 0.00032 0.00026
Cu6 0.00044 -0.00067 0.00064
Cu7 0.00018 -0.00020 0.00091
Cu8 0.00007 -0.00020 0.00072
Cu9 0.01381 0.01780 0.00938
Cu10 0.01264 -0.01480 0.00969
Cu11 0.00013 -0.00009 0.00014
Cu12 -0.00004 0.00072 0.00085
Cu13 -0.00043 -0.00007 0.00108
Cu14 0.00001 -0.00018 0.00111
Cu15 0.00040 0.00011 0.00018
Cu16 0.00032 0.00042 0.00043
Cu17 0.00130 0.00017 0.00037
Cu18 0.00089 -0.00038 0.00049
Cu19 -0.00009 0.00003 0.00116
Cu20 0.00036 -0.00002 0.00119
Zn1 -0.00805 0.00025 0.05124
Zn2 0.00013 0.00123 -0.00115
Zn3 0.00004 0.00014 -0.00008
Zn4 0.00002 -0.00061 0.00007
Zn5 -0.00152 0.00005 -0.00103
Zn6 -0.00010 -0.00024 0.00031
Zn7 0.00028 -0.00063 -0.00065
Zn8 0.00019 0.00003 0.00399
Zn9 0.00018 0.00041 0.00055
Zn10 0.00066 -0.00143 -0.00199
Zn11 -0.00313 -0.00028 -0.00089
Zn12 0.00020 0.00053 -0.00033
Zn13 -0.00050 -0.00001 0.00043
Zn14 -0.00007 -0.00024 0.00039
Zn15 0.00039 0.00026 -0.00055
Zn16 -0.00007 0.00002 0.00066

Si3 moved by 0.00001 0.00000 -0.01500; energy -190907.986207
Si1 -0.00025 0.00085 0.00038
Si2 0.00125 -0.00002 -0.00031
Si3 0.00709 0.00362 0.15557
Si4 -0.00038 -0.00002 -0.00821
Si5 -0.00057 -0.00027 0.00007
Si6 0.00058 0.00023 -0.00749
Si7 -0.00039 0.00021 -0.00025
Si8 -0.00036 0.00078 -0.00720
Cu1 -0.00948 0.01086 -0.00685
Cu2 -0.01391 -0.01387 -0.01012
Cu3 0.01725 -0.01921 -0.02019
Cu4 0.01737 0.02269 -0.01975
Cu5 -0.00042 -0.00047 -0.00039
Cu6 -0.00019 0.00061 -0.00046
Cu7 -0.00015 -0.00026 -0.00066
Cu8 -0.00015 -0.00028 -0.00075
Cu9 -0.01339 -0.01694 -0.00980
Cu10 -0.01277 0.01406 -0.00983
Cu11 -0.00014 0.00016 -0.00014
Cu12 0.00003 -0.00016 -0.00085
Cu13 0.00018 0.00002 -0.00125
Cu14 -0.00004 0.00002 -0.00099
Cu15 -0.00025 0.00013 -0.00001
Cu16 -0.00033 -0.00023 -0.00011
Cu17 -0.00060 -0.00033 -0.00002
Cu18 -0.00078 0.00059 0.00007
Cu19 0.00018 -0.00052 -0.00111
Cu20 -0.00038 -0.00045 -0.00142
Zn1 0.00833 -0.00073 -0.04897
Zn2 -0.00044 -0.00062 0.00119
Zn3 0.00015 0.00013 0.00020
Zn4 -0.00032 -0.00012 0.00075
Zn5 0.00131 -0.00016 0.00039
Zn6 -0.00001 0.00005 -0.00057
Zn7 -0.00022 0.00006 0.00070
Zn8 0.00052 0.00000 -0.00375
Zn9 -0.00036 -0.00010 -0.00067
Zn10 -0.00038 0.00070 0.00116
Zn11 0.00253 -0.00025 0.00162
Zn12 0.00011 0.00003 0.00029
Zn13 -0.00018 0.00004 -0.00066
Zn14 0.00003 -0.00031 -0.00044
Zn15 -0.00026 -0.00041 0.00079
Zn16 0.00019 -0.00013 0.00003

Si3 moved by 0.01244 -0.00837 0.00000; energy -190907.986490
Si1 0.00607 -0.00425 -0.00124
Si2 0.00212 0.00023 -0.00051
Si3 -0.10585 0.05796 -0.00394
Si4 -0.00043 -0.00356 0.00093
Si5 0.00141 0.00186 -0.00003
Si6 0.00673 0.00091 -0.00056
Si7 0.00038 -0.00106 0.00056
Si8 -0.00089 -0.00496 0.00171
Cu1 0.01014 -0.01134 0.01181
Cu2 0.00307 0.00676 0.00593
Cu3 0.01916 -0.02033 -0.02737
Cu4 0.00043 0.00288 -0.00170
Cu5 -0.00057 -0.00040 0.00021
Cu6 0.00085 -0.00026 0.00046
Cu7 0.00101 -0.00080 0.00021
Cu8 0.00059 -0.00011 -0.00008
Cu9 0.00261 0.00468 0.00277
Cu10 0.01390 -0.01472 0.01869
Cu11 -0.00051 -0.00018 0.00042
Cu12 0.00000 0.00013 -0.00010
Cu13 0.00005 0.00012 0.00004
Cu14 0.00049 -0.00005 0.00081
Cu15 0.00113 -0.00036 -0.00027
Cu16 0.00034 -0.00008 -0.00019
Cu17 -0.00042 -0.00098 0.00063
Cu18 -0.00033 0.00044 0.00070
Cu19 0.00006 0.00012 -0.00022
Cu20 0.00008 -0.00020 0.00008
Zn1 -0.00283 0.00226 -0.00499
Zn2 -0.00241 -0.00921 0.00101
Zn3 0.00086 -0.00014 -0.00005
Zn4 -0.00096 -0.00045 0.00105
Zn5 0.00889 0.00112 -0.00110
Zn6 -0.00026 -0.00034 -0.00021
Zn7 0.00340 -0.00377 -0.00026
Zn8 0.00394 0.00083 0.00043
Zn9 -0.00089 0.00021 0.00001
Zn10 -0.00078 -0.00312 -0.00128
Zn11 0.02792 0.00054 -0.00505
Zn12 0.00023 0.00021 0.00026
Zn13 0.00009 -0.00059 0.00011
Zn14 0.00029 -0.00058 -0.00006
Zn15 0.00065 0.00042 0.00016
Zn16 0.00027 0.00015 0.00022

Si3 moved by -0.01244 0.00837 0.00000; energy -190907.986439
Si1 -0.00572 0.00492 0.00058
Si2 -0.00157 -0.00006 0.00000
Si3 0.10639 -0.05575 0.00522
Si4 0.00052 0.00393 -0.00109
Si5 -0.00152 -0.00145 0.00017
Si6 -0.00677 -0.00047 0.00046
Si7 -0.00092 0.00123 -0.00005
Si8 0.00048 0.00557 -0.00103
Cu1 -0.01087 0.01298 -0.01278
Cu2 -0.00283 -0.00774 -0.00584
Cu3 -0.01838 0.01958 0.02551
Cu4 -0.00078 -0.00284 0.00168
Cu5 0.00063 0.00025 -0.00033
Cu6 -0.00057 0.00020 -0.00030
Cu7 -0.00095 0.00033 0.00004
Cu8 -0.00066 -0.00038 0.00004
Cu9 -0.00295 -0.00461 -0.00351
Cu10 -0.01371 0.01367 -0.01780
Cu11 0.00050 0.00024 -0.00041
Cu12 -0.00001 0.00043 0.00009
Cu13 -0.00030 -0.00017 -0.00022
Cu14 -0.00052 -0.00013 -0.00069
Cu15 -0.00101 0.00063 0.00041
Cu16 -0.00036 0.00027 0.00051
Cu17 0.00110 0.00083 -0.00028
Cu18 0.00040 -0.00019 -0.00012
Cu19 0.00004 -0.00061 0.00026
Cu20 -0.00010 -0.00027 -0.00031
Zn1 0.00368 -0.00280 0.00399
Zn2 0.00199 0.00950 -0.00098
Zn3 -0.00069 0.00042 0.00017
Zn4 0.00066 -0.00027 -0.00025
Zn5 -0.00848 -0.00117 0.00038
Zn6 0.00016 0.00014 -0.00003
Zn7 -0.00330 0.00316 0.00031
Zn8 -0.00324 -0.00078 -0.00018
Zn9 0.00072 0.00008 -0.00013
Zn10 0.00110 0.00248 0.00046
Zn11 -0.03045 -0.00127 0.00609
Zn12 0.00009 0.00034 -0.00028
Zn13 -0.00077 0.00060 -0.00034
Zn14 -0.00035 0.00001 0.00001
Zn15 -0.00053 -0.00059 0.00008
Zn16 -0.00015 -0.00026 0.00047

Si3 moved by 0.01244 0.00837 0.00000; energy -190907.986425
Si1 0.00179 -0.00051 -0.00025
Si2 0.00218 -0.00020 -0.00075
Si3 -0.11493 -0.07078 -0.00762
Si4 -0.00020 0.00538 0.00040
Si5 0.00682 0.00638 -0.00028
Si6 0.00651 -0.00012 -0.00055
Si7 0.00077 0.00146 0.00044
Si8 0.00010 0.00403 0.00083
Cu1 0.00202 -0.00471 0.00442
Cu2 0.01484 0.01445 0.01650
Cu3 0.00079 -0.00467 -0.00233
Cu4 0.01998 0.02701 -0.02723
Cu5 -0.00002 0.00007 0.00054
Cu6 0.00030 0.00046 0.00033
Cu7 0.00085 -0.00042 0.00031
Cu8 0.00077 0.00022 -0.00039
Cu9 0.01652 0.02012 0.02008
Cu10 0.00320 -0.00513 0.00357
Cu11 -0.00090 -0.00072 -0.00010
Cu12 -0.00077 -0.00098 0.00040
Cu13 0.00038 0.00125 0.00007
Cu14 0.00069 -0.00045 -0.00021
Cu15 0.00050 -0.00004 -0.00011
Cu16 0.00095 0.00069 -0.00023
Cu17 -0.00071 -0.00045 0.00036
Cu18 -0.00054 0.00063 0.00069
Cu19 0.00047 -0.00035 0.00006
Cu20 -0.00014 0.00053 0.00010
Zn1 -0.00308 -0.00253 -0.00486
Zn2 -0.00178 0.00886 -0.00010
Zn3 0.00001 -0.00015 0.00006
Zn4 -0.00086 -0.00069 0.00053
Zn5 0.00951 -0.00093 -0.00095
Zn6 0.00010 0.00019 -0.00028
Zn7 0.00067 -0.00094 0.00023
Zn8 0.00390 -0.00040 0.00051
Zn9 -0.00101 0.00000 -0.00012
Zn10 -0.00165 0.00210 0.00041
Zn11 0.02785 -0.00179 -0.00489
Zn12 0.00005 0.00022 0.00042
Zn13 0.00026 0.00037 0.00006
Zn14 0.00007 -0.00018 -0.00014
Zn15 0.00314 0.00284 -0.00006
Zn16 0.00059 -0.00008 0.00014

Si3 moved by -0.01244 -0.00837 0.00000; energy -190907.986282
Si1 -0.00133 0.00111 -0.00044
Si2 -0.00163 0.00037 0.00024
Si3 0.11526 0.06961 0.00919
Si4 0.00030 -0.00496 -0.00055
Si5 -0.00696 -0.00604 0.00044
Si6 -0.00654 0.00060 0.00044
Si7 -0.00130 -0.00128 0.00006
Si8 -0.00055 -0.00338 -0.00014
Cu1 -0.00183 0.00545 -0.00436
Cu2 -0.01573 -0.01640 -0.01770
Cu3 -0.00095 0.00503 0.00217
Cu4 -0.01931 -0.02550 0.02542
Cu5 0.00008 -0.00022 -0.00066
Cu6 -0.00003 -0.00051 -0.00016
Cu7 -0.00080 -0.00005 -0.00007
Cu8 -0.00083 -0.00070 0.00035
Cu9 -0.01567 -0.01872 -0.01930
Cu10 -0.00406 0.00507 -0.00406
Cu11 0.00086 0.00076 0.00010
Cu12 0.00075 0.00152 -0.00042
Cu13 -0.00061 -0.00126 -0.00025
Cu14 -0.00073 0.00030 0.00033
Cu15 -0.00035 0.00029 0.00028
Cu16 -0.00101 -0.00053 0.00053
Cu17 0.00136 0.00026 -0.00001
Cu18 0.00063 -0.00040 -0.00013
Cu19 -0.00039 -0.00012 -0.00001
Cu20 0.00013 -0.00097 -0.00032
Zn1 0.00391 0.00201 0.00382
Zn2 0.00153 -0.00863 0.00012
Zn3 0.00016 0.00043 0.00006
Zn4 0.00056 -0.00004 0.00030
Zn5 -0.00908 0.00077 0.00022
Zn6 -0.00023 -0.00034 0.00003
Zn7 -0.00063 0.00038 -0.00019
Zn8 -0.00321 0.00040 -0.00026
Zn9 0.00084 0.00028 0.00000
Zn10 0.00189 -0.00278 -0.00123
Zn11 -0.03029 0.00151 0.00593
Zn12 0.00026 0.00032 -0.00046
Zn13 -0.00094 -0.00034 -0.00029
Zn14 -0.00009 -0.00035 0.00010
Zn15 -0.00297 -0.00296 0.00030
Zn16 -0.00048 -0.00003 0.00055

Si4 moved by -0.00001 0.00000 0.01500; energy -190907.986476
Si1 0.00080 0.00079 -0.00037
Si2 0.00052 -0.00001 -0.00118
Si3 0.00090 -0.00021 0.00818
Si4 0.00200 -0.01533 -0.11389
Si5 0.00123 -0.00061 0.00791
Si6 -0.00027 0.00045 -0.00004
Si7 -0.00059 -0.00052 0.00755
Si8 -0.00028 0.00044 0.00069
Cu1 -0.00021 0.00015 0.00050
Cu2 -0.00999 0.01256 0.00756
Cu3 0.01488 0.01970 0.01209
Cu4 0.00001 -0.00058 0.00110
Cu5 0.00020 0.00023 0.00050
Cu6 -0.00002 -0.00030 0.00056
Cu7 -0.00011 -0.00004 0.00070
Cu8 -0.00061 -0.00062 0.00033
Cu9 0.00005 0.00049 0.00088
Cu10 -0.00962 -0.01203 0.00683
Cu11 -0.00728 -0.00994 0.00561
Cu12 0.00840 0.00940 0.00541
Cu13 0.00013 0.00017 0.00083
Cu14 0.01300 -0.02032 0.01493
Cu15 -0.00020 0.00057 0.00050
Cu16 0.00007 0.00008 0.00027
Cu17 -0.00066 0.00035 0.00011
Cu18 -0.00026 -0.00006 0.00080
Cu19 -0.01248 0.01769 0.00714
Cu20 -0.00034 -0.00077 0.00085
Zn1 0.00016 0.00032 -0.00128
Zn2 -0.00052 -0.00116 0.02266
Zn3 0.00014 0.00015 0.00003
Zn4 -0.00018 -0.00018 0.00038
Zn5 0.00018 0.00000 -0.00002
Zn6 0.00115 0.00029 -0.00051
Zn7 -0.00001 0.00000 0.00408
Zn8 0.00067 0.00017 -0.00028
Zn9 -0.00031 -0.00074 -0.00167
Zn10 0.00007 -0.00014 0.00036
Zn11 -0.00067 -0.00048 0.00008
Zn12 0.00041 0.00014 -0.00090
Zn13 -0.00040 -0.00007 0.00029
Zn14 0.00006 -0.00024 0.00018
Zn15 0.00033 0.00009 0.00034
Zn16 -0.00035 0.00012 -0.00008

Si4 moved by 0.00001 0.00000 -0.01500; energy -190907.986539
Si1 -0.00036 -0.00019 -0.00032
Si2 0.00002 0.00019 0.00066
Si3 -0.00090 0.00075 -0.00807
Si4 -0.00274 0.01638 0.11425
Si5 -0.00139 0.00102 -0.00775
Si6 0.00030 -0.00002 -0.00006
Si7 0.00007 0.00064 -0.00705
Si8 -0.00016 0.00015 -0.00001
Cu1 0.00021 0.00065 -0.00050
Cu2 0.00952 -0.01301 -0.00731
Cu3 -0.01426 -0.01873 -0.01215
Cu4 -0.00018 0.00081 -0.00127
Cu5 -0.00017 -0.00038 -0.00062
Cu6 0.00026 0.00025 -0.00037
Cu7 0.00014 -0.00043 -0.00047
Cu8 0.00052 0.00014 -0.00037
Cu9 -0.00016 -0.00025 -0.00144
Cu10 0.00939 0.01236 -0.00733
Cu11 0.00687 0.00956 -0.00548
Cu12 -0.00879 -0.00930 -0.00549
Cu13 -0.00037 -0.00021 -0.00101
Cu14 -0.01243 0.01927 -0.01448
Cu15 0.00038 -0.00034 -0.00032
Cu16 -0.00008 0.00013 0.00005
Cu17 0.00135 -0.00051 0.00024
Cu18 0.00037 0.00029 -0.00026
Cu19 0.01301 -0.01878 -0.00713
Cu20 0.00032 0.00032 -0.00108
Zn1 0.00061 -0.00085 0.00048
Zn2 0.00024 0.00172 -0.02383
Zn3 0.00005 0.00013 0.00010
Zn4 -0.00012 -0.00056 0.00044
Zn5 -0.00029 -0.00010 -0.00067
Zn6 -0.00140 -0.00043 0.00022
Zn7 0.00007 -0.00058 -0.00403
Zn8 -0.00001 -0.00015 0.00051
Zn9 0.00015 0.00101 0.00155
Zn10 0.00023 -0.00060 -0.00118
Zn11 -0.00010 -0.00004 0.00074
Zn12 0.00000 0.00041 0.00088
Zn13 -0.00027 0.00008 -0.00050
Zn14 -0.00013 -0.00033 -0.00023
Zn15 -0.00019 -0.00024 -0.00009
Zn16 0.00045 -0.00022 0.00076

Si4 moved by 0.01244 -0.00837 0.00000; energy -190907.986551
Si1 0.00218 0.00096 0.00018
Si2 0.00175 0.00110 -0.00075
Si3 -0.00085 -0.00406 0.00030
Si4 -0.09007 0.06358 0.01010
Si5 0.00605 0.00036 0.00072
Si6 0.00681 -0.00604 0.00065
Si7 0.00009 -0.00369 -0.00062
Si8 0.00077 -0.00105 0.00014
Cu1 -0.00059 0.00113 0.00027
Cu2 0.01054 -0.01244 -0.01048
Cu3 -0.00070 0.00505 0.00058
Cu4 0.00041 -0.00024 -0.00021
Cu5 0.00018 -0.00002 0.00008
Cu6 0.00058 -0.00046 0.00011
Cu7 0.00086 -0.00032 -0.00007
Cu8 -0.00021 -0.00024 0.00010
Cu9 0.00019 -0.00018 -0.00040
Cu10 0.00337 0.00601 -0.00368
Cu11 0.00078 0.00541 -0.00372
Cu12 0.00018 0.00249 0.00159
Cu13 -0.00010 0.00037 -0.00032
Cu14 0.01705 -0.02508 0.02179
Cu15 -0.00009 0.00001 -0.00074
Cu16 0.00057 -0.00042 0.00071
Cu17 -0.00038 0.00013 -0.00062
Cu18 0.00129 -0.00032 0.00061
Cu19 0.01525 -0.02139 -0.01784
Cu20 -0.00015 0.00009 -0.00004
Zn1 -0.00032 -0.00573 0.00048
Zn2 -0.00300 0.00206 0.00058
Zn3 -0.00038 0.00050 0.00003
Zn4 0.00027 -0.00054 0.00025
Zn5 -0.00001 -0.00021 -0.00027
Zn6 0.01148 -0.00015 0.00039
Zn7 0.00342 -0.00020 -0.00006
Zn8 0.00141 0.00108 0.00009
Zn9 -0.00241 -0.00298 -0.00017
Zn10 -0.00085 -0.00036 -0.00033
Zn11 -0.00045 -0.00022 -0.00013
Zn12 0.01107 0.00007 0.00021
Zn13 -0.00010 -0.00026 0.00003
Zn14 0.00011 -0.00058 -0.00020
Zn15 0.00058 0.00000 0.00020
Zn16 0.00343 -0.00325 0.00045

Si4 moved by -0.01244 0.00837 0.00000; energy -190907.986535
Si1 -0.00175 -0.00036 -0.00087
Si2 -0.00121 -0.00092 0.00025
Si3 0.00084 0.00451 -0.00021
Si4 0.08944 -0.06153 -0.01145
Si5 -0.00618 0.00002 -0.00055
Si6 -0.00684 0.00657 -0.00077
Si7 -0.00065 0.00381 0.00112
Si8 -0.00120 0.00163 0.00055
Cu1 0.00055 -0.00030 -0.00027
Cu2 -0.01126 0.01233 0.01149
Cu3 0.00049 -0.00507 -0.00110
Cu4 -0.00057 0.00048 0.00002
Cu5 -0.00015 -0.00013 -0.00019
Cu6 -0.00032 0.00041 0.00008
Cu7 -0.00081 -0.00014 0.00029
Cu8 0.00010 -0.00025 -0.00015
Cu9 -0.00030 0.00041 -0.00016
Cu10 -0.00422 -0.00625 0.00346
Cu11 -0.00060 -0.00526 0.00364
Cu12 -0.00003 -0.00183 -0.00148
Cu13 -0.00014 -0.00043 0.00014
Cu14 -0.01629 0.02363 -0.02028
Cu15 0.00028 0.00022 0.00092
Cu16 -0.00062 0.00064 -0.00037
Cu17 0.00104 -0.00028 0.00096
Cu18 -0.00114 0.00054 -0.00007
Cu19 -0.01431 0.01963 0.01665
Cu20 0.00014 -0.00056 -0.00020
Zn1 0.00113 0.00544 -0.00131
Zn2 0.00265 -0.00150 -0.00050
Zn3 0.00056 -0.00021 0.00009
Zn4 -0.00058 -0.00018 0.00057
Zn5 -0.00011 0.00008 -0.00042
Zn6 -0.01089 0.00002 -0.00059
Zn7 -0.00334 -0.00037 0.00010
Zn8 -0.00073 -0.00105 0.00014
Zn9 0.00219 0.00327 0.00005
Zn10 0.00116 -0.00036 -0.00050
Zn11 -0.00032 -0.00028 0.00096
Zn12 -0.01160 0.00041 -0.00024
Zn13 -0.00054 0.00025 -0.00026
Zn14 -0.00015 0.00000 0.00015
Zn15 -0.00044 -0.00015 0.00004
Zn16 -0.00327 0.00310 0.00024

Si4 moved by 0.01244 0.00837 0.00000; energy -190907.986410
Si1 0.00238 0.00010 0.00015
Si2 0.00537 0.00455 -0.00096
Si3 0.00010 0.00488 0.00052
Si4 -0.10098 -0.07945 -0.00704
Si5 0.00655 -0.00069 0.00162
Si6 0.00153 -0.00152 0.00012
Si7 -0.00140 0.00542 0.00025
Si8 0.00070 0.00096 0.00037
Cu1 -0.00047 0.00141 -0.00029
Cu2 0.00165 -0.00529 -0.00196
Cu3 0.01967 0.02350 0.02316
Cu4 0.00051 0.00054 -0.00035
Cu5 0.00120 0.00040 0.00019
Cu6 0.00119 0.00008 0.00004
Cu7 0.00130 0.00021 0.00002
Cu8 0.00088 0.00000 0.00002
Cu9 -0.00030 0.00014 -0.00033
Cu10 0.01707 0.01854 -0.01741
Cu11 0.00860 0.01207 -0.01297
Cu12 0.01148 0.01251 0.01401
Cu13 0.00031 -0.00017 0.00001
Cu14 0.00042 -0.00216 0.00035
Cu15 -0.00053 0.00056 -0.00027
Cu16 0.00011 0.00008 0.00023
Cu17 -0.00005 0.00041 -0.00010
Cu18 0.00069 0.00013 0.00030
Cu19 -0.00068 -0.00304 -0.00038
Cu20 0.00020 -0.00009 -0.00029
Zn1 -0.00218 0.00560 -0.00185
Zn2 -0.00287 -0.00077 0.00121
Zn3 -0.00022 0.00048 0.00020
Zn4 0.00048 -0.00033 0.00026
Zn5 -0.00013 0.00035 -0.00024
Zn6 0.01018 -0.00159 0.00093
Zn7 0.00365 -0.00098 -0.00011
Zn8 0.00342 0.00315 0.00046
Zn9 -0.00088 0.00227 -0.00019
Zn10 -0.00088 -0.00077 -0.00037
Zn11 -0.00047 -0.00016 0.00030
Zn12 0.01101 -0.00052 -0.00008
Zn13 0.00018 0.00009 0.00013
Zn14 -0.00011 -0.00005 -0.00012
Zn15 0.00040 -0.00029 0.00021
Zn16 0.00094 -0.00057 0.00027

Si4 moved by -0.01244 -0.00837 0.00000; energy -190907.986398
Si1 -0.00194 0.00051 -0.00084
Si2 -0.00491 -0.00447 0.00047
Si3 -0.00013 -0.00438 -0.00041
Si4 0.10079 0.07871 0.00685
Si5 -0.00668 0.00112 -0.00147
Si6 -0.00153 0.00198 -0.00021
Si7 0.00089 -0.00526 0.00024
Si8 -0.00112 -0.00037 0.00032
Cu1 0.00046 -0.00061 0.00029
Cu2 -0.00146 0.00420 0.00182
Cu3 -0.01870 -0.02206 -0.02203
Cu4 -0.00066 -0.00028 0.00017
Cu5 -0.00120 -0.00058 -0.00028
Cu6 -0.00091 -0.00012 0.00015
Cu7 -0.00123 -0.00067 0.00020
Cu8 -0.00103 -0.00050 -0.00009
Cu9 0.00021 0.00011 -0.00023
Cu10 -0.01663 -0.01755 0.01582
Cu11 -0.00918 -0.01278 0.01393
Cu12 -0.01224 -0.01292 -0.01510
Cu13 -0.00055 0.00013 -0.00018
Cu14 -0.00063 0.00220 -0.00038
Cu15 0.00071 -0.00032 0.00045
Cu16 -0.00013 0.00014 0.00009
Cu17 0.00074 -0.00057 0.00045
Cu18 -0.00056 0.00010 0.00026
Cu19 0.00055 0.00280 0.00059
Cu20 -0.00023 -0.00036 0.00006
Zn1 0.00288 -0.00604 0.00102
Zn2 0.00255 0.00131 -0.00110
Zn3 0.00038 -0.00023 -0.00009
Zn4 -0.00079 -0.00040 0.00056
Zn5 0.00006 -0.00042 -0.00045
Zn6 -0.00976 0.00134 -0.00113
Zn7 -0.00358 0.00039 0.00014
Zn8 -0.00270 -0.00307 -0.00022
Zn9 0.00072 -0.00196 0.00007
Zn10 0.00118 0.00004 -0.00045
Zn11 -0.00030 -0.00037 0.00051
Zn12 -0.01145 0.00116 0.00004
Zn13 -0.00086 -0.00006 -0.00035
Zn14 0.00007 -0.00051 0.00007
Zn15 -0.00026 0.00014 0.00004
Zn16 -0.00084 0.00048 0.00042

Cu1 moved by 0.01244 -0.00837 0.00000; energy -190907.986634
Si1 0.01286 -0.01307 -0.01511
Si2 -0.00074 0.00034 -0.00006
Si3 0.01237 -0.01009 0.01395
Si4 -0.00101 0.00011 -0.00012
Si5 -0.00001 -0.00003 -0.00024
Si6 0.00048 0.00307 0.00195
Si7 -0.00030 -0.00033 0.00051
Si8 0.00112 0.00356 -0.00308
Cu1 -0.08736 0.04563 0.00482
Cu2 -0.00118 -0.00486 -0.00028
Cu3 0.00202 -0.00160 0.00008
Cu4 0.02111 0.00198 -0.00056
Cu5 0.00075 -0.00034 0.00014
Cu6 0.00227 -0.00170 -0.00017
Cu7 -0.00091 0.00094 -0.00009
Cu8 0.00031 0.00031 0.00008
Cu9 0.00229 0.00051 -0.00067
Cu10 -0.00127 0.00094 0.00008
Cu11 0.00042 -0.00093 -0.00001
Cu12 -0.00041 -0.00047 0.00001
Cu13 0.00020 0.00071 -0.00008
Cu14 0.00067 -0.00009 0.00016
Cu15 0.02073 0.00100 0.00097
Cu16 0.00027 0.00082 0.00018
Cu17 0.00030 -0.00073 0.00021
Cu18 0.00213 0.00001 0.00081
Cu19 0.00036 0.00039 -0.00008
Cu20 0.00010 -0.00092 -0.00034
Zn1 0.00950 -0.01259 -0.01956
Zn2 -0.00053 0.00030 -0.00027
Zn3 0.00036 -0.00044 0.00003
Zn4 0.00882 -0.01543 0.01701
Zn5 0.00010 -0.00005 -0.00074
Zn6 0.00027 -0.00031 -0.00023
Zn7 0.00010 -0.00030 0.00058
Zn8 0.00082 -0.00031 0.00018
Zn9 0.00001 -0.00023 0.00035
Zn10 -0.00353 0.00137 0.00044
Zn11 -0.00373 0.00303 -0.00108
Zn12 0.00043 0.00032 -0.00013
Zn13 -0.00013 0.00012 0.00004
Zn14 -0.00023 -0.00043 0.00015
Zn15 0.00020 -0.00006 -0.00004
Zn16 -0.00001 -0.00014 0.00021

Cu1 moved by -0.01244 0.00837 0.00000; energy -190907.986626
Si1 -0.01319 0.01458 0.01555
Si2 0.00122 -0.00012 -0.00047
Si3 -0.01166 0.00972 -0.01284
Si4 0.00119 0.00025 -0.00004
Si5 -0.00014 0.00042 0.00039
Si6 -0.00034 -0.00260 -0.00196
Si7 -0.00019 0.00051 0.00000
Si8 -0.00170 -0.00300 0.00386
Cu1 0.08759 -0.04490 -0.00488
Cu2 0.00111 0.00365 0.00027
Cu3 -0.00203 0.00179 -0.00041
Cu4 -0.01994 -0.00155 0.00035
Cu5 -0.00074 0.00020 -0.00026
Cu6 -0.00202 0.00165 0.00034
Cu7 0.00098 -0.00142 0.00027
Cu8 -0.00038 -0.00078 -0.00012
Cu9 -0.00242 -0.00027 0.00010
Cu10 0.00055 -0.00109 -0.00048
Cu11 -0.00042 0.00102 0.00002
Cu12 0.00041 0.00103 -0.00002
Cu13 -0.00046 -0.00076 -0.00009
Cu14 -0.00067 -0.00008 -0.00005
Cu15 -0.02198 -0.00090 -0.00081
Cu16 -0.00025 -0.00062 0.00014
Cu17 0.00041 0.00057 0.00015
Cu18 -0.00199 0.00021 -0.00024
Cu19 -0.00029 -0.00086 0.00013
Cu20 -0.00013 0.00046 0.00012
Zn1 -0.00846 0.01154 0.01787
Zn2 0.00024 0.00025 0.00031
Zn3 -0.00021 0.00075 0.00012
Zn4 -0.00946 0.01542 -0.01709
Zn5 -0.00020 -0.00009 0.00008
Zn6 -0.00046 0.00019 -0.00005
Zn7 -0.00003 -0.00026 -0.00051
Zn8 -0.00007 0.00031 0.00002
Zn9 -0.00018 0.00053 -0.00047
Zn10 0.00371 -0.00224 -0.00141
Zn11 0.00309 -0.00345 0.00172
Zn12 -0.00014 0.00021 0.00010
Zn13 -0.00058 -0.00010 -0.00026
Zn14 0.00018 -0.00013 -0.00021
Zn15 -0.00003 -0.00008 0.00030
Zn16 0.00010 0.00001 0.00047

Cu1 moved by -0.00001 0.00000 0.01500; energy -190907.986692
Si1 -0.01219 0.01093 0.00931
Si2 0.00023 0.00068 0.00056
Si3 0.01028 -0.00709 0.00693
Si4 0.00006 -0.00031 0.00043
Si5 -0.00008 0.00070 0.00057
Si6 0.00982 0.00705 0.00656
Si7 -0.00027 -0.00049 0.00107
Si8 -0.01205 -0.00975 0.00969
Cu1 0.00591 0.00032 -0.08981
Cu2 -0.00035 -0.00046 -0.00161
Cu3 -0.00038 0.00054 -0.00086
Cu4 -0.00016 0.00079 -0.00250
Cu5 0.00008 -0.00046 -0.00038
Cu6 0.00038 -0.00025 -0.00064
Cu7 -0.00011 -0.00015 -0.00051
Cu8 -0.00005 -0.00022 -0.00019
Cu9 0.00003 -0.00055 0.00209
Cu10 -0.00043 -0.00023 -0.00075
Cu11 -0.00002 0.00004 0.00004
Cu12 0.00002 0.00028 0.00014
Cu13 0.00011 0.00020 -0.00082
Cu14 0.00005 0.00030 -0.00025
Cu15 0.00015 -0.00055 -0.00231
Cu16 -0.00036 -0.00033 -0.00055
Cu17 0.00031 0.00010 -0.00038
Cu18 0.00009 0.00078 0.00266
Cu19 0.00004 -0.00026 -0.00014
Cu20 -0.00018 -0.00034 -0.00073
Zn1 -0.01198 0.01270 0.01695
Zn2 -0.00040 0.00046 0.00022
Zn3 0.00028 0.00017 0.00035
Zn4 0.01204 -0.01475 0.01280
Zn5 -0.00012 0.00026 -0.00041
Zn6 -0.00019 -0.00015 0.00009
Zn7 0.00001 -0.00055 0.00004
Zn8 0.00039 0.00020 0.00042
Zn9 0.00010 0.00011 0.00022
Zn10 0.01283 0.01471 0.01235
Zn11 -0.01336 -0.01399 0.01839
Zn12 -0.00009 0.00008 0.00018
Zn13 -0.00033 -0.00018 0.00019
Zn14 -0.00007 -0.00003 -0.00001
Zn15 -0.00003 0.00002 0.00034
Zn16 -0.00001 -0.00037 0.00027

Cu2 moved by 0.01244 -0.00837 0.00000; energy -190907.986682
Si1 -0.00033 -0.00024 -0.00048
Si2 -0.00023 -0.00006 -0.00016
Si3 0.00138 0.00531 0.00395
Si4 0.01240 -0.01097 -0.01581
Si5 0.00046 0.00334 -0.00095
Si6 0.01632 -0.01256 0.01794
Si7 -0.00111 0.00059 0.00050
Si8 -0.00063 -0.00006 0.00017
Cu1 -0.00111 -0.00375 -0.00028
Cu2 -0.08400 0.03801 -0.00927
Cu3 0.01416 0.00159 -0.00037
Cu4 0.00010 0.00078 -0.00019
Cu5 0.00014 0.00015 -0.00002
Cu6 0.00055 -0.00053 -0.00008
Cu7 0.00054 0.00022 -0.00009
Cu8 -0.00020 -0.00047 -0.00026
Cu9 0.00000 -0.00034 -0.00008
Cu10 0.00206 0.00009 0.00025
Cu11 -0.00071 -0.00025 0.00026
Cu12 -0.00069 -0.00112 0.00077
Cu13 0.00013 0.00005 -0.00010
Cu14 0.00173 -0.00203 -0.00048
Cu15 0.00202 -0.00180 0.00053
Cu16 0.01288 0.00068 -0.00119
Cu17 0.00286 0.00017 -0.00033
Cu18 -0.00144 0.00115 0.00029
Cu19 -0.00147 0.00123 -0.00027
Cu20 0.00066 0.00034 0.00012
Zn1 -0.00303 0.00348 -0.00211
Zn2 0.01571 -0.01660 0.02289
Zn3 0.00018 0.00058 0.00033
Zn4 -0.00006 -0.00001 0.00025
Zn5 -0.00037 -0.00014 -0.00027
Zn6 0.00010 -0.00003 0.00027
Zn7 0.00059 -0.00066 0.00010
Zn8 0.00056 0.00007 0.00016
Zn9 -0.00013 0.00064 0.00001
Zn10 0.00020 -0.00024 -0.00058
Zn11 0.00928 -0.01273 -0.01929
Zn12 -0.00013 0.00668 0.00387
Zn13 0.00014 -0.00018 -0.00017
Zn14 0.00014 -0.00016 0.00010
Zn15 -0.00008 -0.00016 0.00007
Zn16 0.00039 -0.00007 -0.00002

Cu2 moved by -0.01244 0.00837 0.00000; energy -190907.986680
Si1 0.00070 0.00089 -0.00021
Si2 0.00074 0.00022 -0.00034
Si3 -0.00159 -0.00484 -0.00400
Si4 -0.01159 0.01055 0.01465
Si5 -0.00047 -0.00290 0.00096
Si6 -0.01718 0.01395 -0.01926
Si7 0.00061 -0.00044 0.00000
Si8 0.00022 0.00067 0.00054
Cu1 0.00118 0.00476 0.00029
Cu2 0.08381 -0.03908 0.00916
Cu3 -0.01319 -0.00128 0.00004
Cu4 -0.00030 -0.00056 0.00000
Cu5 -0.00008 -0.00028 -0.00010
Cu6 -0.00035 0.00049 0.00025
Cu7 -0.00052 -0.00068 0.00031
Cu8 0.00011 -0.00001 0.00020
Cu9 -0.00011 0.00056 -0.00049
Cu10 -0.00277 -0.00023 -0.00058
Cu11 0.00068 0.00030 -0.00023
Cu12 0.00068 0.00169 -0.00077
Cu13 -0.00033 -0.00011 -0.00008
Cu14 -0.00177 0.00185 0.00060
Cu15 -0.00184 0.00205 -0.00034
Cu16 -0.01387 -0.00059 0.00157
Cu17 -0.00215 -0.00034 0.00067
Cu18 0.00157 -0.00095 0.00033
Cu19 0.00153 -0.00166 0.00035
Cu20 -0.00068 -0.00079 -0.00035
Zn1 0.00365 -0.00410 0.00149
Zn2 -0.01535 0.01632 -0.02169
Zn3 0.00000 -0.00031 -0.00020
Zn4 -0.00026 -0.00071 0.00058
Zn5 0.00029 0.00005 -0.00041
Zn6 -0.00022 -0.00015 -0.00055
Zn7 -0.00045 0.00005 -0.00002
Zn8 0.00016 -0.00003 0.00007
Zn9 -0.00005 -0.00035 -0.00012
Zn10 0.00010 -0.00046 -0.00025
Zn11 -0.01034 0.01275 0.02102
Zn12 0.00063 -0.00606 -0.00376
Zn13 -0.00088 0.00025 -0.00003
Zn14 -0.00024 -0.00043 -0.00016
Zn15 0.00019 -0.00001 0.00018
Zn16 -0.00029 -0.00002 0.00067

Cu2 moved by -0.00001 0.00000 0.01500; energy -190907.986637
Si1 0.00002 -0.00005 0.00017
Si2 0.00047 -0.00029 0.00013
Si3 0.01413 0.01055 0.01021
Si4 -0.00750 0.00809 0.00720
Si5 -0.00803 -0.00819 0.00768
Si6 0.01357 -0.00951 0.00976
Si7 -0.00004 0.00046 0.00063
Si8 -0.00038 0.00066 0.00087
Cu1 -0.00033 0.00036 -0.00161
Cu2 -0.01105 -0.00069 -0.09702
Cu3 -0.00044 -0.00049 -0.00215
Cu4 -0.00043 -0.00025 -0.00080
Cu5 0.00024 0.00025 -0.00074
Cu6 0.00016 0.00018 -0.00030
Cu7 0.00008 -0.00041 -0.00004
Cu8 0.00010 -0.00056 -0.00096
Cu9 -0.00027 0.00023 -0.00092
Cu10 -0.00068 0.00069 0.00226
Cu11 0.00014 0.00005 -0.00014
Cu12 -0.00085 0.00024 0.00207
Cu13 -0.00008 -0.00022 -0.00047
Cu14 0.00019 -0.00040 -0.00061
Cu15 -0.00025 0.00047 -0.00062
Cu16 -0.00033 0.00068 -0.00185
Cu17 -0.00005 -0.00084 0.00259
Cu18 -0.00012 -0.00004 -0.00034
Cu19 0.00015 0.00012 -0.00091
Cu20 0.00006 -0.00005 -0.00027
Zn1 -0.01314 -0.01450 0.01811
Zn2 0.01488 -0.01486 0.01383
Zn3 0.00015 0.00002 0.00012
Zn4 -0.00032 -0.00023 0.00057
Zn5 -0.00002 -0.00027 -0.00032
Zn6 -0.00006 -0.00032 -0.00007
Zn7 -0.00012 -0.00028 0.00024
Zn8 0.00046 -0.00007 0.00023
Zn9 -0.00003 0.00026 0.00000
Zn10 -0.00002 -0.00049 -0.00026
Zn11 -0.01454 0.01479 0.01960
Zn12 0.01462 0.01478 0.01342
Zn13 -0.00026 0.00012 0.00001
Zn14 -0.00023 -0.00031 0.00018
Zn15 0.00007 0.00017 0.00019
Zn16 0.00010 0.00017 0.00037

Cu3 moved by -0.00001 0.00000 0.01500; energy -190907.986684
Si1 -0.00022 0.00047 -0.00002
Si2 0.00048 -0.00006 0.00013
Si3 -0.01774 0.02235 0.02009
Si4 0.01385 0.01930 0.01188
Si5 0.00030 0.00062 0.00019
Si6 -0.00045 0.00026 0.00022
Si7 0.00000 0.00063 0.00108
Si8 -0.00030 0.00045 0.00140
Cu1 0.00017 0.00019 -0.00071
Cu2 -0.00091 -0.00155 -0.00200
Cu3 0.01259 -0.02122 -0.09156
Cu4 0.00020 0.00195 -0.00041
Cu5 -0.00002 -0.00016 -0.00032
Cu6 0.00003 -0.00003 0.00024
Cu7 0.00010 -0.00041 0.00277
Cu8 -0.00011 -0.00039 -0.00088
Cu9 -0.00027 -0.00001 0.00171
Cu10 -0.00102 -0.00137 0.01091
Cu11 -0.00039 -0.00053 -0.00067
Cu12 0.00045 0.00047 -0.00091
Cu13 -0.00016 0.00013 -0.00006
Cu14 -0.00011 0.00063 0.00019
Cu15 0.00036 -0.00009 -0.00015
Cu16 -0.00005 0.00015 0.00029
Cu17 0.00035 -0.00021 0.00041
Cu18 0.00007 0.00017 -0.00064
Cu19 0.00027 -0.00081 0.00191
Cu20 -0.00003 -0.00034 0.00000
Zn1 0.00624 -0.00685 0.00398
Zn2 -0.01249 -0.01504 0.01271
Zn3 -0.00016 0.00028 0.00028
Zn4 0.00003 -0.00021 0.00058
Zn5 0.01399 0.01169 0.00894
Zn6 -0.01006 0.01061 0.00518
Zn7 0.00726 -0.00875 0.00495
Zn8 -0.01184 -0.01094 0.00642
Zn9 -0.00033 0.00032 0.00001
Zn10 0.00053 -0.00058 -0.00028
Zn11 -0.00013 -0.00061 0.00041
Zn12 -0.00012 -0.00007 0.00009
Zn13 -0.00038 0.00013 0.00021
Zn14 -0.00009 -0.00034 0.00034
Zn15 -0.00002 -0.00007 0.00044
Zn16 0.00012 -0.00015 0.00069

Cu3 moved by 0.00001 0.00000 -0.01500; energy -190907.986670
Si1 0.00064 0.00013 -0.00067
Si2 0.00004 0.00024 -0.00064
Si3 0.01685 -0.02098 -0.01931
Si4 -0.01438 -0.01963 -0.01236
Si5 -0.00045 -0.00023 -0.00003
Si6 0.00043 0.00021 -0.00032
Si7 -0.00054 -0.00049 -0.00057
Si8 -0.00013 0.00018 -0.00070
Cu1 -0.00015 0.00059 0.00070
Cu2 0.00102 0.00056 0.00200
Cu3 -0.01193 0.02150 0.09156
Cu4 -0.00035 -0.00178 0.00023
Cu5 0.00005 0.00000 0.00020
Cu6 0.00020 -0.00001 -0.00005
Cu7 -0.00007 -0.00005 -0.00253
Cu8 0.00002 -0.00008 0.00083
Cu9 0.00016 0.00025 -0.00224
Cu10 0.00045 0.00118 -0.01232
Cu11 0.00040 0.00063 0.00068
Cu12 -0.00043 0.00012 0.00091
Cu13 -0.00009 -0.00017 -0.00011
Cu14 0.00008 -0.00075 -0.00007
Cu15 -0.00020 0.00033 0.00033
Cu16 0.00006 0.00005 0.00003
Cu17 0.00035 0.00005 -0.00006
Cu18 0.00004 0.00004 0.00120
Cu19 -0.00019 0.00029 -0.00188
Cu20 0.00000 -0.00012 -0.00023
Zn1 -0.00582 0.00661 -0.00500
Zn2 0.01162 0.01499 -0.01231
Zn3 0.00035 0.00001 -0.00015
Zn4 -0.00032 -0.00053 0.00024
Zn5 -0.01360 -0.01136 -0.00943
Zn6 0.01022 -0.01109 -0.00550
Zn7 -0.00690 0.00784 -0.00477
Zn8 0.01295 0.01132 -0.00628
Zn9 0.00014 -0.00004 -0.00013
Zn10 -0.00024 -0.00014 -0.00054
Zn11 -0.00063 0.00009 0.00043
Zn12 0.00042 0.00061 -0.00012
Zn13 -0.00030 -0.00010 -0.00043
Zn14 0.00002 -0.00023 -0.00039
Zn15 0.00017 -0.00008 -0.00019
Zn16 0.00001 0.00004 0.00000

Cu3 moved by 0.01244 -0.00837 0.00000; energy -190907.986803
Si1 0.00004 -0.00032 -0.00123
Si2 0.00085 0.00031 -0.00013
Si3 0.01777 -0.02016 -0.02364
Si4 0.00004 0.00612 0.00138
Si5 0.00009 0.00030 0.00013
Si6 0.00076 -0.00061 0.00039
Si7 0.00023 0.00030 0.00007
Si8 0.00052 -0.00074 0.00090
Cu1 0.00196 -0.00140 -0.00056
Cu2 0.01277 0.00026 0.00003
Cu3 -0.06554 0.03724 0.02146
Cu4 -0.00120 -0.00293 0.00104
Cu5 0.00106 0.00050 -0.00011
Cu6 -0.00154 0.00024 0.00030
Cu7 0.00170 0.00006 0.00025
Cu8 -0.00050 -0.00086 -0.00018
Cu9 -0.00037 -0.00058 -0.00005
Cu10 -0.00185 0.00066 -0.00234
Cu11 0.00030 0.00058 0.00005
Cu12 -0.00015 -0.00002 -0.00028
Cu13 0.00010 -0.00023 -0.00008
Cu14 -0.00045 0.00059 0.00041
Cu15 0.00242 -0.00167 0.00043
Cu16 -0.00046 -0.00025 0.00014
Cu17 0.00116 0.00021 0.00025
Cu18 -0.00184 0.00162 0.00028
Cu19 -0.00075 -0.00205 -0.00006
Cu20 -0.00033 -0.00080 -0.00022
Zn1 0.00629 -0.00642 0.00754
Zn2 -0.00019 0.00528 -0.00251
Zn3 0.00008 0.00035 -0.00006
Zn4 -0.00038 -0.00054 0.00072
Zn5 0.00197 0.00601 0.00416
Zn6 0.01476 -0.01782 -0.01475
Zn7 0.00845 -0.01122 0.01048
Zn8 0.00351 0.00703 -0.00463
Zn9 -0.00015 0.00094 0.00006
Zn10 0.00007 0.00029 -0.00053
Zn11 -0.00099 -0.00061 0.00036
Zn12 0.00029 0.00058 0.00005
Zn13 -0.00023 -0.00002 -0.00001
Zn14 -0.00033 -0.00054 0.00022
Zn15 -0.00008 -0.00015 0.00003
Zn16 0.00011 0.00048 0.00025

Cu3 moved by -0.01244 0.00837 0.00000; energy -190907.986793
Si1 0.00040 0.00091 0.00056
Si2 -0.00029 -0.00014 -0.00039
Si3 -0.01857 0.02154 0.02521
Si4 0.00019 -0.00555 -0.00134
Si5 -0.00024 0.00009 0.00003
Si6 -0.00086 0.00111 -0.00052
Si7 -0.00077 -0.00015 0.00042
Si8 -0.00094 0.00140 -0.00021
Cu1 -0.00195 0.00221 0.00054
Cu2 -0.01374 -0.00136 0.00001
Cu3 0.06640 -0.03711 -0.02268
Cu4 0.00108 0.00338 -0.00122
Cu5 -0.00104 -0.00066 -0.00001
Cu6 0.00184 -0.00028 -0.00011
Cu7 -0.00170 -0.00050 -0.00001
Cu8 0.00043 0.00039 0.00013
Cu9 0.00027 0.00080 -0.00050
Cu10 0.00108 -0.00082 0.00209
Cu11 -0.00029 -0.00049 -0.00003
Cu12 0.00016 0.00057 0.00029
Cu13 -0.00035 0.00019 -0.00010
Cu14 0.00040 -0.00073 -0.00028
Cu15 -0.00223 0.00188 -0.00024
Cu16 0.00050 0.00045 0.00018
Cu17 -0.00047 -0.00038 0.00010
Cu18 0.00195 -0.00141 0.00028
Cu19 0.00084 0.00157 0.00008
Cu20 0.00030 0.00033 -0.00001
Zn1 -0.00593 0.00623 -0.00891
Zn2 -0.00002 -0.00465 0.00241
Zn3 0.00012 -0.00007 0.00018
Zn4 0.00011 -0.00020 0.00010
Zn5 -0.00220 -0.00609 -0.00489
Zn6 -0.01409 0.01669 0.01361
Zn7 -0.00787 0.01003 -0.00976
Zn8 -0.00295 -0.00697 0.00491
Zn9 -0.00004 -0.00067 -0.00019
Zn10 0.00020 -0.00101 -0.00029
Zn11 0.00021 0.00012 0.00050
Zn12 0.00000 -0.00005 -0.00009
Zn13 -0.00045 0.00004 -0.00021
Zn14 0.00026 -0.00003 -0.00027
Zn15 0.00023 0.00001 0.00022
Zn16 0.00004 -0.00061 0.00042

Cu3 moved by 0.01244 0.00837 0.00000; energy -190907.986631
Si1 0.00026 0.00016 -0.00054
Si2 0.00073 0.00084 0.00006
Si3 0.00153 -0.00558 -0.00347
Si4 0.01823 0.02314 0.02202
Si5 0.00044 0.00079 0.00017
Si6 0.00050 0.00016 0.00004
Si7 -0.00005 -0.00050 -0.00004
Si8 -0.00029 0.00070 0.00056
Cu1 0.00034 -0.00043 -0.00007
Cu2 0.01329 -0.00171 -0.00061
Cu3 -0.07896 -0.05693 -0.00170
Cu4 -0.00123 0.00261 -0.00055
Cu5 0.00264 0.00174 -0.00028
Cu6 -0.00149 -0.00031 0.00022
Cu7 0.00145 -0.00087 -0.00001
Cu8 -0.00193 -0.00147 -0.00009
Cu9 -0.00102 0.00144 0.00005
Cu10 -0.00238 -0.00134 -0.00037
Cu11 0.00191 0.00194 0.00061
Cu12 -0.00151 -0.00128 -0.00013
Cu13 0.00021 0.00007 0.00002
Cu14 -0.00082 0.00012 -0.00044
Cu15 0.00093 -0.00032 0.00024
Cu16 -0.00044 0.00043 0.00009
Cu17 0.00115 -0.00031 0.00007
Cu18 -0.00039 0.00064 0.00042
Cu19 -0.00011 0.00087 -0.00041
Cu20 -0.00018 0.00033 -0.00004
Zn1 0.00181 -0.00366 0.00206
Zn2 0.01078 0.01416 -0.01742
Zn3 0.00013 0.00055 0.00008
Zn4 -0.00016 -0.00046 0.00048
Zn5 0.01683 0.01498 0.01687
Zn6 -0.00074 -0.00435 -0.00201
Zn7 -0.00047 -0.00321 0.00145
Zn8 0.01956 0.01819 -0.01710
Zn9 -0.00029 -0.00059 0.00003
Zn10 0.00025 -0.00060 -0.00054
Zn11 -0.00078 -0.00043 0.00006
Zn12 0.00028 0.00070 -0.00021
Zn13 -0.00038 0.00006 -0.00030
Zn14 0.00014 0.00015 -0.00008
Zn15 0.00024 -0.00013 0.00041
Zn16 -0.00002 -0.00027 0.00039

Cu3 moved by -0.01244 -0.00837 0.00000; energy -190907.986634
Si1 0.00017 0.00045 -0.00015
Si2 -0.00017 -0.00066 -0.00060
Si3 -0.00142 0.00592 0.00339
Si4 -0.01910 -0.02398 -0.02366
Si5 -0.00065 -0.00043 0.00002
Si6 -0.00053 0.00031 -0.00014
Si7 -0.00049 0.00064 0.00054
Si8 -0.00014 -0.00008 0.00014
Cu1 -0.00032 0.00122 0.00006
Cu2 -0.01429 0.00081 0.00067
Cu3 0.07959 0.05694 0.00190
Cu4 0.00102 -0.00220 0.00038
Cu5 -0.00260 -0.00188 0.00015
Cu6 0.00178 0.00026 -0.00003
Cu7 -0.00145 0.00040 0.00024
Cu8 0.00185 0.00101 0.00004
Cu9 0.00092 -0.00121 -0.00059
Cu10 0.00162 0.00116 0.00006
Cu11 -0.00193 -0.00190 -0.00060
Cu12 0.00155 0.00188 0.00017
Cu13 -0.00046 -0.00013 -0.00019
Cu14 0.00081 -0.00029 0.00058
Cu15 -0.00077 0.00056 -0.00006
Cu16 0.00049 -0.00023 0.00023
Cu17 -0.00046 0.00016 0.00028
Cu18 0.00052 -0.00043 0.00014
Cu19 0.00020 -0.00134 0.00045
Cu20 0.00015 -0.00080 -0.00019
Zn1 -0.00103 0.00314 -0.00285
Zn2 -0.01159 -0.01422 0.01839
Zn3 0.00007 -0.00027 0.00006
Zn4 -0.00012 -0.00027 0.00035
Zn5 -0.01609 -0.01432 -0.01652
Zn6 0.00049 0.00427 0.00185
Zn7 0.00048 0.00268 -0.00147
Zn8 -0.01775 -0.01713 0.01622
Zn9 0.00009 0.00088 -0.00015
Zn10 0.00003 -0.00010 -0.00028
Zn11 -0.00001 -0.00007 0.00077
Zn12 -0.00001 -0.00019 0.00016
Zn13 -0.00031 -0.00004 0.00008
Zn14 -0.00021 -0.00070 0.00002
Zn15 -0.00008 0.00000 -0.00014
Zn16 0.00015 0.00016 0.00029

Cu4 moved by -0.00001 0.00000 0.01500; energy -190907.986752
Si1 -0.00011 0.00032 0.00030
Si2 0.00112 -0.00027 0.00006
Si3 -0.01727 -0.02232 0.01972
Si4 -0.00017 0.00007 0.00112
Si5 -0.00078 -0.00021 0.00049
Si6 -0.00033 0.00009 0.00004
Si7 -0.00022 0.00040 0.00181
Si8 0.01924 -0.02303 0.02189
Cu1 0.00034 0.00161 -0.00240
Cu2 0.00022 0.00000 -0.00071
Cu3 0.00040 -0.00130 -0.00047
Cu4 -0.00349 0.03350 -0.07975
Cu5 -0.00003 -0.00005 0.00009
Cu6 -0.00005 0.00020 -0.00007
Cu7 0.00005 -0.00016 -0.00077
Cu8 0.00013 -0.00010 0.00215
Cu9 -0.00024 0.00226 0.00475
Cu10 -0.00081 0.00018 0.00178
Cu11 0.00000 0.00017 -0.00035
Cu12 0.00001 0.00004 -0.00009
Cu13 -0.00067 -0.00174 -0.00057
Cu14 0.00004 -0.00008 0.00033
Cu15 0.00012 0.00008 0.00028
Cu16 0.00029 0.00026 -0.00008
Cu17 0.00030 0.00002 -0.00071
Cu18 0.00009 0.00025 0.00048
Cu19 -0.00001 -0.00006 0.00002
Cu20 0.00026 -0.00031 0.00207
Zn1 0.00418 0.00459 0.00297
Zn2 0.00025 0.00019 0.00013
Zn3 -0.00016 0.00021 -0.00006
Zn4 -0.00033 -0.00013 0.00051
Zn5 0.00994 -0.00832 0.00510
Zn6 -0.00008 -0.00015 0.00015
Zn7 -0.00005 -0.00039 0.00032
Zn8 -0.00877 0.00727 0.00515
Zn9 -0.00059 -0.00011 0.00005
Zn10 -0.00505 0.00567 0.00253
Zn11 -0.00007 -0.00013 0.00050
Zn12 0.00057 0.00027 0.00007
Zn13 -0.00035 -0.00004 0.00019
Zn14 -0.00890 -0.00644 0.00467
Zn15 0.01081 0.00785 0.00569
Zn16 0.00016 -0.00015 0.00061

Cu4 moved by 0.00001 0.00000 -0.01500; energy -190907.986784
Si1 0.00051 0.00030 -0.00099
Si2 -0.00059 0.00042 -0.00057
Si3 0.01650 0.02181 -0.01908
Si4 0.00028 0.00032 -0.00125
Si5 0.00066 0.00063 -0.00034
Si6 0.00031 0.00035 -0.00014
Si7 -0.00032 -0.00022 -0.00131
Si8 -0.02054 0.02461 -0.02176
Cu1 -0.00015 -0.00080 0.00241
Cu2 -0.00020 -0.00096 0.00071
Cu3 -0.00040 0.00155 0.00016
Cu4 0.00388 -0.03322 0.07944
Cu5 0.00005 -0.00010 -0.00021
Cu6 0.00029 -0.00024 0.00025
Cu7 -0.00002 -0.00031 0.00100
Cu8 -0.00021 -0.00038 -0.00220
Cu9 0.00021 -0.00203 -0.00514
Cu10 0.00011 -0.00036 -0.00210
Cu11 -0.00001 -0.00010 0.00035
Cu12 -0.00002 0.00053 0.00009
Cu13 0.00041 0.00160 0.00039
Cu14 -0.00007 -0.00007 -0.00021
Cu15 0.00005 0.00016 -0.00010
Cu16 -0.00030 -0.00007 0.00040
Cu17 0.00040 -0.00017 0.00106
Cu18 0.00003 -0.00002 0.00008
Cu19 0.00009 -0.00041 0.00002
Cu20 -0.00028 -0.00013 -0.00232
Zn1 -0.00367 -0.00536 -0.00396
Zn2 -0.00057 0.00036 -0.00010
Zn3 0.00035 0.00006 0.00018
Zn4 0.00003 -0.00059 0.00030
Zn5 -0.00974 0.00792 -0.00569
Zn6 -0.00006 -0.00001 -0.00040
Zn7 0.00013 -0.00018 -0.00027
Zn8 0.00981 -0.00752 -0.00503
Zn9 0.00040 0.00039 -0.00018
Zn10 0.00509 -0.00613 -0.00322
Zn11 -0.00069 -0.00041 0.00033
Zn12 -0.00025 0.00028 -0.00010
Zn13 -0.00034 0.00007 -0.00041
Zn14 0.00914 0.00609 -0.00481
Zn15 -0.01029 -0.00771 -0.00534
Zn16 -0.00003 0.00004 0.00007

Cu4 moved by 0.01244 -0.00837 0.00000; energy -190907.986654
Si1 0.00203 -0.00082 -0.00113
Si2 -0.00026 -0.00023 0.00022
Si3 0.00039 0.00276 -0.00189
Si4 0.00058 -0.00012 0.00040
Si5 -0.00033 0.00026 0.00010
Si6 0.00051 0.00055 0.00022
Si7 0.00055 -0.00085 0.00000
Si8 0.02015 -0.02454 0.02795
Cu1 0.02000 0.00229 -0.00036
Cu2 0.00020 0.00017 -0.00008
Cu3 -0.00091 -0.00279 -0.00097
Cu4 -0.08097 0.05043 -0.02114
Cu5 0.00012 0.00019 0.00012
Cu6 0.00226 -0.00190 -0.00024
Cu7 -0.00167 0.00162 0.00002
Cu8 0.00272 -0.00042 -0.00005
Cu9 -0.00161 0.00063 0.00140
Cu10 -0.00111 -0.00160 0.00007
Cu11 0.00078 -0.00025 -0.00021
Cu12 0.00028 0.00076 -0.00017
Cu13 -0.00254 -0.00589 -0.00116
Cu14 0.00029 -0.00046 -0.00003
Cu15 -0.00114 -0.00027 0.00010
Cu16 0.00084 0.00053 0.00027
Cu17 -0.00023 -0.00096 0.00022
Cu18 0.00081 0.00030 0.00014
Cu19 -0.00054 -0.00082 0.00023
Cu20 -0.00037 -0.00067 -0.00020
Zn1 0.00117 0.00175 0.00095
Zn2 0.00014 0.00081 -0.00001
Zn3 -0.00058 0.00055 -0.00010
Zn4 -0.00030 -0.00091 0.00096
Zn5 0.01391 -0.01321 0.01288
Zn6 -0.00024 0.00003 -0.00002
Zn7 -0.00006 -0.00004 -0.00001
Zn8 0.01357 -0.01142 -0.01255
Zn9 0.00044 0.00033 0.00021
Zn10 0.00537 -0.00627 -0.00766
Zn11 -0.00043 0.00018 -0.00014
Zn12 -0.00014 0.00032 -0.00004
Zn13 -0.00047 0.00002 -0.00018
Zn14 0.00272 0.00399 -0.00371
Zn15 0.00421 0.00593 0.00515
Zn16 -0.00015 0.00009 0.00045

Cu4 moved by -0.01244 0.00837 0.00000; energy -190907.986639
Si1 -0.00171 0.00146 0.00048
Si2 0.00083 0.00036 -0.00076
Si3 -0.00026 -0.00215 0.00180
Si4 -0.00046 0.00051 -0.00054
Si5 0.00024 0.00016 0.00007
Si6 -0.00054 -0.00009 -0.00031
Si7 -0.00110 0.00107 0.00053
Si8 -0.02147 0.02634 -0.02887
Cu1 -0.02133 -0.00166 0.00036
Cu2 -0.00018 -0.00115 0.00008
Cu3 0.00085 0.00275 0.00066
Cu4 0.08185 -0.05052 0.02231
Cu5 -0.00017 -0.00033 -0.00024
Cu6 -0.00199 0.00182 0.00041
Cu7 0.00170 -0.00208 0.00021
Cu8 -0.00282 -0.00005 0.00000
Cu9 0.00147 -0.00040 -0.00201
Cu10 0.00041 0.00143 -0.00039
Cu11 -0.00081 0.00034 0.00021
Cu12 -0.00027 -0.00018 0.00017
Cu13 0.00238 0.00609 0.00099
Cu14 -0.00033 0.00032 0.00015
Cu15 0.00133 0.00050 0.00008
Cu16 -0.00084 -0.00033 0.00005
Cu17 0.00094 0.00081 0.00012
Cu18 -0.00069 -0.00009 0.00042
Cu19 0.00062 0.00034 -0.00018
Cu20 0.00035 0.00020 -0.00003
Zn1 -0.00040 -0.00227 -0.00174
Zn2 -0.00048 -0.00028 0.00005
Zn3 0.00079 -0.00029 0.00023
Zn4 -0.00004 0.00022 -0.00020
Zn5 -0.01322 0.01233 -0.01273
Zn6 0.00012 -0.00019 -0.00024
Zn7 0.00016 -0.00054 0.00007
Zn8 -0.01206 0.01077 0.01195
Zn9 -0.00067 -0.00003 -0.00037
Zn10 -0.00544 0.00594 0.00731
Zn11 -0.00035 -0.00072 0.00097
Zn12 0.00047 0.00024 0.00000
Zn13 -0.00022 0.00002 -0.00005
Zn14 -0.00282 -0.00447 0.00364
Zn15 -0.00411 -0.00597 -0.00488
Zn16 0.00028 -0.00020 0.00023

Cu4 moved by 0.01244 0.00837 0.00000; energy -190907.986674
Si1 0.00106 -0.00027 -0.00085
Si2 -0.00008 0.00019 -0.00038
Si3 0.01950 0.02543 -0.02559
Si4 0.00061 0.00064 -0.00038
Si5 -0.00056 0.00081 -0.00041
Si6 0.00092 0.00086 0.00022
Si7 -0.00023 0.00092 0.00034
Si8 0.00129 -0.00504 0.00419
Cu1 0.02051 -0.00027 0.00038
Cu2 0.00194 0.00141 -0.00048
Cu3 -0.00136 0.00280 0.00111
Cu4 -0.07946 -0.04798 0.01469
Cu5 0.00009 -0.00028 0.00011
Cu6 0.00091 -0.00036 0.00000
Cu7 -0.00054 0.00055 0.00011
Cu8 0.00242 -0.00055 0.00001
Cu9 -0.00175 -0.00055 -0.00135
Cu10 -0.00080 0.00031 0.00009
Cu11 0.00065 0.00022 0.00024
Cu12 0.00025 -0.00030 -0.00003
Cu13 -0.00095 0.00673 0.00049
Cu14 0.00041 0.00016 0.00008
Cu15 -0.00112 0.00047 0.00014
Cu16 0.00234 0.00188 0.00052
Cu17 -0.00118 -0.00183 0.00024
Cu18 0.00079 -0.00010 0.00042
Cu19 -0.00053 0.00037 -0.00020
Cu20 -0.00077 0.00121 -0.00037
Zn1 0.00363 0.00391 0.00500
Zn2 -0.00005 -0.00032 0.00030
Zn3 -0.00028 0.00025 0.00007
Zn4 -0.00021 -0.00072 0.00114
Zn5 0.00120 -0.00477 0.00305
Zn6 -0.00010 -0.00014 -0.00015
Zn7 0.00009 -0.00061 0.00001
Zn8 0.00324 -0.00482 -0.00411
Zn9 -0.00014 0.00017 -0.00040
Zn10 0.00085 -0.00245 -0.00192
Zn11 -0.00055 0.00034 0.00016
Zn12 -0.00031 0.00036 0.00017
Zn13 -0.00025 -0.00003 0.00001
Zn14 0.01236 0.00908 -0.01090
Zn15 0.01587 0.01238 0.01406
Zn16 0.00025 -0.00005 0.00021

Cu4 moved by -0.01244 -0.00837 0.00000; energy -190907.986658
Si1 -0.00066 0.00089 0.00016
Si2 0.00063 -0.00004 -0.00015
Si3 -0.02033 -0.02627 0.02730
Si4 -0.00050 -0.00027 0.00023
Si5 0.00047 -0.00038 0.00058
Si6 -0.00102 -0.00043 -0.00034
Si7 -0.00032 -0.00074 0.00016
Si8 -0.00156 0.00551 -0.00332
Cu1 -0.02192 0.00120 -0.00040
Cu2 -0.00193 -0.00240 0.00047
Cu3 0.00141 -0.00278 -0.00143
Cu4 0.08029 0.04841 -0.01638
Cu5 -0.00014 0.00013 -0.00024
Cu6 -0.00067 0.00032 0.00018
Cu7 0.00057 -0.00102 0.00012
Cu8 -0.00253 0.00005 -0.00006
Cu9 0.00160 0.00076 0.00081
Cu10 0.00011 -0.00046 -0.00043
Cu11 -0.00068 -0.00015 -0.00024
Cu12 -0.00024 0.00086 0.00003
Cu13 0.00061 -0.00638 -0.00068
Cu14 -0.00044 -0.00032 0.00004
Cu15 0.00132 -0.00024 0.00004
Cu16 -0.00232 -0.00165 -0.00018
Cu17 0.00188 0.00168 0.00011
Cu18 -0.00068 0.00033 0.00015
Cu19 0.00060 -0.00086 0.00025
Cu20 0.00075 -0.00168 0.00012
Zn1 -0.00312 -0.00468 -0.00620
Zn2 -0.00030 0.00087 -0.00025
Zn3 0.00047 0.00003 0.00006
Zn4 -0.00012 0.00002 -0.00033
Zn5 -0.00141 0.00462 -0.00376
Zn6 -0.00004 -0.00002 -0.00010
Zn7 0.00000 0.00003 0.00005
Zn8 -0.00261 0.00479 0.00434
Zn9 -0.00008 0.00013 0.00028
Zn10 -0.00054 0.00171 0.00106
Zn11 -0.00023 -0.00090 0.00069
Zn12 0.00065 0.00021 -0.00022
Zn13 -0.00042 0.00007 -0.00023
Zn14 -0.01168 -0.00907 0.01013
Zn15 -0.01479 -0.01180 -0.01290
Zn16 -0.00011 -0.00005 0.00046

Cu5 moved by -0.00001 0.00000 0.01500; energy -190907.986649
Si1 0.00004 0.00049 0.00090
Si2 -0.01675 0.02277 0.02048
Si3 0.00052 0.00052 0.00037
Si4 0.00030 0.00030 0.00049
Si5 0.01312 0.01911 0.01496
Si6 0.00029 0.00115 0.00101
Si7 0.00012 0.00004 0.00101
Si8 -0.00096 0.00071 0.00055
Cu1 0.00019 0.00032 -0.00032
Cu2 -0.00031 -0.00103 -0.00067
Cu3 -0.00016 -0.00004 -0.00041
Cu4 0.00014 0.00011 0.00006
Cu5 0.00989 -0.02414 -0.09270
Cu6 0.00035 0.00161 0.00027
Cu7 -0.00049 -0.00025 0.00189
Cu8 -0.00035 -0.00260 0.00991
Cu9 -0.00015 -0.00004 0.00224
Cu10 -0.00029 -0.00021 -0.00110
Cu11 -0.00148 -0.00123 -0.00195
Cu12 -0.00021 0.00065 0.00200
Cu13 0.00015 -0.00039 -0.00030
Cu14 -0.00013 0.00003 0.00029
Cu15 0.00004 0.00003 0.00036
Cu16 -0.00010 0.00084 0.00029
Cu17 0.00070 -0.00051 0.00204
Cu18 0.00009 -0.00022 0.00032
Cu19 0.00002 -0.00022 -0.00002
Cu20 -0.00016 -0.00023 -0.00098
Zn1 0.00000 -0.00050 -0.00036
Zn2 -0.00069 0.00005 0.00020
Zn3 0.00697 -0.00881 0.00284
Zn4 0.00032 -0.00050 0.00059
Zn5 -0.01216 -0.00950 0.00554
Zn6 -0.00018 0.00001 0.00018
Zn7 0.00006 -0.00010 0.00033
Zn8 0.01430 0.00991 0.00866
Zn9 0.00004 -0.00007 0.00008
Zn10 0.00041 -0.00055 -0.00046
Zn11 -0.00078 -0.00018 0.00061
Zn12 -0.00702 -0.01066 0.00782
Zn13 -0.00025 0.00016 0.00019
Zn14 0.00795 -0.00786 0.00516
Zn15 -0.01338 0.01086 0.00703
Zn16 0.00000 0.00018 0.00060

Cu5 moved by 0.00001 0.00000 -0.01500; energy -190907.986693
Si1 0.00039 0.00010 -0.00160
Si2 0.01805 -0.02364 -0.02149
Si3 -0.00053 -0.00007 -0.00028
Si4 -0.00015 0.00012 -0.00064
Si5 -0.01266 -0.01788 -0.01445
Si6 -0.00028 -0.00068 -0.00110
Si7 -0.00063 0.00012 -0.00052
Si8 0.00054 -0.00010 0.00013
Cu1 -0.00017 0.00048 0.00031
Cu2 0.00030 0.00002 0.00067
Cu3 0.00017 0.00025 0.00010
Cu4 -0.00029 0.00012 -0.00024
Cu5 -0.00986 0.02403 0.09211
Cu6 -0.00009 -0.00160 -0.00010
Cu7 0.00051 -0.00024 -0.00170
Cu8 0.00016 0.00211 -0.00897
Cu9 0.00003 0.00028 -0.00281
Cu10 -0.00042 0.00004 0.00075
Cu11 0.00123 0.00130 0.00196
Cu12 0.00021 -0.00008 -0.00201
Cu13 -0.00039 0.00034 0.00013
Cu14 0.00009 -0.00018 -0.00017
Cu15 0.00013 0.00021 -0.00018
Cu16 0.00010 -0.00069 0.00003
Cu17 -0.00001 0.00038 -0.00167
Cu18 0.00002 0.00045 0.00024
Cu19 0.00006 -0.00025 0.00006
Cu20 0.00013 -0.00022 0.00076
Zn1 0.00076 -0.00003 -0.00045
Zn2 0.00038 0.00051 -0.00017
Zn3 -0.00653 0.00878 -0.00266
Zn4 -0.00061 -0.00023 0.00022
Zn5 0.01164 0.00908 -0.00613
Zn6 0.00003 -0.00016 -0.00043
Zn7 0.00001 -0.00048 -0.00028
Zn8 -0.01412 -0.01025 -0.00862
Zn9 -0.00022 0.00034 -0.00020
Zn10 -0.00011 -0.00017 -0.00037
Zn11 0.00003 -0.00035 0.00020
Zn12 0.00768 0.01174 -0.00810
Zn13 -0.00044 -0.00014 -0.00041
Zn14 -0.00836 0.00760 -0.00534
Zn15 0.01312 -0.01066 -0.00669
Zn16 0.00012 -0.00029 0.00009

Cu5 moved by 0.01244 -0.00837 0.00000; energy -190907.986551
Si1 0.00097 -0.00030 0.00002
Si2 0.01844 -0.02302 -0.02759
Si3 -0.00029 0.00039 0.00020
Si4 0.00058 0.00075 -0.00009
Si5 -0.00044 0.00105 -0.00049
Si6 0.00050 0.00030 -0.00008
Si7 0.00141 -0.00130 0.00066
Si8 -0.00062 -0.00012 -0.00044
Cu1 0.00081 0.00020 0.00026
Cu2 0.00020 -0.00014 -0.00001
Cu3 0.00103 0.00065 -0.00014
Cu4 0.00007 0.00032 -0.00014
Cu5 -0.09538 0.04695 0.02189
Cu6 -0.00162 -0.00115 0.00079
Cu7 -0.00044 -0.00066 0.00061
Cu8 -0.00145 0.00070 -0.00190
Cu9 0.00264 -0.00001 -0.00029
Cu10 -0.00095 -0.00103 -0.00028
Cu11 0.02890 0.00343 -0.00020
Cu12 0.00171 0.00025 0.00020
Cu13 0.00223 -0.00196 0.00012
Cu14 -0.00125 -0.00040 0.00003
Cu15 0.00040 -0.00029 0.00013
Cu16 -0.00032 0.00062 0.00046
Cu17 -0.00023 -0.00206 0.00017
Cu18 -0.00031 -0.00040 0.00016
Cu19 0.00052 0.00011 0.00000
Cu20 -0.00179 0.00160 -0.00012
Zn1 0.00006 -0.00013 -0.00056
Zn2 -0.00015 0.00064 0.00028
Zn3 0.00952 -0.01234 0.01158
Zn4 0.00011 0.00050 0.00041
Zn5 0.00450 0.00697 -0.00582
Zn6 -0.00028 0.00013 -0.00018
Zn7 -0.00014 -0.00026 0.00010
Zn8 0.00401 0.00622 0.00576
Zn9 -0.00007 -0.00052 -0.00065
Zn10 -0.00043 -0.00019 -0.00011
Zn11 0.00003 0.00059 0.00061
Zn12 -0.00044 0.00122 -0.00006
Zn13 -0.00052 0.00035 0.00002
Zn14 0.00978 -0.01069 0.01121
Zn15 0.01876 -0.01711 -0.01679
Zn16 -0.00006 0.00013 0.00023

Cu5 moved by -0.01244 0.00837 0.00000; energy -190907.986607
Si1 -0.00055 0.00085 -0.00070
Si2 -0.01718 0.02200 0.02560
Si3 0.00024 0.00005 -0.00009
Si4 -0.00043 -0.00035 -0.00006
Si5 0.00023 -0.00076 0.00051
Si6 -0.00049 0.00019 -0.00001
Si7 -0.00183 0.00144 -0.00012
Si8 0.00018 0.00075 0.00110
Cu1 -0.00078 0.00059 -0.00027
Cu2 -0.00021 -0.00086 0.00000
Cu3 -0.00102 -0.00045 -0.00017
Cu4 -0.00015 -0.00010 -0.00004
Cu5 0.09399 -0.04666 -0.02130
Cu6 0.00183 0.00104 -0.00061
Cu7 0.00046 0.00021 -0.00037
Cu8 0.00138 -0.00117 0.00176
Cu9 -0.00274 0.00022 -0.00028
Cu10 0.00024 0.00085 -0.00007
Cu11 -0.02723 -0.00308 0.00015
Cu12 -0.00173 0.00032 -0.00022
Cu13 -0.00250 0.00195 -0.00031
Cu14 0.00120 0.00026 0.00009
Cu15 -0.00024 0.00052 0.00005
Cu16 0.00034 -0.00040 -0.00015
Cu17 0.00093 0.00190 0.00019
Cu18 0.00044 0.00063 0.00040
Cu19 -0.00046 -0.00057 0.00004
Cu20 0.00177 -0.00205 -0.00010
Zn1 0.00069 -0.00040 -0.00026
Zn2 -0.00014 -0.00007 -0.00024
Zn3 -0.00880 0.01186 -0.01078
Zn4 -0.00037 -0.00123 0.00039
Zn5 -0.00454 -0.00719 0.00514
Zn6 0.00013 -0.00029 -0.00008
Zn7 0.00021 -0.00032 -0.00005
Zn8 -0.00325 -0.00628 -0.00555
Zn9 -0.00007 0.00078 0.00046
Zn10 0.00071 -0.00052 -0.00071
Zn11 -0.00078 -0.00110 0.00021
Zn12 0.00071 -0.00074 0.00011
Zn13 -0.00018 -0.00031 -0.00024
Zn14 -0.01050 0.01075 -0.01204
Zn15 -0.01970 0.01797 0.01815
Zn16 0.00016 -0.00023 0.00045

Cu5 moved by 0.01244 0.00837 0.00000; energy -190907.986497
Si1 0.00032 0.00106 -0.00045
Si2 0.00014 -0.00176 -0.00075
Si3 -0.00041 0.00086 0.00065
Si4 0.00097 0.00120 0.00023
Si5 0.01786 0.02395 0.02240
Si6 0.00073 -0.00012 0.00003
Si7 0.00073 -0.00060 0.00035
Si8 -0.00039 0.00033 0.00017
Cu1 0.00063 0.00049 -0.00016
Cu2 0.00166 0.00160 0.00036
Cu3 0.00263 0.00187 -0.00023
Cu4 0.00011 -0.00014 -0.00011
Cu5 -0.09897 -0.05251 -0.00571
Cu6 -0.00010 0.00091 -0.00041
Cu7 -0.00073 0.00118 0.00014
Cu8 -0.00159 -0.00119 0.00060
Cu9 0.00232 -0.00015 -0.00052
Cu10 -0.00191 -0.00169 -0.00019
Cu11 0.03025 -0.00088 -0.00171
Cu12 0.00196 -0.00009 -0.00017
Cu13 0.00068 -0.00042 -0.00004
Cu14 -0.00125 0.00026 -0.00009
Cu15 0.00050 0.00036 0.00014
Cu16 -0.00092 0.00016 -0.00031
Cu17 0.00005 0.00089 -0.00020
Cu18 -0.00038 0.00066 0.00046
Cu19 0.00046 -0.00059 -0.00002
Cu20 -0.00059 0.00059 -0.00001
Zn1 -0.00018 -0.00016 -0.00082
Zn2 -0.00044 0.00078 -0.00008
Zn3 -0.00014 -0.00179 0.00083
Zn4 0.00021 -0.00066 0.00043
Zn5 0.01825 0.01484 -0.01599
Zn6 -0.00008 -0.00031 -0.00011
Zn7 0.00004 -0.00017 -0.00001
Zn8 0.01717 0.01286 0.01639
Zn9 0.00009 -0.00035 -0.00064
Zn10 -0.00012 -0.00034 -0.00040
Zn11 -0.00029 -0.00112 0.00024
Zn12 0.00741 0.01170 -0.01298
Zn13 -0.00046 -0.00036 -0.00002
Zn14 0.00125 -0.00421 0.00301
Zn15 0.00248 -0.00669 -0.00451
Zn16 0.00007 -0.00023 0.00023

Cu5 moved by -0.01244 -0.00837 0.00000; energy -190907.986568
Si1 0.00012 -0.00048 -0.00025
Si2 0.00028 0.00203 0.00043
Si3 0.00036 -0.00042 -0.00052
Si4 -0.00076 -0.00077 -0.00042
Si5 -0.01720 -0.02221 -0.02084
Si6 -0.00072 0.00061 -0.00013
Si7 -0.00123 0.00076 0.00015
Si8 -0.00004 0.00029 0.00051
Cu1 -0.00060 0.00033 0.00015
Cu2 -0.00165 -0.00257 -0.00036
Cu3 -0.00264 -0.00169 -0.00008
Cu4 -0.00020 0.00037 -0.00007
Cu5 0.09785 0.05214 0.00492
Cu6 0.00039 -0.00110 0.00058
Cu7 0.00076 -0.00164 0.00006
Cu8 0.00153 0.00074 -0.00068
Cu9 -0.00240 0.00040 -0.00005
Cu10 0.00120 0.00150 -0.00016
Cu11 -0.02840 0.00079 0.00163
Cu12 -0.00197 0.00065 0.00017
Cu13 -0.00092 0.00037 -0.00014
Cu14 0.00120 -0.00041 0.00022
Cu15 -0.00034 -0.00010 0.00003
Cu16 0.00090 0.00004 0.00061
Cu17 0.00065 -0.00107 0.00056
Cu18 0.00051 -0.00042 0.00011
Cu19 -0.00040 0.00012 0.00007
Cu20 0.00055 -0.00104 -0.00022
Zn1 0.00093 -0.00038 -0.00001
Zn2 0.00016 -0.00020 0.00015
Zn3 0.00027 0.00212 -0.00078
Zn4 -0.00048 -0.00009 0.00038
Zn5 -0.01951 -0.01585 0.01637
Zn6 -0.00007 0.00015 -0.00015
Zn7 0.00003 -0.00042 0.00006
Zn8 -0.01741 -0.01354 -0.01720
Zn9 -0.00025 0.00062 0.00050
Zn10 0.00041 -0.00038 -0.00042
Zn11 -0.00045 0.00057 0.00058
Zn12 -0.00677 -0.01057 0.01224
Zn13 -0.00023 0.00038 -0.00020
Zn14 -0.00126 0.00366 -0.00303
Zn15 -0.00222 0.00659 0.00473
Zn16 0.00004 0.00013 0.00046

Cu6 moved by -0.00001 0.00000 0.01500; energy -190907.986738
Si1 0.01571 -0.01570 0.01388
Si2 -0.01448 -0.01687 0.01111
Si3 0.00037 0.00012 0.00059
Si4 0.00004 0.00013 0.00039
Si5 -0.00014 -0.00008 0.00099
Si6 0.00018 0.00019 0.00112
Si7 -0.00090 -0.00023 0.00044
Si8 0.00070 -0.00006 0.00096
Cu1 -0.00016 0.00064 -0.00074
Cu2 -0.00010 -0.00035 -0.00039
Cu3 0.00021 0.00003 -0.00001
Cu4 -0.00033 0.00032 -0.00025
Cu5 0.00014 -0.00117 0.00013
Cu6 -0.00797 0.00900 -0.08409
Cu7 0.00016 0.00093 0.00582
Cu8 -0.00040 -0.00009 0.00181
Cu9 0.00001 0.00006 -0.00123
Cu10 -0.00051 0.00024 0.00250
Cu11 0.00036 0.00052 -0.00036
Cu12 -0.00027 0.00028 -0.00079
Cu13 -0.00013 -0.00002 0.00021
Cu14 0.00014 0.00008 -0.00016
Cu15 -0.00022 -0.00132 -0.00039
Cu16 0.00007 0.00002 0.00018
Cu17 0.00035 0.00001 0.00023
Cu18 0.00028 -0.00008 0.00254
Cu19 0.00003 -0.00016 -0.00087
Cu20 -0.00007 -0.00011 0.00019
Zn1 -0.00001 -0.00036 -0.00036
Zn2 -0.00005 0.00005 0.00033
Zn3 0.01919 0.01499 0.01124
Zn4 -0.01121 0.00834 0.00721
Zn5 -0.00938 0.00980 0.00517
Zn6 0.01231 0.01120 0.00705
Zn7 -0.01209 -0.01037 0.00739
Zn8 0.00909 -0.00987 0.00572
Zn9 -0.00015 0.00040 0.00021
Zn10 -0.00015 -0.00009 -0.00013
Zn11 -0.00084 -0.00014 0.00044
Zn12 0.00047 0.00003 0.00008
Zn13 -0.00028 -0.00004 0.00022
Zn14 -0.00011 -0.00018 0.00034
Zn15 0.00015 -0.00015 0.00052
Zn16 -0.00001 0.00006 0.00072

Cu6 moved by 0.00001 0.00000 -0.01500; energy -190907.986728
Si1 -0.01458 0.01564 -0.01413
Si2 0.01565 0.01774 -0.01194
Si3 -0.00038 0.00036 -0.00050
Si4 0.00008 0.00026 -0.00054
Si5 0.00003 0.00050 -0.00085
Si6 -0.00017 0.00025 -0.00121
Si7 0.00040 0.00042 0.00007
Si8 -0.00110 0.00064 -0.00028
Cu1 0.00014 0.00018 0.00073
Cu2 0.00011 -0.00063 0.00039
Cu3 -0.00019 0.00016 -0.00030
Cu4 0.00017 -0.00009 0.00007
Cu5 -0.00011 0.00098 -0.00025
Cu6 0.00721 -0.00924 0.08428
Cu7 -0.00017 -0.00137 -0.00580
Cu8 0.00030 -0.00036 -0.00189
Cu9 -0.00012 0.00018 0.00066
Cu10 -0.00016 -0.00040 -0.00285
Cu11 -0.00038 -0.00048 0.00038
Cu12 0.00024 0.00026 0.00080
Cu13 -0.00012 -0.00002 -0.00039
Cu14 -0.00017 -0.00022 0.00028
Cu15 0.00037 0.00165 0.00057
Cu16 -0.00007 0.00018 0.00014
Cu17 0.00035 -0.00017 0.00012
Cu18 -0.00017 0.00030 -0.00195
Cu19 0.00005 -0.00032 0.00091
Cu20 0.00004 -0.00036 -0.00042
Zn1 0.00076 -0.00015 -0.00046
Zn2 -0.00027 0.00049 -0.00030
Zn3 -0.01832 -0.01419 -0.01087
Zn4 0.01142 -0.00943 -0.00664
Zn5 0.00893 -0.00955 -0.00576
Zn6 -0.01290 -0.01176 -0.00741
Zn7 0.01173 0.00942 -0.00721
Zn8 -0.00870 0.01026 -0.00558
Zn9 -0.00002 -0.00011 -0.00034
Zn10 0.00045 -0.00065 -0.00067
Zn11 0.00008 -0.00038 0.00038
Zn12 -0.00016 0.00051 -0.00011
Zn13 -0.00041 0.00007 -0.00044
Zn14 0.00003 -0.00040 -0.00040
Zn15 -0.00001 0.00000 -0.00027
Zn16 0.00013 -0.00017 -0.00003

Cu6 moved by 0.01244 -0.00837 0.00000; energy -190907.986775
Si1 0.01965 -0.01673 0.01851
Si2 0.00156 0.00414 -0.00075
Si3 0.00033 -0.00051 0.00068
Si4 0.00091 0.00037 -0.00005
Si5 0.00025 0.00018 0.00038
Si6 0.00080 -0.00059 -0.00032
Si7 -0.00031 -0.00021 0.00011
Si8 0.00013 0.00006 0.00024
Cu1 0.00205 -0.00142 0.00032
Cu2 0.00056 -0.00087 -0.00008
Cu3 -0.00168 0.00040 -0.00022
Cu4 0.00210 -0.00161 -0.00035
Cu5 -0.00092 0.00001 -0.00078
Cu6 -0.06853 0.04132 -0.01170
Cu7 -0.00206 0.00020 0.00131
Cu8 -0.00104 -0.00168 0.00021
Cu9 -0.00183 0.00178 -0.00038
Cu10 0.00131 0.00013 -0.00032
Cu11 0.00034 0.00077 -0.00014
Cu12 -0.00002 -0.00052 0.00030
Cu13 -0.00003 -0.00037 -0.00009
Cu14 0.00078 0.00031 0.00008
Cu15 -0.00139 -0.00760 -0.00130
Cu16 0.00025 -0.00014 0.00022
Cu17 0.00005 -0.00051 0.00027
Cu18 -0.00050 -0.00050 0.00036
Cu19 -0.00038 -0.00073 0.00016
Cu20 0.00062 -0.00020 -0.00020
Zn1 0.00008 -0.00016 -0.00081
Zn2 0.00012 0.00058 -0.00005
Zn3 0.00591 0.00891 0.00630
Zn4 0.01254 -0.00873 -0.01210
Zn5 0.01162 -0.01347 -0.01265
Zn6 0.00274 0.00640 0.00434
Zn7 0.00241 0.00518 -0.00382
Zn8 0.01172 -0.01445 0.01219
Zn9 0.00078 0.00062 -0.00037
Zn10 0.00001 -0.00091 -0.00018
Zn11 -0.00055 0.00027 0.00027
Zn12 0.00006 0.00093 0.00001
Zn13 -0.00054 -0.00022 0.00013
Zn14 0.00023 0.00007 0.00006
Zn15 0.00017 -0.00014 0.00015
Zn16 -0.00031 -0.00036 0.00006

Cu6 moved by -0.01244 0.00837 0.00000; energy -190907.986755
Si1 -0.01833 0.01642 -0.01787
Si2 -0.00114 -0.00405 0.00036
Si3 -0.00038 0.00100 -0.00055
Si4 -0.00082 0.00001 -0.00012
Si5 -0.00037 0.00024 -0.00024
Si6 -0.00080 0.00100 0.00023
Si7 -0.00019 0.00039 0.00041
Si8 -0.00047 0.00051 0.00040
Cu1 -0.00205 0.00222 -0.00034
Cu2 -0.00052 -0.00012 0.00008
Cu3 0.00163 -0.00022 -0.00009
Cu4 -0.00229 0.00188 0.00018
Cu5 0.00099 -0.00009 0.00065
Cu6 0.06854 -0.04128 0.01114
Cu7 0.00214 -0.00068 -0.00104
Cu8 0.00095 0.00118 -0.00028
Cu9 0.00173 -0.00155 -0.00019
Cu10 -0.00197 -0.00032 -0.00003
Cu11 -0.00035 -0.00070 0.00015
Cu12 0.00000 0.00109 -0.00030
Cu13 -0.00023 0.00033 -0.00008
Cu14 -0.00081 -0.00045 0.00004
Cu15 0.00147 0.00745 0.00147
Cu16 -0.00024 0.00033 0.00011
Cu17 0.00065 0.00036 0.00007
Cu18 0.00060 0.00073 0.00021
Cu19 0.00045 0.00025 -0.00012
Cu20 -0.00063 -0.00025 -0.00003
Zn1 0.00066 -0.00034 -0.00001
Zn2 -0.00045 -0.00004 0.00009
Zn3 -0.00582 -0.00853 -0.00616
Zn4 -0.01217 0.00757 0.01208
Zn5 -0.01245 0.01418 0.01280
Zn6 -0.00277 -0.00658 -0.00456
Zn7 -0.00226 -0.00581 0.00385
Zn8 -0.01168 0.01533 -0.01276
Zn9 -0.00094 -0.00032 0.00024
Zn10 0.00032 0.00015 -0.00059
Zn11 -0.00019 -0.00079 0.00055
Zn12 0.00026 -0.00036 -0.00004
Zn13 -0.00015 0.00025 -0.00035
Zn14 -0.00032 -0.00063 -0.00012
Zn15 -0.00004 0.00001 0.00011
Zn16 0.00043 0.00025 0.00063

Cu6 moved by 0.01244 0.00837 0.00000; energy -190907.986646
Si1 0.00370 -0.00358 0.00174
Si2 0.02005 0.01986 -0.02060
Si3 0.00051 0.00019 -0.00004
Si4 0.00068 0.00090 -0.00037
Si5 0.00008 -0.00037 0.00017
Si6 -0.00013 0.00054 -0.00027
Si7 -0.00031 0.00017 0.00025
Si8 0.00004 0.00065 0.00046
Cu1 0.00042 -0.00047 0.00007
Cu2 0.00017 -0.00043 0.00015
Cu3 -0.00169 -0.00014 -0.00023
Cu4 0.00064 -0.00011 -0.00011
Cu5 -0.00102 0.00214 0.00103
Cu6 -0.08022 -0.05851 -0.00103
Cu7 -0.00234 -0.00096 -0.00031
Cu8 -0.00049 0.00032 0.00037
Cu9 -0.00038 0.00064 -0.00034
Cu10 0.00098 -0.00091 -0.00004
Cu11 0.00200 0.00209 -0.00064
Cu12 -0.00118 -0.00122 0.00019
Cu13 0.00001 0.00026 -0.00010
Cu14 0.00235 0.00186 0.00048
Cu15 -0.00169 0.00502 0.00058
Cu16 0.00032 0.00018 0.00005
Cu17 0.00007 0.00040 0.00002
Cu18 -0.00099 0.00128 -0.00017
Cu19 -0.00180 -0.00170 0.00008
Cu20 0.00068 -0.00036 -0.00003
Zn1 0.00032 -0.00034 -0.00049
Zn2 0.00026 0.00068 -0.00002
Zn3 0.02312 0.01632 0.02167
Zn4 0.00353 -0.00549 -0.00350
Zn5 0.00035 -0.00417 -0.00274
Zn6 0.01667 0.01614 0.01552
Zn7 0.01510 0.01316 -0.01394
Zn8 -0.00037 -0.00358 0.00159
Zn9 0.00086 0.00077 -0.00023
Zn10 0.00021 -0.00067 0.00003
Zn11 -0.00047 -0.00047 0.00037
Zn12 -0.00016 -0.00031 0.00022
Zn13 0.00005 0.00019 -0.00041
Zn14 -0.00001 -0.00036 -0.00020
Zn15 -0.00018 0.00017 0.00032
Zn16 0.00024 0.00023 0.00047

Cu6 moved by -0.01244 -0.00837 0.00000; energy -190907.986597
Si1 -0.00336 0.00424 -0.00250
Si2 -0.01853 -0.01854 0.01867
Si3 -0.00054 0.00029 0.00015
Si4 -0.00060 -0.00053 0.00017
Si5 -0.00020 0.00079 -0.00003
Si6 0.00015 -0.00010 0.00019
Si7 -0.00015 0.00003 0.00030
Si8 -0.00044 -0.00005 0.00021
Cu1 -0.00043 0.00128 -0.00008
Cu2 -0.00012 -0.00054 -0.00014
Cu3 0.00165 0.00034 -0.00008
Cu4 -0.00079 0.00035 -0.00007
Cu5 0.00102 -0.00216 -0.00113
Cu6 0.07996 0.05839 0.00147
Cu7 0.00241 0.00050 0.00053
Cu8 0.00038 -0.00081 -0.00043
Cu9 0.00026 -0.00040 -0.00023
Cu10 -0.00164 0.00076 -0.00030
Cu11 -0.00198 -0.00198 0.00065
Cu12 0.00115 0.00175 -0.00014
Cu13 -0.00027 -0.00030 -0.00008
Cu14 -0.00240 -0.00203 -0.00037
Cu15 0.00193 -0.00503 -0.00039
Cu16 -0.00032 0.00003 0.00027
Cu17 0.00063 -0.00054 0.00032
Cu18 0.00110 -0.00103 0.00074
Cu19 0.00188 0.00123 -0.00004
Cu20 -0.00070 -0.00011 -0.00020
Zn1 0.00043 -0.00018 -0.00033
Zn2 -0.00060 -0.00014 0.00007
Zn3 -0.02182 -0.01523 -0.02022
Zn4 -0.00385 0.00470 0.00429
Zn5 -0.00037 0.00404 0.00199
Zn6 -0.01781 -0.01724 -0.01685
Zn7 -0.01590 -0.01451 0.01495
Zn8 0.00115 0.00357 -0.00129
Zn9 -0.00100 -0.00046 0.00008
Zn10 0.00012 -0.00008 -0.00084
Zn11 -0.00027 -0.00008 0.00044
Zn12 0.00049 0.00085 -0.00025
Zn13 -0.00076 -0.00019 0.00019
Zn14 -0.00007 -0.00021 0.00015
Zn15 0.00032 -0.00032 -0.00007
Zn16 -0.00013 -0.00037 0.00021

Cu7 moved by -0.00001 0.00000 0.01500; energy -190907.986792
Si1 -0.01143 0.01282 0.00570
Si2 0.01257 0.01295 0.00799
Si3 0.00016 0.00034 0.00082
Si4 -0.00010 0.00028 0.00052
Si5 -0.00012 0.00044 0.00104
Si6 0.00025 0.00021 0.00126
Si7 0.00069 0.00051 0.00025
Si8 -0.00074 0.00041 0.00061
Cu1 -0.00026 0.00036 -0.00061
Cu2 0.00002 -0.00011 -0.00015
Cu3 0.00001 -0.00013 0.00249
Cu4 -0.00014 0.00019 -0.00098
Cu5 0.00034 -0.00046 0.00175
Cu6 0.00062 -0.00146 0.00600
Cu7 -0.00230 -0.00463 -0.07429
Cu8 -0.00023 0.00045 -0.00036
Cu9 0.00005 -0.00011 -0.00083
Cu10 -0.00047 -0.00005 -0.00061
Cu11 0.00039 0.00031 -0.00061
Cu12 -0.00051 -0.00026 -0.00058
Cu13 -0.00012 -0.00017 0.00022
Cu14 0.00004 -0.00018 -0.00080
Cu15 -0.00012 0.00025 0.00227
Cu16 -0.00001 -0.00006 0.00027
Cu17 0.00034 0.00007 0.00026
Cu18 0.00012 0.00100 -0.00015
Cu19 -0.00009 -0.00046 -0.00052
Cu20 -0.00002 -0.00023 0.00018
Zn1 0.00035 0.00007 -0.00029
Zn2 -0.00015 0.00060 0.00040
Zn3 -0.01375 -0.00986 0.00638
Zn4 0.01541 -0.01172 0.00512
Zn5 0.01000 -0.01108 0.00878
Zn6 -0.01071 -0.01090 0.00811
Zn7 0.01060 0.00972 0.00890
Zn8 -0.01007 0.01235 0.00935
Zn9 -0.00039 -0.00029 0.00028
Zn10 0.00026 -0.00084 -0.00022
Zn11 -0.00012 -0.00007 0.00036
Zn12 -0.00011 0.00038 -0.00001
Zn13 -0.00033 0.00006 0.00025
Zn14 -0.00003 -0.00035 0.00024
Zn15 0.00003 -0.00016 0.00052
Zn16 0.00008 -0.00017 0.00069

Cu7 moved by 0.00001 0.00000 -0.01500; energy -190907.986823
Si1 0.01235 -0.01265 -0.00651
Si2 -0.01150 -0.01231 -0.00827
Si3 -0.00017 0.00015 -0.00074
Si4 0.00022 0.00012 -0.00065
Si5 0.00000 -0.00002 -0.00089
Si6 -0.00024 0.00024 -0.00135
Si7 -0.00120 -0.00033 0.00024
Si8 0.00035 0.00016 0.00009
Cu1 0.00024 0.00046 0.00063
Cu2 -0.00002 -0.00088 0.00016
Cu3 0.00000 0.00033 -0.00281
Cu4 -0.00002 0.00004 0.00079
Cu5 -0.00030 0.00034 -0.00185
Cu6 -0.00029 0.00140 -0.00562
Cu7 0.00200 0.00398 0.07438
Cu8 0.00014 -0.00099 0.00032
Cu9 -0.00015 0.00034 0.00027
Cu10 -0.00014 -0.00012 0.00026
Cu11 -0.00042 -0.00026 0.00059
Cu12 0.00048 0.00080 0.00057
Cu13 -0.00012 0.00013 -0.00039
Cu14 -0.00007 0.00003 0.00093
Cu15 0.00027 -0.00004 -0.00211
Cu16 0.00002 0.00026 0.00005
Cu17 0.00036 -0.00023 0.00009
Cu18 -0.00001 -0.00068 0.00072
Cu19 0.00019 -0.00001 0.00056
Cu20 -0.00001 -0.00023 -0.00041
Zn1 0.00040 -0.00057 -0.00052
Zn2 -0.00017 -0.00006 -0.00038
Zn3 0.01442 0.01047 -0.00640
Zn4 -0.01531 0.01070 -0.00429
Zn5 -0.01057 0.01149 -0.00970
Zn6 0.01014 0.01029 -0.00815
Zn7 -0.01099 -0.01075 -0.00907
Zn8 0.01034 -0.01181 -0.00891
Zn9 0.00021 0.00058 -0.00039
Zn10 0.00005 0.00010 -0.00062
Zn11 -0.00065 -0.00046 0.00045
Zn12 0.00042 0.00017 -0.00001
Zn13 -0.00036 -0.00002 -0.00049
Zn14 -0.00004 -0.00023 -0.00028
Zn15 0.00010 0.00001 -0.00028
Zn16 0.00003 0.00007 0.00000

Cu7 moved by 0.01244 -0.00837 0.00000; energy -190907.986694
Si1 0.01597 -0.01339 -0.01715
Si2 0.00282 0.00475 0.00168
Si3 0.00113 -0.00006 0.00014
Si4 0.00098 0.00025 -0.00028
Si5 0.00014 0.00003 -0.00051
Si6 0.00025 0.00002 0.00039
Si7 -0.00060 -0.00048 0.00062
Si8 -0.00117 0.00045 -0.00002
Cu1 -0.00105 0.00145 -0.00015
Cu2 0.00064 0.00012 0.00016
Cu3 0.00172 0.00036 0.00001
Cu4 -0.00209 0.00150 -0.00011
Cu5 -0.00091 -0.00123 -0.00047
Cu6 -0.00203 0.00037 -0.00044
Cu7 -0.07806 0.04736 0.00072
Cu8 -0.00111 -0.00184 0.00054
Cu9 0.00180 -0.00206 0.00004
Cu10 0.00648 -0.00007 -0.00042
Cu11 0.00019 -0.00029 0.00001
Cu12 0.00038 0.00089 0.00011
Cu13 0.00050 0.00001 -0.00007
Cu14 -0.00031 -0.00048 -0.00006
Cu15 -0.00015 -0.00052 0.00025
Cu16 -0.00025 -0.00057 0.00009
Cu17 0.00031 -0.00016 0.00016
Cu18 -0.00232 -0.00706 0.00091
Cu19 0.00042 0.00005 0.00006
Cu20 0.00057 -0.00037 -0.00012
Zn1 0.00077 -0.00059 -0.00052
Zn2 0.00046 0.00047 0.00018
Zn3 0.00606 0.00771 -0.00552
Zn4 0.02471 -0.01589 0.01983
Zn5 0.01092 -0.01322 0.01441
Zn6 0.00062 0.00412 -0.00274
Zn7 0.00098 0.00371 0.00266
Zn8 0.01141 -0.01449 -0.01463
Zn9 0.00020 0.00038 0.00018
Zn10 0.00038 -0.00072 -0.00051
Zn11 -0.00057 -0.00007 0.00023
Zn12 0.00001 0.00058 0.00004
Zn13 -0.00045 -0.00008 -0.00025
Zn14 0.00028 -0.00022 -0.00025
Zn15 0.00017 -0.00035 0.00025
Zn16 -0.00021 -0.00034 0.00052

Cu7 moved by -0.01244 0.00837 0.00000; energy -190907.986670
Si1 -0.01463 0.01314 0.01542
Si2 -0.00235 -0.00462 -0.00225
Si3 -0.00118 0.00054 -0.00010
Si4 -0.00088 0.00015 0.00014
Si5 -0.00024 0.00039 0.00066
Si6 -0.00023 0.00041 -0.00047
Si7 0.00009 0.00065 -0.00013
Si8 0.00082 0.00011 0.00075
Cu1 0.00103 -0.00061 0.00021
Cu2 -0.00064 -0.00111 -0.00015
Cu3 -0.00168 -0.00018 -0.00033
Cu4 0.00193 -0.00125 -0.00007
Cu5 0.00094 0.00106 0.00036
Cu6 0.00225 -0.00039 0.00058
Cu7 0.07754 -0.04747 -0.00043
Cu8 0.00107 0.00149 -0.00057
Cu9 -0.00189 0.00228 -0.00061
Cu10 -0.00795 -0.00012 0.00008
Cu11 -0.00021 0.00036 -0.00002
Cu12 -0.00040 -0.00033 -0.00012
Cu13 -0.00074 -0.00004 -0.00011
Cu14 0.00026 0.00032 0.00018
Cu15 0.00030 0.00076 -0.00009
Cu16 0.00024 0.00077 0.00023
Cu17 0.00039 0.00000 0.00019
Cu18 0.00234 0.00696 -0.00033
Cu19 -0.00032 -0.00051 -0.00002
Cu20 -0.00059 -0.00009 -0.00011
Zn1 -0.00005 0.00008 -0.00028
Zn2 -0.00079 0.00008 -0.00015
Zn3 -0.00588 -0.00732 0.00559
Zn4 -0.02366 0.01428 -0.01786
Zn5 -0.01161 0.01382 -0.01600
Zn6 -0.00065 -0.00424 0.00240
Zn7 -0.00082 -0.00428 -0.00256
Zn8 -0.01126 0.01529 0.01574
Zn9 -0.00034 -0.00008 -0.00028
Zn10 -0.00003 -0.00003 -0.00036
Zn11 -0.00018 -0.00047 0.00056
Zn12 0.00032 -0.00001 -0.00006
Zn13 -0.00024 0.00011 0.00002
Zn14 -0.00037 -0.00033 0.00022
Zn15 -0.00004 0.00022 -0.00002
Zn16 0.00032 0.00022 0.00017

Cu7 moved by 0.01244 0.00837 0.00000; energy -190907.986732
Si1 0.00269 -0.00469 -0.00253
Si2 0.01691 0.01449 0.01486
Si3 0.00064 0.00031 0.00020
Si4 0.00121 0.00077 -0.00005
Si5 -0.00018 -0.00015 0.00010
Si6 -0.00028 0.00074 0.00013
Si7 -0.00115 -0.00028 0.00058
Si8 -0.00063 0.00094 -0.00001
Cu1 0.00021 0.00095 -0.00006
Cu2 0.00056 -0.00089 -0.00004
Cu3 0.00148 -0.00054 -0.00019
Cu4 -0.00032 0.00043 -0.00002
Cu5 -0.00026 0.00062 -0.00047
Cu6 -0.00222 -0.00082 0.00087
Cu7 -0.07447 -0.04260 -0.00426
Cu8 -0.00105 0.00478 -0.00119
Cu9 0.00017 -0.00020 -0.00031
Cu10 0.00606 -0.00056 -0.00035
Cu11 -0.00083 -0.00088 0.00030
Cu12 0.00242 0.00201 0.00067
Cu13 0.00057 -0.00015 -0.00021
Cu14 -0.00208 -0.00148 -0.00005
Cu15 -0.00083 0.00137 0.00035
Cu16 -0.00024 0.00056 0.00021
Cu17 0.00044 -0.00020 0.00026
Cu18 -0.00115 0.00361 -0.00010
Cu19 0.00213 0.00176 -0.00035
Cu20 0.00051 0.00000 -0.00012
Zn1 0.00065 -0.00029 -0.00041
Zn2 0.00064 0.00081 0.00032
Zn3 0.01797 0.01118 -0.01492
Zn4 0.00727 -0.00970 0.00656
Zn5 -0.00022 -0.00354 0.00173
Zn6 0.01205 0.01300 -0.01420
Zn7 0.01238 0.01186 0.01385
Zn8 -0.00089 -0.00296 -0.00102
Zn9 0.00013 0.00044 -0.00015
Zn10 0.00032 -0.00055 -0.00067
Zn11 -0.00080 -0.00024 0.00049
Zn12 -0.00017 -0.00018 -0.00017
Zn13 0.00009 0.00019 0.00024
Zn14 0.00003 -0.00030 -0.00001
Zn15 -0.00005 0.00017 0.00007
Zn16 0.00030 0.00021 0.00009

Cu7 moved by -0.01244 -0.00837 0.00000; energy -190907.986716
Si1 -0.00234 0.00531 0.00192
Si2 -0.01543 -0.01343 -0.01424
Si3 -0.00066 0.00016 -0.00011
Si4 -0.00112 -0.00039 -0.00006
Si5 0.00007 0.00057 0.00004
Si6 0.00030 -0.00030 -0.00023
Si7 0.00067 0.00048 -0.00011
Si8 0.00023 -0.00035 0.00071
Cu1 -0.00022 -0.00014 0.00008
Cu2 -0.00056 -0.00010 0.00005
Cu3 -0.00144 0.00075 -0.00013
Cu4 0.00014 -0.00019 -0.00016
Cu5 0.00028 -0.00078 0.00037
Cu6 0.00245 0.00077 -0.00068
Cu7 0.07436 0.04217 0.00420
Cu8 0.00091 -0.00498 0.00112
Cu9 -0.00026 0.00042 -0.00025
Cu10 -0.00741 0.00048 0.00001
Cu11 0.00080 0.00091 -0.00034
Cu12 -0.00240 -0.00141 -0.00068
Cu13 -0.00081 0.00010 0.00003
Cu14 0.00205 0.00133 0.00018
Cu15 0.00098 -0.00111 -0.00019
Cu16 0.00024 -0.00035 0.00011
Cu17 0.00026 0.00005 0.00009
Cu18 0.00134 -0.00359 0.00065
Cu19 -0.00203 -0.00223 0.00040
Cu20 -0.00053 -0.00046 -0.00011
Zn1 0.00010 -0.00023 -0.00040
Zn2 -0.00098 -0.00027 -0.00031
Zn3 -0.01684 -0.01033 0.01410
Zn4 -0.00760 0.00883 -0.00570
Zn5 0.00020 0.00338 -0.00231
Zn6 -0.01284 -0.01388 0.01486
Zn7 -0.01295 -0.01311 -0.01469
Zn8 0.00168 0.00292 0.00115
Zn9 -0.00027 -0.00013 0.00006
Zn10 0.00002 -0.00020 -0.00016
Zn11 0.00004 -0.00029 0.00032
Zn12 0.00050 0.00073 0.00016
Zn13 -0.00080 -0.00019 -0.00049
Zn14 -0.00011 -0.00027 -0.00003
Zn15 0.00019 -0.00032 0.00018
Zn16 -0.00020 -0.00034 0.00061

Cu8 moved by -0.00001 0.00000 0.01500; energy -190907.986698
Si1 0.00005 0.00013 0.00104
Si2 0.01718 -0.02017 0.01729
Si3 -0.00027 -0.00005 0.00078
Si4 0.00019 0.00015 0.00029
Si5 -0.01052 -0.01453 0.00715
Si6 -0.00012 0.00000 0.00109
Si7 -0.00039 0.00015 0.00079
Si8 0.00032 -0.00015 0.00076
Cu1 0.00000 0.00021 -0.00016
Cu2 -0.00034 -0.00058 -0.00093
Cu3 -0.00013 0.00018 -0.00101
Cu4 -0.00009 0.00017 0.00209
Cu5 -0.00067 0.00217 0.00888
Cu6 0.00051 0.00010 0.00196
Cu7 -0.00033 -0.00173 -0.00022
Cu8 -0.01142 0.01713 -0.08736
Cu9 -0.00008 0.00014 -0.00040
Cu10 -0.00030 0.00007 -0.00069
Cu11 0.00008 -0.00046 0.00182
Cu12 0.00078 0.00122 -0.00049
Cu13 0.00000 0.00005 -0.00098
Cu14 -0.00006 -0.00005 0.00002
Cu15 0.00007 0.00051 0.00009
Cu16 -0.00030 0.00045 0.00205
Cu17 0.00023 -0.00042 0.00034
Cu18 0.00011 0.00009 0.00046
Cu19 0.00012 -0.00035 0.00025
Cu20 -0.00021 0.00014 -0.00066
Zn1 0.00053 -0.00027 -0.00044
Zn2 0.00007 0.00054 -0.00006
Zn3 -0.00579 0.00705 0.00203
Zn4 -0.00056 -0.00036 0.00048
Zn5 0.01306 0.01024 0.00894
Zn6 -0.00006 -0.00020 0.00007
Zn7 0.00000 -0.00037 0.00041
Zn8 -0.01528 -0.01115 0.01280
Zn9 -0.00028 0.00038 0.00018
Zn10 0.00021 -0.00035 -0.00045
Zn11 -0.00002 -0.00067 0.00027
Zn12 0.01028 0.01400 0.00723
Zn13 -0.00044 -0.00009 0.00015
Zn14 -0.00708 0.00677 0.00557
Zn15 0.01089 -0.00980 0.00787
Zn16 0.00007 -0.00029 0.00072

Cu8 moved by 0.00001 0.00000 -0.01500; energy -190907.986719
Si1 0.00038 0.00046 -0.00173
Si2 -0.01590 0.01949 -0.01738
Si3 0.00026 0.00051 -0.00070
Si4 -0.00003 0.00027 -0.00041
Si5 0.01085 0.01549 -0.00713
Si6 0.00013 0.00048 -0.00118
Si7 -0.00011 0.00000 -0.00028
Si8 -0.00075 0.00075 -0.00006
Cu1 0.00001 0.00058 0.00016
Cu2 0.00031 -0.00044 0.00095
Cu3 0.00013 0.00002 0.00069
Cu4 -0.00009 0.00006 -0.00226
Cu5 0.00076 -0.00226 -0.00999
Cu6 -0.00027 -0.00017 -0.00175
Cu7 0.00039 0.00133 0.00046
Cu8 0.01155 -0.01741 0.08779
Cu9 -0.00002 0.00009 -0.00017
Cu10 -0.00038 -0.00022 0.00034
Cu11 -0.00006 0.00054 -0.00183
Cu12 -0.00093 -0.00066 0.00052
Cu13 -0.00024 -0.00009 0.00080
Cu14 0.00002 -0.00010 0.00010
Cu15 0.00009 -0.00027 0.00009
Cu16 0.00030 -0.00021 -0.00174
Cu17 0.00047 0.00023 0.00000
Cu18 -0.00001 0.00014 0.00011
Cu19 -0.00005 -0.00013 -0.00020
Cu20 0.00020 -0.00061 0.00042
Zn1 0.00022 -0.00026 -0.00037
Zn2 -0.00038 0.00001 0.00008
Zn3 0.00620 -0.00701 -0.00195
Zn4 0.00027 -0.00038 0.00035
Zn5 -0.01374 -0.01078 -0.00985
Zn6 -0.00008 0.00005 -0.00032
Zn7 0.00006 -0.00021 -0.00036
Zn8 0.01532 0.01071 -0.01223
Zn9 0.00010 -0.00011 -0.00029
Zn10 0.00008 -0.00036 -0.00038
Zn11 -0.00074 0.00015 0.00054
Zn12 -0.00964 -0.01300 -0.00718
Zn13 -0.00026 0.00011 -0.00038
Zn14 0.00670 -0.00702 -0.00545
Zn15 -0.01117 0.01004 -0.00780
Zn16 0.00004 0.00018 -0.00003

Cu8 moved by 0.01244 -0.00837 0.00000; energy -190907.986762
Si1 0.00088 -0.00008 -0.00077
Si2 0.01823 -0.02071 0.02430
Si3 0.00050 0.00019 0.00010
Si4 0.00039 0.00091 -0.00032
Si5 -0.00090 0.00278 -0.00024
Si6 0.00032 0.00017 -0.00001
Si7 0.00075 -0.00119 0.00020
Si8 0.00003 0.00000 0.00065
Cu1 0.00036 0.00096 -0.00002
Cu2 -0.00027 -0.00088 0.00030
Cu3 -0.00056 -0.00065 -0.00012
Cu4 0.00270 -0.00005 -0.00002
Cu5 -0.00148 0.00077 0.00109
Cu6 -0.00030 -0.00060 -0.00028
Cu7 -0.00212 -0.00349 -0.00045
Cu8 -0.06724 0.03877 -0.01959
Cu9 -0.00158 0.00007 -0.00031
Cu10 0.00015 0.00052 -0.00022
Cu11 0.00161 0.00011 -0.00035
Cu12 0.01550 0.00226 -0.00027
Cu13 -0.00191 0.00153 -0.00006
Cu14 0.00042 0.00032 0.00006
Cu15 -0.00048 -0.00049 0.00014
Cu16 -0.00071 -0.00183 0.00003
Cu17 0.00076 0.00056 0.00006
Cu18 0.00027 -0.00015 0.00023
Cu19 -0.00073 -0.00059 0.00003
Cu20 0.00198 -0.00236 -0.00036
Zn1 0.00034 -0.00027 -0.00046
Zn2 -0.00013 0.00059 0.00000
Zn3 0.00861 -0.01014 -0.00976
Zn4 0.00013 0.00026 0.00073
Zn5 0.00359 0.00652 0.00573
Zn6 -0.00031 0.00012 -0.00024
Zn7 -0.00007 -0.00018 0.00006
Zn8 0.00335 0.00561 -0.00600
Zn9 -0.00049 -0.00042 0.00012
Zn10 -0.00023 -0.00029 -0.00045
Zn11 -0.00030 0.00048 0.00034
Zn12 -0.00113 0.00272 0.00080
Zn13 -0.00063 0.00032 -0.00019
Zn14 0.00726 -0.00862 -0.01012
Zn15 0.01346 -0.01359 0.01520
Zn16 -0.00002 0.00004 0.00041

Cu8 moved by -0.01244 0.00837 0.00000; energy -190907.986814
Si1 -0.00045 0.00064 0.00006
Si2 -0.01690 0.01980 -0.02343
Si3 -0.00053 0.00026 -0.00003
Si4 -0.00024 -0.00050 0.00018
Si5 0.00070 -0.00251 0.00056
Si6 -0.00029 0.00031 -0.00009
Si7 -0.00117 0.00133 0.00026
Si8 -0.00048 0.00062 0.00006
Cu1 -0.00037 -0.00018 0.00001
Cu2 0.00026 -0.00010 -0.00029
Cu3 0.00054 0.00084 -0.00019
Cu4 -0.00286 0.00027 -0.00015
Cu5 0.00148 -0.00091 -0.00111
Cu6 0.00055 0.00056 0.00046
Cu7 0.00211 0.00290 0.00068
Cu8 0.06599 -0.03848 0.01883
Cu9 0.00140 0.00017 -0.00024
Cu10 -0.00083 -0.00067 -0.00012
Cu11 -0.00162 -0.00003 0.00036
Cu12 -0.01446 -0.00154 0.00028
Cu13 0.00167 -0.00156 -0.00013
Cu14 -0.00048 -0.00046 0.00007
Cu15 0.00064 0.00073 0.00004
Cu16 0.00071 0.00203 0.00027
Cu17 -0.00002 -0.00070 0.00029
Cu18 -0.00015 0.00037 0.00033
Cu19 0.00077 0.00012 0.00001
Cu20 -0.00200 0.00190 0.00013
Zn1 0.00040 -0.00025 -0.00035
Zn2 -0.00015 -0.00003 0.00002
Zn3 -0.00788 0.00976 0.00930
Zn4 -0.00040 -0.00100 0.00013
Zn5 -0.00361 -0.00669 -0.00638
Zn6 0.00016 -0.00027 0.00000
Zn7 0.00014 -0.00040 -0.00001
Zn8 -0.00257 -0.00563 0.00621
Zn9 0.00034 0.00068 -0.00019
Zn10 0.00051 -0.00042 -0.00038
Zn11 -0.00045 -0.00099 0.00047
Zn12 0.00135 -0.00229 -0.00097
Zn13 -0.00009 -0.00028 -0.00005
Zn14 -0.00779 0.00854 0.01071
Zn15 -0.01405 0.01420 -0.01588
Zn16 0.00013 -0.00014 0.00029

Cu8 moved by 0.01244 0.00837 0.00000; energy -190907.986641
Si1 0.00008 0.00106 -0.00016
Si2 0.00186 -0.00322 0.00259
Si3 0.00089 0.00052 0.00014
Si4 0.00060 0.00117 -0.00074
Si5 0.01533 0.02107 -0.02129
Si6 0.00015 -0.00031 -0.00031
Si7 0.00053 -0.00052 0.00036
Si8 -0.00022 0.00039 0.00029
Cu1 0.00030 -0.00020 0.00001
Cu2 -0.00141 -0.00212 -0.00006
Cu3 -0.00181 -0.00127 -0.00030
Cu4 0.00238 -0.00015 0.00013
Cu5 -0.00150 -0.00114 -0.00157
Cu6 -0.00089 0.00139 -0.00012
Cu7 0.00009 0.00298 0.00037
Cu8 -0.07690 -0.05371 0.00021
Cu9 -0.00174 -0.00008 -0.00040
Cu10 0.00157 0.00185 -0.00007
Cu11 0.00190 -0.00027 0.00026
Cu12 0.01643 -0.00107 0.00093
Cu13 -0.00060 0.00055 -0.00014
Cu14 0.00043 -0.00038 0.00004
Cu15 -0.00050 0.00071 -0.00005
Cu16 -0.00024 0.00108 0.00066
Cu17 -0.00108 0.00052 0.00027
Cu18 0.00032 0.00005 0.00025
Cu19 -0.00052 -0.00019 0.00015
Cu20 0.00045 -0.00065 -0.00011
Zn1 0.00038 0.00019 -0.00061
Zn2 -0.00033 0.00072 0.00025
Zn3 0.00060 -0.00217 -0.00146
Zn4 -0.00025 -0.00030 0.00015
Zn5 0.01688 0.01394 0.01822
Zn6 -0.00008 -0.00006 -0.00030
Zn7 0.00011 0.00011 0.00020
Zn8 0.01567 0.01157 -0.01818
Zn9 -0.00030 -0.00030 0.00031
Zn10 -0.00004 -0.00031 -0.00037
Zn11 -0.00064 -0.00102 0.00058
Zn12 0.01174 0.01753 0.01817
Zn13 -0.00050 -0.00036 0.00001
Zn14 0.00005 -0.00299 -0.00192
Zn15 0.00067 -0.00440 0.00335
Zn16 0.00014 -0.00021 0.00028

Cu8 moved by -0.01244 -0.00837 0.00000; energy -190907.986691
Si1 0.00036 -0.00047 -0.00052
Si2 -0.00145 0.00348 -0.00327
Si3 -0.00093 -0.00007 -0.00009
Si4 -0.00038 -0.00073 0.00063
Si5 -0.01460 -0.01940 0.02023
Si6 -0.00012 0.00079 0.00022
Si7 -0.00102 0.00067 0.00014
Si8 -0.00022 0.00021 0.00040
Cu1 -0.00031 0.00100 -0.00001
Cu2 0.00138 0.00110 0.00011
Cu3 0.00180 0.00146 -0.00002
Cu4 -0.00254 0.00040 -0.00031
Cu5 0.00150 0.00098 0.00148
Cu6 0.00113 -0.00144 0.00032
Cu7 0.00000 -0.00372 -0.00012
Cu8 0.07594 0.05271 0.00006
Cu9 0.00159 0.00032 -0.00016
Cu10 -0.00223 -0.00200 -0.00028
Cu11 -0.00190 0.00033 -0.00025
Cu12 -0.01528 0.00153 -0.00087
Cu13 0.00034 -0.00058 -0.00003
Cu14 -0.00049 0.00023 0.00008
Cu15 0.00066 -0.00046 0.00023
Cu16 0.00023 -0.00089 -0.00034
Cu17 0.00176 -0.00067 0.00009
Cu18 -0.00021 0.00019 0.00032
Cu19 0.00056 -0.00028 -0.00011
Cu20 -0.00047 0.00018 -0.00013
Zn1 0.00036 -0.00072 -0.00019
Zn2 0.00006 -0.00014 -0.00025
Zn3 -0.00047 0.00249 0.00164
Zn4 -0.00002 -0.00045 0.00068
Zn5 -0.01795 -0.01481 -0.02003
Zn6 -0.00009 -0.00010 0.00007
Zn7 -0.00005 -0.00070 -0.00017
Zn8 -0.01573 -0.01212 0.01946
Zn9 0.00015 0.00056 -0.00042
Zn10 0.00033 -0.00041 -0.00045
Zn11 -0.00011 0.00049 0.00022
Zn12 -0.01086 -0.01608 -0.01731
Zn13 -0.00020 0.00038 -0.00025
Zn14 -0.00008 0.00240 0.00182
Zn15 -0.00042 0.00423 -0.00303
Zn16 -0.00002 0.00010 0.00041

Cu9 moved by -0.00001 0.00000 0.01500; energy -190907.986728
Si1 0.00001 0.00032 0.00018
Si2 -0.00032 0.00043 0.00031
Si3 0.01347 0.01472 0.00952
Si4 -0.00005 0.00026 0.00108
Si5 0.00016 0.00050 0.00060
Si6 0.00048 0.00022 0.00017
Si7 -0.00030 0.00023 0.00170
Si8 -0.01978 0.01770 0.01541
Cu1 0.00008 0.00121 0.00237
Cu2 0.00012 -0.00069 -0.00062
Cu3 0.00033 0.00017 0.00180
Cu4 0.00025 -0.00239 0.00476
Cu5 -0.00013 -0.00028 0.00247
Cu6 0.00003 0.00001 -0.00085
Cu7 0.00018 -0.00055 -0.00044
Cu8 -0.00015 -0.00032 -0.00014
Cu9 0.01164 -0.01211 -0.08331
Cu10 -0.00038 0.00061 -0.00031
Cu11 -0.00002 0.00025 -0.00016
Cu12 0.00006 0.00029 -0.00047
Cu13 -0.00035 0.00045 0.00217
Cu14 0.00002 -0.00034 0.00010
Cu15 0.00008 -0.00013 0.00029
Cu16 0.00009 -0.00003 -0.00076
Cu17 0.00024 -0.00021 -0.00035
Cu18 0.00000 0.00015 0.00060
Cu19 -0.00001 -0.00025 0.00020
Cu20 0.00013 0.00062 -0.00055
Zn1 -0.01323 -0.01143 0.00328
Zn2 -0.00054 0.00037 -0.00001
Zn3 0.00036 0.00005 0.00011
Zn4 0.00004 -0.00063 0.00064
Zn5 -0.01013 0.00970 0.00795
Zn6 -0.00005 0.00006 0.00026
Zn7 0.00011 -0.00015 0.00028
Zn8 0.01060 -0.00916 0.00820
Zn9 0.00041 0.00012 0.00003
Zn10 0.00898 -0.00782 0.00165
Zn11 -0.00048 -0.00044 0.00042
Zn12 -0.00003 0.00033 0.00032
Zn13 -0.00029 0.00003 0.00020
Zn14 0.01240 0.00926 0.00931
Zn15 -0.01407 -0.01127 0.01093
Zn16 0.00004 0.00010 0.00064

Cu9 moved by 0.00001 0.00000 -0.01500; energy -190907.986755
Si1 0.00039 0.00031 -0.00088
Si2 0.00085 -0.00028 -0.00081
Si3 -0.01404 -0.01489 -0.00967
Si4 0.00016 0.00012 -0.00124
Si5 -0.00027 -0.00008 -0.00046
Si6 -0.00051 0.00021 -0.00024
Si7 -0.00023 -0.00005 -0.00120
Si8 0.01860 -0.01637 -0.01443
Cu1 -0.00009 -0.00041 -0.00238
Cu2 -0.00010 -0.00028 0.00064
Cu3 -0.00032 0.00000 -0.00214
Cu4 -0.00051 0.00260 -0.00513
Cu5 0.00017 0.00013 -0.00258
Cu6 0.00021 -0.00006 0.00103
Cu7 -0.00017 0.00009 0.00066
Cu8 0.00004 -0.00016 0.00009
Cu9 -0.01169 0.01230 0.08290
Cu10 -0.00033 -0.00074 -0.00004
Cu11 0.00002 -0.00017 0.00016
Cu12 -0.00009 0.00027 0.00047
Cu13 0.00011 -0.00049 -0.00233
Cu14 -0.00005 0.00019 0.00002
Cu15 0.00009 0.00036 -0.00011
Cu16 -0.00009 0.00023 0.00108
Cu17 0.00045 0.00004 0.00071
Cu18 0.00012 0.00008 -0.00004
Cu19 0.00010 -0.00022 -0.00015
Cu20 -0.00017 -0.00117 0.00032
Zn1 0.01370 0.01063 -0.00413
Zn2 0.00023 0.00018 0.00004
Zn3 -0.00016 0.00021 0.00001
Zn4 -0.00034 -0.00010 0.00020
Zn5 0.01044 -0.01025 -0.00885
Zn6 -0.00009 -0.00021 -0.00050
Zn7 -0.00004 -0.00042 -0.00024
Zn8 -0.00947 0.00877 -0.00774
Zn9 -0.00059 0.00016 -0.00014
Zn10 -0.00893 0.00732 -0.00247
Zn11 -0.00028 -0.00009 0.00039
Zn12 0.00035 0.00023 -0.00035
Zn13 -0.00040 0.00000 -0.00044
Zn14 -0.01196 -0.00942 -0.00913
Zn15 0.01481 0.01163 -0.01095
Zn16 0.00007 -0.00022 0.00005

Cu9 moved by 0.01244 -0.00837 0.00000; energy -190907.986709
Si1 0.00023 -0.00036 -0.00079
Si2 0.00137 -0.00076 -0.00029
Si3 0.00138 0.00275 0.00170
Si4 0.00014 -0.00034 -0.00020
Si5 0.00073 0.00043 -0.00030
Si6 -0.00021 0.00028 0.00038
Si7 0.00033 -0.00026 0.00014
Si8 0.02366 -0.01884 -0.02334
Cu1 0.00205 0.00032 0.00042
Cu2 -0.00021 -0.00136 -0.00023
Cu3 -0.00086 -0.00139 -0.00028
Cu4 -0.00163 0.00059 -0.00145
Cu5 0.00266 -0.00023 -0.00005
Cu6 -0.00167 0.00163 0.00018
Cu7 0.00187 -0.00237 0.00033
Cu8 -0.00150 -0.00030 -0.00006
Cu9 -0.07389 0.04651 0.01569
Cu10 -0.00078 -0.00123 0.00041
Cu11 0.00049 0.00069 -0.00003
Cu12 0.00018 0.00023 0.00013
Cu13 -0.00073 -0.00054 -0.00001
Cu14 -0.00041 -0.00055 -0.00010
Cu15 0.00082 0.00033 0.00019
Cu16 -0.00048 -0.00047 0.00021
Cu17 0.00063 0.00038 0.00016
Cu18 0.00022 -0.00028 0.00026
Cu19 0.00017 -0.00037 0.00006
Cu20 -0.00291 -0.00623 0.00040
Zn1 0.00468 0.00648 -0.00460
Zn2 -0.00023 0.00056 -0.00016
Zn3 -0.00005 0.00024 0.00018
Zn4 -0.00030 -0.00079 0.00026
Zn5 0.01226 -0.01340 -0.01553
Zn6 -0.00005 -0.00010 -0.00015
Zn7 0.00008 -0.00014 0.00001
Zn8 0.01240 -0.01177 0.01500
Zn9 -0.00009 0.00073 0.00021
Zn10 0.01414 -0.01149 0.01138
Zn11 0.00025 0.00009 0.00071
Zn12 0.00052 0.00054 0.00024
Zn13 -0.00048 0.00003 -0.00014
Zn14 0.00218 0.00427 0.00447
Zn15 0.00315 0.00649 -0.00578
Zn16 -0.00011 -0.00002 0.00035

Cu9 moved by -0.01244 0.00837 0.00000; energy -190907.986703
Si1 0.00011 0.00100 0.00007
Si2 -0.00078 0.00089 -0.00019
Si3 -0.00129 -0.00226 -0.00148
Si4 -0.00003 0.00072 0.00004
Si5 -0.00083 0.00000 0.00042
Si6 0.00019 0.00016 -0.00046
Si7 -0.00087 0.00048 0.00034
Si8 -0.02530 0.02070 0.02556
Cu1 -0.00203 0.00047 -0.00042
Cu2 0.00023 0.00037 0.00025
Cu3 0.00086 0.00160 -0.00006
Cu4 0.00149 -0.00037 0.00132
Cu5 -0.00265 0.00009 -0.00007
Cu6 0.00191 -0.00168 0.00000
Cu7 -0.00186 0.00191 -0.00009
Cu8 0.00148 -0.00019 0.00002
Cu9 0.07459 -0.04718 -0.01722
Cu10 0.00002 0.00090 -0.00075
Cu11 -0.00048 -0.00061 0.00003
Cu12 -0.00024 0.00034 -0.00013
Cu13 0.00050 0.00049 -0.00017
Cu14 0.00039 0.00040 0.00022
Cu15 -0.00065 -0.00010 -0.00001
Cu16 0.00049 0.00068 0.00011
Cu17 0.00005 -0.00055 0.00019
Cu18 -0.00010 0.00051 0.00031
Cu19 -0.00008 -0.00010 -0.00001
Cu20 0.00296 0.00598 -0.00063
Zn1 -0.00381 -0.00704 0.00374
Zn2 -0.00011 -0.00003 0.00018
Zn3 0.00027 0.00001 -0.00006
Zn4 -0.00005 0.00009 0.00062
Zn5 -0.01175 0.01258 0.01396
Zn6 -0.00008 -0.00006 -0.00009
Zn7 0.00002 -0.00045 0.00002
Zn8 -0.01107 0.01115 -0.01389
Zn9 -0.00013 -0.00045 -0.00030
Zn10 -0.01474 0.01160 -0.01296
Zn11 -0.00104 -0.00063 0.00009
Zn12 -0.00019 0.00002 -0.00026
Zn13 -0.00020 0.00000 -0.00009
Zn14 -0.00232 -0.00478 -0.00453
Zn15 -0.00312 -0.00657 0.00606
Zn16 0.00024 -0.00009 0.00034

Cu9 moved by 0.01244 0.00837 0.00000; energy -190907.986635
Si1 0.00031 0.00022 -0.00055
Si2 0.00084 -0.00013 0.00012
Si3 0.01706 0.01691 0.02039
Si4 -0.00005 -0.00003 0.00022
Si5 0.00102 0.00088 -0.00012
Si6 -0.00078 0.00047 0.00093
Si7 -0.00055 0.00095 -0.00001
Si8 0.00470 -0.00323 -0.00378
Cu1 0.00238 0.00004 -0.00031
Cu2 -0.00121 -0.00194 -0.00006
Cu3 -0.00043 0.00063 -0.00042
Cu4 -0.00173 -0.00056 0.00090
Cu5 0.00239 -0.00041 -0.00022
Cu6 -0.00019 0.00048 0.00011
Cu7 0.00020 -0.00050 0.00007
Cu8 -0.00169 -0.00045 -0.00003
Cu9 -0.07982 -0.05511 0.00275
Cu10 -0.00251 0.00250 -0.00068
Cu11 0.00046 -0.00047 -0.00003
Cu12 -0.00008 0.00043 -0.00036
Cu13 -0.00110 0.00122 0.00021
Cu14 -0.00043 0.00050 0.00028
Cu15 0.00084 -0.00007 0.00004
Cu16 -0.00186 -0.00145 0.00013
Cu17 0.00214 0.00197 -0.00011
Cu18 0.00033 0.00035 0.00021
Cu19 0.00039 -0.00019 0.00009
Cu20 -0.00070 0.00443 -0.00053
Zn1 0.02350 0.01755 -0.01885
Zn2 -0.00035 -0.00008 -0.00034
Zn3 0.00004 0.00014 -0.00004
Zn4 -0.00035 -0.00051 0.00005
Zn5 0.00019 -0.00382 -0.00331
Zn6 -0.00001 -0.00012 0.00004
Zn7 0.00003 -0.00060 -0.00006
Zn8 0.00158 -0.00415 0.00363
Zn9 -0.00043 0.00020 0.00044
Zn10 0.00265 -0.00396 0.00213
Zn11 0.00045 0.00042 0.00057
Zn12 0.00087 0.00079 0.00023
Zn13 -0.00022 0.00024 -0.00041
Zn14 0.01415 0.01138 0.01589
Zn15 0.01767 0.01494 -0.01983
Zn16 0.00030 0.00010 0.00062

Cu9 moved by -0.01244 -0.00837 0.00000; energy -190907.986630
Si1 0.00008 0.00041 -0.00015
Si2 -0.00029 0.00028 -0.00062
Si3 -0.01802 -0.01764 -0.02161
Si4 0.00015 0.00040 -0.00036
Si5 -0.00109 -0.00044 0.00021
Si6 0.00072 -0.00005 -0.00099
Si7 0.00001 -0.00077 0.00053
Si8 -0.00500 0.00383 0.00434
Cu1 -0.00237 0.00077 0.00033
Cu2 0.00125 0.00099 0.00012
Cu3 0.00044 -0.00042 0.00009
Cu4 0.00159 0.00081 -0.00111
Cu5 -0.00239 0.00024 0.00011
Cu6 0.00045 -0.00054 0.00007
Cu7 -0.00019 0.00005 0.00016
Cu8 0.00164 -0.00004 -0.00001
Cu9 0.08052 0.05619 -0.00290
Cu10 0.00186 -0.00279 0.00034
Cu11 -0.00045 0.00055 0.00004
Cu12 0.00003 0.00012 0.00035
Cu13 0.00086 -0.00128 -0.00038
Cu14 0.00041 -0.00066 -0.00016
Cu15 -0.00066 0.00031 0.00014
Cu16 0.00187 0.00165 0.00018
Cu17 -0.00148 -0.00215 0.00046
Cu18 -0.00020 -0.00013 0.00035
Cu19 -0.00030 -0.00030 -0.00004
Cu20 0.00059 -0.00457 0.00030
Zn1 -0.02412 -0.01932 0.01918
Zn2 0.00001 0.00062 0.00036
Zn3 0.00016 0.00013 0.00016
Zn4 0.00002 -0.00021 0.00079
Zn5 -0.00040 0.00371 0.00269
Zn6 -0.00012 -0.00003 -0.00029
Zn7 0.00005 0.00003 0.00011
Zn8 -0.00097 0.00416 -0.00345
Zn9 0.00022 0.00009 -0.00056
Zn10 -0.00229 0.00324 -0.00290
Zn11 -0.00130 -0.00097 0.00019
Zn12 -0.00053 -0.00023 -0.00023
Zn13 -0.00046 -0.00019 0.00017
Zn14 -0.01349 -0.01133 -0.01500
Zn15 -0.01663 -0.01433 0.01893
Zn16 -0.00016 -0.00019 0.00008

Cu10 moved by -0.00001 0.00000 0.01500; energy -190907.986640
Si1 0.00010 0.00024 0.00021
Si2 0.00037 0.00018 0.00036
Si3 0.01297 -0.01239 0.00967
Si4 -0.01235 -0.01172 0.00712
Si5 -0.00072 -0.00026 0.00000
Si6 0.00037 0.00048 0.00015
Si7 -0.00041 -0.00074 0.00109
Si8 -0.00055 0.00024 0.00132
Cu1 0.00020 0.00016 -0.00055
Cu2 -0.00008 -0.00131 0.00242
Cu3 -0.00153 0.00189 0.01198
Cu4 0.00021 0.00016 0.00184
Cu5 -0.00005 0.00000 -0.00099
Cu6 0.00011 0.00022 0.00276
Cu7 -0.00028 -0.00016 -0.00032
Cu8 -0.00002 -0.00011 -0.00053
Cu9 -0.00001 -0.00089 -0.00042
Cu10 -0.00561 0.00103 -0.09519
Cu11 -0.00031 -0.00024 -0.00086
Cu12 0.00049 0.00079 -0.00063
Cu13 -0.00015 0.00020 -0.00003
Cu14 -0.00025 0.00024 0.00192
Cu15 0.00015 0.00010 -0.00079
Cu16 -0.00002 0.00026 0.00039
Cu17 0.00047 -0.00010 0.00074
Cu18 -0.00013 0.00035 -0.00024
Cu19 0.00003 -0.00041 0.00019
Cu20 0.00003 -0.00032 -0.00003
Zn1 -0.01324 0.01031 0.00239
Zn2 0.01682 0.01564 0.00995
Zn3 0.00023 -0.00009 0.00040
Zn4 -0.00013 -0.00068 0.00067
Zn5 -0.01359 -0.01351 0.01270
Zn6 0.01261 -0.01545 0.01037
Zn7 -0.00936 0.01167 0.00965
Zn8 0.01381 0.01410 0.01040
Zn9 0.00017 0.00005 -0.00002
Zn10 -0.00003 -0.00020 -0.00042
Zn11 -0.00043 0.00004 0.00044
Zn12 0.00037 0.00057 0.00017
Zn13 -0.00033 0.00001 0.00022
Zn14 0.00001 -0.00027 0.00039
Zn15 0.00009 -0.00015 0.00045
Zn16 -0.00004 0.00004 0.00067

Cu10 moved by 0.00001 0.00000 -0.01500; energy -190907.986669
Si1 0.00031 0.00036 -0.00092
Si2 0.00015 -0.00001 -0.00086
Si3 -0.01361 0.01343 -0.00985
Si4 0.01197 0.01164 -0.00704
Si5 0.00057 0.00065 0.00013
Si6 -0.00040 0.00000 -0.00023
Si7 -0.00013 0.00088 -0.00058
Si8 0.00012 0.00039 -0.00064
Cu1 -0.00018 0.00061 0.00058
Cu2 0.00003 0.00033 -0.00243
Cu3 0.00140 -0.00169 -0.01124
Cu4 -0.00038 0.00010 -0.00205
Cu5 0.00009 -0.00015 0.00087
Cu6 0.00013 -0.00027 -0.00259
Cu7 0.00024 -0.00029 0.00055
Cu8 -0.00008 -0.00038 0.00049
Cu9 -0.00010 0.00107 -0.00015
Cu10 0.00509 -0.00099 0.09433
Cu11 0.00034 0.00034 0.00085
Cu12 -0.00049 -0.00022 0.00062
Cu13 -0.00009 -0.00025 -0.00014
Cu14 0.00021 -0.00043 -0.00178
Cu15 0.00001 0.00013 0.00097
Cu16 0.00002 -0.00007 -0.00008
Cu17 0.00024 -0.00006 -0.00039
Cu18 0.00023 -0.00013 0.00081
Cu19 0.00006 -0.00004 -0.00015
Cu20 -0.00005 -0.00014 -0.00020
Zn1 0.01375 -0.01063 -0.00326
Zn2 -0.01771 -0.01564 -0.01010
Zn3 -0.00004 0.00038 -0.00028
Zn4 -0.00015 -0.00006 0.00016
Zn5 0.01410 0.01402 -0.01376
Zn6 -0.01228 0.01471 -0.01040
Zn7 0.00986 -0.01279 -0.00987
Zn8 -0.01258 -0.01351 -0.00994
Zn9 -0.00036 0.00023 -0.00010
Zn10 0.00033 -0.00052 -0.00040
Zn11 -0.00034 -0.00057 0.00037
Zn12 -0.00006 -0.00003 -0.00019
Zn13 -0.00036 0.00002 -0.00046
Zn14 -0.00008 -0.00030 -0.00043
Zn15 0.00005 0.00000 -0.00021
Zn16 0.00016 -0.00015 0.00002

Cu10 moved by 0.01244 -0.00837 0.00000; energy -190907.986631
Si1 0.00099 -0.00020 -0.00012
Si2 0.00141 0.00020 -0.00018
Si3 0.01477 -0.01144 0.01808
Si4 0.00227 0.00396 -0.00120
Si5 -0.00039 -0.00019 -0.00053
Si6 -0.00135 0.00018 0.00089
Si7 -0.00007 0.00010 0.00038
Si8 0.00004 0.00018 -0.00025
Cu1 -0.00102 0.00120 0.00007
Cu2 0.00249 -0.00022 -0.00072
Cu3 -0.00154 0.00068 -0.00011
Cu4 -0.00030 -0.00061 -0.00063
Cu5 -0.00020 -0.00045 0.00006
Cu6 0.00179 0.00028 -0.00023
Cu7 0.00754 -0.00031 -0.00005
Cu8 0.00029 0.00013 -0.00007
Cu9 -0.00185 -0.00299 -0.00068
Cu10 -0.08237 0.04826 -0.00526
Cu11 0.00014 -0.00044 0.00009
Cu12 0.00060 0.00085 -0.00006
Cu13 -0.00040 -0.00049 -0.00004
Cu14 -0.00079 -0.00175 0.00012
Cu15 -0.00186 0.00125 0.00010
Cu16 0.00082 0.00037 0.00009
Cu17 0.00090 -0.00036 0.00026
Cu18 0.00194 -0.00181 0.00012
Cu19 -0.00007 0.00113 -0.00027
Cu20 -0.00006 -0.00031 -0.00004
Zn1 0.02764 -0.01968 -0.01898
Zn2 0.00290 0.00737 0.00453
Zn3 0.00039 0.00031 0.00021
Zn4 0.00027 -0.00086 0.00035
Zn5 0.00034 0.00434 -0.00359
Zn6 0.01451 -0.01939 0.01914
Zn7 0.00973 -0.01400 -0.01522
Zn8 0.00104 0.00538 0.00335
Zn9 -0.00021 0.00067 -0.00002
Zn10 0.00003 0.00008 -0.00026
Zn11 -0.00004 -0.00081 0.00034
Zn12 -0.00013 0.00021 0.00017
Zn13 -0.00022 -0.00025 -0.00040
Zn14 -0.00023 -0.00060 -0.00017
Zn15 -0.00009 -0.00009 0.00016
Zn16 0.00034 0.00014 0.00056

Cu10 moved by -0.01244 0.00837 0.00000; energy -190907.986665
Si1 -0.00054 0.00079 -0.00062
Si2 -0.00087 -0.00003 -0.00031
Si3 -0.01567 0.01277 -0.01915
Si4 -0.00210 -0.00352 0.00095
Si5 0.00025 0.00058 0.00066
Si6 0.00130 0.00032 -0.00096
Si7 -0.00048 0.00004 0.00013
Si8 -0.00048 0.00050 0.00094
Cu1 0.00106 -0.00043 -0.00001
Cu2 -0.00249 -0.00077 0.00074
Cu3 0.00158 -0.00051 -0.00030
Cu4 0.00015 0.00084 0.00043
Cu5 0.00025 0.00031 -0.00018
Cu6 -0.00158 -0.00030 0.00041
Cu7 -0.00674 -0.00014 0.00025
Cu8 -0.00040 -0.00063 0.00003
Cu9 0.00180 0.00337 0.00012
Cu10 0.08239 -0.04909 0.00483
Cu11 -0.00013 0.00052 -0.00010
Cu12 -0.00060 -0.00028 0.00004
Cu13 0.00016 0.00044 -0.00014
Cu14 0.00076 0.00163 0.00002
Cu15 0.00203 -0.00103 0.00008
Cu16 -0.00083 -0.00018 0.00023
Cu17 -0.00020 0.00020 0.00009
Cu18 -0.00186 0.00206 0.00044
Cu19 0.00014 -0.00159 0.00030
Cu20 0.00003 -0.00015 -0.00019
Zn1 -0.02855 0.02046 0.01934
Zn2 -0.00306 -0.00680 -0.00440
Zn3 -0.00019 -0.00003 -0.00009
Zn4 -0.00053 0.00011 0.00049
Zn5 -0.00057 -0.00448 0.00299
Zn6 -0.01400 0.01829 -0.01832
Zn7 -0.00919 0.01275 0.01442
Zn8 -0.00049 -0.00540 -0.00323
Zn9 0.00002 -0.00041 -0.00010
Zn10 0.00026 -0.00080 -0.00057
Zn11 -0.00079 0.00031 0.00043
Zn12 0.00043 0.00033 -0.00019
Zn13 -0.00045 0.00026 0.00015
Zn14 0.00016 0.00003 0.00013
Zn15 0.00023 -0.00005 0.00009
Zn16 -0.00020 -0.00028 0.00015

Cu10 moved by 0.01244 0.00837 0.00000; energy -190907.986579
Si1 0.00076 0.00031 -0.00032
Si2 0.00158 0.00096 -0.00012
Si3 0.00225 -0.00279 0.00258
Si4 0.01793 0.01530 -0.01417
Si5 -0.00087 0.00009 -0.00100
Si6 -0.00048 0.00071 0.00061
Si7 -0.00021 -0.00082 0.00041
Si8 -0.00053 0.00101 0.00008
Cu1 0.00009 0.00085 -0.00014
Cu2 0.00242 -0.00062 0.00012
Cu3 -0.00189 -0.00129 -0.00150
Cu4 -0.00107 0.00128 -0.00033
Cu5 -0.00191 -0.00111 -0.00008
Cu6 0.00137 -0.00081 0.00012
Cu7 0.00715 -0.00091 -0.00001
Cu8 0.00198 0.00146 0.00009
Cu9 -0.00084 0.00070 0.00007
Cu10 -0.08561 -0.05310 -0.00407
Cu11 -0.00111 -0.00122 -0.00035
Cu12 0.00204 0.00194 -0.00081
Cu13 -0.00042 0.00041 -0.00014
Cu14 -0.00011 0.00120 0.00062
Cu15 -0.00008 0.00038 0.00000
Cu16 0.00079 -0.00016 0.00023
Cu17 0.00086 0.00025 0.00028
Cu18 0.00025 -0.00021 0.00026
Cu19 -0.00087 0.00108 0.00009
Cu20 0.00008 -0.00036 -0.00021
Zn1 0.00717 -0.00929 -0.00557
Zn2 0.02060 0.01843 0.02117
Zn3 0.00047 0.00065 0.00002
Zn4 0.00019 -0.00048 0.00034
Zn5 0.01425 0.01474 -0.01935
Zn6 -0.00184 -0.00325 0.00100
Zn7 -0.00130 -0.00275 -0.00081
Zn8 0.01711 0.01830 0.02004
Zn9 -0.00028 -0.00027 -0.00015
Zn10 0.00004 -0.00051 -0.00036
Zn11 -0.00004 -0.00050 0.00051
Zn12 -0.00027 0.00024 0.00049
Zn13 -0.00042 0.00014 -0.00008
Zn14 0.00029 0.00022 0.00025
Zn15 0.00045 -0.00002 -0.00025
Zn16 0.00000 -0.00020 0.00041

Cu10 moved by -0.01244 -0.00837 0.00000; energy -190907.986641
Si1 -0.00033 0.00029 -0.00039
Si2 -0.00102 -0.00078 -0.00034
Si3 -0.00220 0.00323 -0.00238
Si4 -0.01898 -0.01601 0.01523
Si5 0.00071 0.00028 0.00114
Si6 0.00046 -0.00024 -0.00069
Si7 -0.00034 0.00096 0.00009
Si8 0.00009 -0.00038 0.00060
Cu1 -0.00007 -0.00006 0.00015
Cu2 -0.00243 -0.00034 -0.00013
Cu3 0.00191 0.00149 0.00114
Cu4 0.00090 -0.00106 0.00013
Cu5 0.00195 0.00097 -0.00004
Cu6 -0.00117 0.00075 0.00005
Cu7 -0.00646 0.00035 0.00022
Cu8 -0.00211 -0.00196 -0.00014
Cu9 0.00068 -0.00035 -0.00064
Cu10 0.08518 0.05320 0.00377
Cu11 0.00115 0.00134 0.00030
Cu12 -0.00209 -0.00144 0.00080
Cu13 0.00018 -0.00047 -0.00003
Cu14 0.00009 -0.00135 -0.00048
Cu15 0.00026 -0.00016 0.00018
Cu16 -0.00079 0.00036 0.00009
Cu17 -0.00016 -0.00042 0.00007
Cu18 -0.00016 0.00046 0.00030
Cu19 0.00098 -0.00157 -0.00007
Cu20 -0.00011 -0.00012 -0.00002
Zn1 -0.00632 0.00886 0.00474
Zn2 -0.02198 -0.01891 -0.02245
Zn3 -0.00026 -0.00036 0.00009
Zn4 -0.00047 -0.00025 0.00049
Zn5 -0.01374 -0.01416 0.01762
Zn6 0.00158 0.00321 -0.00137
Zn7 0.00130 0.00225 0.00096
Zn8 -0.01559 -0.01733 -0.01866
Zn9 0.00009 0.00056 0.00003
Zn10 0.00025 -0.00020 -0.00047
Zn11 -0.00075 -0.00001 0.00029
Zn12 0.00056 0.00028 -0.00051
Zn13 -0.00027 -0.00012 -0.00016
Zn14 -0.00035 -0.00077 -0.00029
Zn15 -0.00030 -0.00010 0.00048
Zn16 0.00012 0.00009 0.00029

Cu11 moved by 0.01244 -0.00837 0.00000; energy -190907.986610
Si1 -0.00007 0.00009 -0.00060
Si2 0.00056 0.00264 0.00187
Si3 -0.00036 0.00022 0.00023
Si4 -0.00117 0.00274 -0.00047
Si5 0.01041 -0.00905 -0.01078
Si6 -0.00104 0.00079 -0.00001
Si7 0.01005 -0.01072 0.01027
Si8 -0.00117 0.00128 0.00030
Cu1 0.00042 -0.00058 -0.00002
Cu2 -0.00068 -0.00074 0.00011
Cu3 0.00027 0.00061 -0.00016
Cu4 0.00069 -0.00023 -0.00016
Cu5 0.02705 0.00276 -0.00045
Cu6 0.00036 0.00055 0.00012
Cu7 0.00012 -0.00070 0.00030
Cu8 0.00180 0.00015 0.00031
Cu9 0.00036 0.00067 -0.00042
Cu10 -0.00026 -0.00062 -0.00028
Cu11 -0.09835 0.03289 0.00033
Cu12 -0.00102 0.00168 0.00010
Cu13 0.00198 -0.00190 0.00050
Cu14 0.03043 0.00113 -0.00180
Cu15 0.00076 -0.00001 0.00017
Cu16 0.00193 -0.00179 -0.00049
Cu17 -0.00072 0.00124 -0.00027
Cu18 0.00058 0.00071 0.00038
Cu19 0.00171 -0.00026 -0.00019
Cu20 -0.00075 0.00082 0.00036
Zn1 0.00064 0.00003 -0.00034
Zn2 -0.00180 0.00300 0.00131
Zn3 -0.00322 0.00078 -0.00018
Zn4 -0.00001 -0.00046 0.00021
Zn5 0.00011 -0.00017 -0.00019
Zn6 0.00003 -0.00011 -0.00010
Zn7 0.00040 -0.00017 0.00005
Zn8 0.00028 0.00001 0.00007
Zn9 0.00853 -0.01555 -0.01300
Zn10 0.00033 -0.00031 -0.00059
Zn11 -0.00053 0.00004 0.00071
Zn12 0.00972 -0.01043 0.01244
Zn13 0.00001 -0.00009 -0.00054
Zn14 0.00073 -0.00069 0.00013
Zn15 0.00044 -0.00005 0.00035
Zn16 0.00043 -0.00020 0.00040

Cu11 moved by -0.01244 0.00837 0.00000; energy -190907.986622
Si1 0.00046 0.00051 -0.00009
Si2 0.00008 -0.00246 -0.00232
Si3 0.00038 0.00025 -0.00014
Si4 0.00119 -0.00235 0.00038
Si5 -0.01113 0.01022 0.01185
Si6 0.00099 -0.00029 -0.00009
Si7 -0.00998 0.01007 -0.00890
Si8 0.00080 -0.00072 0.00038
Cu1 -0.00041 0.00137 0.00002
Cu2 0.00071 -0.00019 -0.00012
Cu3 -0.00029 -0.00042 -0.00015
Cu4 -0.00084 0.00045 -0.00002
Cu5 -0.02871 -0.00320 0.00036
Cu6 -0.00011 -0.00059 0.00007
Cu7 -0.00008 0.00024 -0.00006
Cu8 -0.00187 -0.00064 -0.00036
Cu9 -0.00048 -0.00045 -0.00014
Cu10 -0.00044 0.00045 -0.00006
Cu11 0.09824 -0.03258 -0.00047
Cu12 0.00101 -0.00110 -0.00007
Cu13 -0.00221 0.00184 -0.00068
Cu14 -0.02859 -0.00110 0.00183
Cu15 -0.00062 0.00027 0.00001
Cu16 -0.00194 0.00201 0.00081
Cu17 0.00146 -0.00144 0.00059
Cu18 -0.00045 -0.00049 0.00019
Cu19 -0.00165 -0.00021 0.00025
Cu20 0.00069 -0.00125 -0.00063
Zn1 0.00013 -0.00052 -0.00047
Zn2 0.00139 -0.00250 -0.00135
Zn3 0.00348 -0.00038 0.00021
Zn4 -0.00030 -0.00029 0.00061
Zn5 -0.00025 0.00005 -0.00049
Zn6 -0.00013 -0.00002 -0.00017
Zn7 -0.00030 -0.00040 0.00001
Zn8 0.00038 0.00001 0.00014
Zn9 -0.00836 0.01504 0.01213
Zn10 0.00000 -0.00043 -0.00022
Zn11 -0.00026 -0.00057 0.00010
Zn12 -0.00986 0.01160 -0.01323
Zn13 -0.00067 0.00009 0.00035
Zn14 -0.00086 0.00015 -0.00021
Zn15 -0.00033 -0.00008 -0.00006
Zn16 -0.00026 0.00006 0.00025

Cu11 moved by -0.00001 0.00000 0.01500; energy -190907.987014
Si1 0.00005 0.00098 0.00015
Si2 0.01064 0.00943 0.00461
Si3 0.00020 -0.00023 0.00019
Si4 -0.01011 -0.00833 0.00539
Si5 -0.01054 0.00916 0.00569
Si6 0.00018 0.00069 0.00009
Si7 0.01040 -0.00962 0.00519
Si8 -0.00034 -0.00040 0.00085
Cu1 -0.00002 0.00039 0.00004
Cu2 0.00030 -0.00050 -0.00014
Cu3 0.00037 0.00059 -0.00084
Cu4 -0.00006 0.00053 -0.00044
Cu5 -0.00102 -0.00141 -0.00203
Cu6 -0.00034 -0.00046 -0.00028
Cu7 0.00023 0.00005 -0.00048
Cu8 -0.00012 0.00031 0.00181
Cu9 -0.00009 0.00011 -0.00044
Cu10 -0.00050 -0.00047 -0.00103
Cu11 0.00055 0.00005 -0.04684
Cu12 0.00010 0.00028 0.00397
Cu13 -0.00061 0.00044 -0.00045
Cu14 -0.00125 0.00127 -0.00188
Cu15 0.00010 -0.00028 -0.00026
Cu16 0.00040 -0.00042 -0.00052
Cu17 0.00022 0.00028 -0.00068
Cu18 0.00002 0.00011 0.00012
Cu19 -0.00001 -0.00078 0.00184
Cu20 0.00018 -0.00050 -0.00073
Zn1 0.00055 -0.00008 -0.00020
Zn2 0.01037 0.01043 0.00690
Zn3 -0.01018 -0.01309 0.00557
Zn4 -0.00038 -0.00035 0.00073
Zn5 0.00004 -0.00029 -0.00006
Zn6 -0.00010 0.00030 -0.00014
Zn7 0.00024 -0.00005 0.00050
Zn8 0.00045 -0.00032 0.00011
Zn9 -0.01008 0.01294 0.00537
Zn10 -0.00006 -0.00040 -0.00010
Zn11 -0.00022 -0.00044 0.00061
Zn12 0.01035 -0.00947 0.00673
Zn13 -0.00023 0.00034 -0.00011
Zn14 0.00014 -0.00052 0.00044
Zn15 0.00002 -0.00043 0.00011
Zn16 0.00018 0.00016 0.00063

Cu12 moved by 0.01244 -0.00837 0.00000; energy -190907.986640
Si1 0.00008 0.00008 -0.00038
Si2 0.00074 0.00412 -0.00329
Si3 0.00010 0.00022 -0.00023
Si4 0.00098 0.00364 0.00179
Si5 0.01057 -0.01331 0.01195
Si6 -0.00086 0.00136 0.00017
Si7 0.01257 -0.01353 -0.01282
Si8 -0.00078 0.00089 0.00031
Cu1 -0.00041 -0.00036 0.00002
Cu2 -0.00068 -0.00190 -0.00069
Cu3 -0.00021 -0.00028 0.00011
Cu4 0.00020 0.00062 0.00005
Cu5 0.00201 0.00027 -0.00044
Cu6 0.00030 -0.00055 -0.00013
Cu7 0.00064 0.00072 0.00000
Cu8 0.01466 0.00193 0.00016
Cu9 0.00001 -0.00020 -0.00023
Cu10 0.00022 0.00044 -0.00005
Cu11 -0.00102 0.00143 0.00007
Cu12 -0.08249 0.04967 0.00552
Cu13 -0.00150 0.00118 -0.00027
Cu14 0.00167 -0.00009 0.00008
Cu15 0.00032 0.00066 -0.00004
Cu16 -0.00146 0.00175 0.00063
Cu17 0.00241 -0.00171 0.00086
Cu18 0.00015 0.00021 0.00035
Cu19 0.01623 0.00077 0.00129
Cu20 0.00218 -0.00230 -0.00082
Zn1 0.00041 0.00009 -0.00061
Zn2 -0.00151 0.00472 -0.00253
Zn3 -0.00392 0.00143 0.00060
Zn4 -0.00020 -0.00072 0.00086
Zn5 0.00036 0.00008 -0.00028
Zn6 0.00001 0.00009 -0.00007
Zn7 0.00048 -0.00005 -0.00018
Zn8 0.00030 0.00007 0.00010
Zn9 0.01061 -0.01918 0.01663
Zn10 0.00056 -0.00061 -0.00045
Zn11 -0.00041 -0.00002 0.00033
Zn12 0.01550 -0.02038 -0.01860
Zn13 -0.00004 -0.00006 0.00005
Zn14 0.00033 -0.00068 -0.00013
Zn15 0.00027 -0.00016 -0.00024
Zn16 0.00063 -0.00037 0.00053

Cu12 moved by -0.01244 0.00837 0.00000; energy -190907.986647
Si1 0.00032 0.00051 -0.00032
Si2 -0.00007 -0.00394 0.00271
Si3 -0.00009 0.00026 0.00032
Si4 -0.00097 -0.00327 -0.00204
Si5 -0.01140 0.01470 -0.01278
Si6 0.00083 -0.00088 -0.00025
Si7 -0.01239 0.01279 0.01231
Si8 0.00041 -0.00032 0.00041
Cu1 0.00041 0.00115 -0.00002
Cu2 0.00069 0.00091 0.00071
Cu3 0.00021 0.00048 -0.00043
Cu4 -0.00039 -0.00039 -0.00024
Cu5 -0.00195 -0.00044 0.00032
Cu6 -0.00006 0.00050 0.00030
Cu7 -0.00060 -0.00118 0.00023
Cu8 -0.01578 -0.00257 -0.00022
Cu9 -0.00007 0.00041 -0.00034
Cu10 -0.00092 -0.00061 -0.00030
Cu11 0.00102 -0.00135 -0.00009
Cu12 0.08278 -0.04932 -0.00568
Cu13 0.00122 -0.00121 0.00015
Cu14 -0.00174 -0.00005 0.00002
Cu15 -0.00013 -0.00043 0.00022
Cu16 0.00148 -0.00158 -0.00028
Cu17 -0.00176 0.00160 -0.00052
Cu18 -0.00008 0.00003 0.00022
Cu19 -0.01501 -0.00113 -0.00119
Cu20 -0.00218 0.00181 0.00059
Zn1 0.00036 -0.00060 -0.00020
Zn2 0.00102 -0.00428 0.00269
Zn3 0.00421 -0.00100 -0.00036
Zn4 -0.00010 -0.00003 -0.00004
Zn5 -0.00050 -0.00020 -0.00042
Zn6 -0.00012 -0.00023 -0.00016
Zn7 -0.00039 -0.00052 0.00021
Zn8 0.00036 -0.00005 0.00015
Zn9 -0.01037 0.01852 -0.01585
Zn10 -0.00023 -0.00015 -0.00039
Zn11 -0.00037 -0.00050 0.00047
Zn12 -0.01595 0.02206 0.01967
Zn13 -0.00063 0.00008 -0.00033
Zn14 -0.00046 0.00013 0.00012
Zn15 -0.00015 0.00003 0.00044
Zn16 -0.00046 0.00024 0.00020

Cu12 moved by -0.00001 0.00000 0.01500; energy -190907.986921
Si1 0.00023 -0.00032 0.00048
Si2 -0.01293 -0.01187 0.00600
Si3 0.00019 0.00070 0.00090
Si4 0.00991 0.01206 0.00544
Si5 0.00947 -0.01123 0.00546
Si6 0.00018 -0.00021 0.00080
Si7 -0.01308 0.01157 0.00640
Si8 -0.00017 0.00088 0.00118
Cu1 0.00002 0.00039 0.00014
Cu2 0.00093 -0.00047 0.00207
Cu3 -0.00027 0.00022 -0.00108
Cu4 -0.00021 0.00024 -0.00018
Cu5 0.00004 -0.00041 0.00194
Cu6 0.00041 -0.00014 -0.00072
Cu7 0.00049 0.00028 -0.00045
Cu8 0.00038 0.00082 -0.00052
Cu9 -0.00018 -0.00032 -0.00075
Cu10 -0.00087 -0.00077 -0.00080
Cu11 0.00010 0.00007 0.00397
Cu12 0.00681 0.00036 -0.05951
Cu13 0.00015 0.00010 -0.00087
Cu14 0.00001 0.00027 0.00207
Cu15 -0.00004 -0.00001 0.00000
Cu16 -0.00025 -0.00003 -0.00075
Cu17 -0.00016 0.00059 -0.00045
Cu18 -0.00009 0.00055 -0.00019
Cu19 0.00034 -0.00128 -0.00049
Cu20 0.00045 -0.00072 -0.00069
Zn1 0.00024 -0.00006 -0.00029
Zn2 -0.01300 -0.01481 0.00657
Zn3 0.01235 0.01610 0.00778
Zn4 0.00003 -0.00054 0.00061
Zn5 -0.00032 -0.00003 -0.00004
Zn6 -0.00016 -0.00053 -0.00013
Zn7 0.00008 -0.00033 0.00034
Zn8 0.00027 0.00044 0.00012
Zn9 0.01253 -0.01636 0.00776
Zn10 0.00033 -0.00020 -0.00021
Zn11 -0.00052 -0.00045 0.00052
Zn12 -0.01306 0.01582 0.00660
Zn13 -0.00041 -0.00042 -0.00012
Zn14 -0.00002 -0.00023 0.00029
Zn15 -0.00003 0.00039 0.00012
Zn16 -0.00018 -0.00009 0.00065

Zn1 moved by -0.00001 0.00000 0.01500; energy -190907.986603
Si1 -0.00016 0.00059 -0.00046
Si2 0.00073 0.00009 -0.00030
Si3 -0.00505 0.00034 0.04859
Si4 -0.00026 -0.00185 -0.00096
Si5 -0.00046 -0.00020 -0.00025
Si6 -0.00655 0.00008 -0.00135
Si7 -0.00045 0.00001 0.00099
Si8 -0.00042 0.00297 -0.00092
Cu1 -0.01245 0.01632 0.01797
Cu2 -0.01358 -0.01737 0.01918
Cu3 0.00660 -0.00521 0.00441
Cu4 0.00423 0.00405 0.00345
Cu5 -0.00031 -0.00031 -0.00002
Cu6 -0.00016 0.00026 0.00014
Cu7 -0.00006 -0.00013 0.00023
Cu8 -0.00020 -0.00038 -0.00006
Cu9 -0.01387 -0.01303 0.00344
Cu10 -0.01487 0.01235 0.00269
Cu11 0.00023 0.00025 0.00021
Cu12 -0.00017 0.00040 0.00011
Cu13 -0.00023 -0.00011 -0.00006
Cu14 0.00000 0.00025 0.00027
Cu15 -0.00042 -0.00014 0.00018
Cu16 -0.00026 0.00035 0.00015
Cu17 0.00038 -0.00022 0.00021
Cu18 0.00035 0.00022 0.00030
Cu19 0.00011 -0.00046 -0.00011
Cu20 -0.00006 -0.00045 -0.00016
Zn1 0.05547 0.00204 -0.10476
Zn2 -0.00019 0.00091 0.00189
Zn3 0.00019 0.00013 0.00010
Zn4 -0.00026 -0.00010 0.00003
Zn5 -0.00008 -0.00007 0.00081
Zn6 0.00001 -0.00015 -0.00034
Zn7 0.00005 -0.00028 0.00005
Zn8 0.00091 0.00005 -0.00024
Zn9 -0.00014 0.00020 -0.00001
Zn10 0.00030 -0.00084 0.00125
Zn11 0.00133 -0.00031 0.00335
Zn12 -0.00007 0.00010 -0.00018
Zn13 -0.00023 0.00000 -0.00020
Zn14 0.00009 -0.00020 -0.00024
Zn15 0.00001 -0.00012 -0.00001
Zn16 -0.00003 -0.00006 0.00062

Zn1 moved by 0.00001 0.00000 -0.01500; energy -190907.986548
Si1 0.00056 0.00003 -0.00022
Si2 -0.00021 0.00007 -0.00021
Si3 0.00560 0.00006 -0.05161
Si4 0.00039 0.00232 0.00080
Si5 0.00032 0.00059 0.00041
Si6 0.00672 0.00037 0.00116
Si7 -0.00008 0.00016 -0.00048
Si8 0.00001 -0.00244 0.00159
Cu1 0.01180 -0.01471 -0.01737
Cu2 0.01288 0.01552 -0.01853
Cu3 -0.00627 0.00512 -0.00456
Cu4 -0.00414 -0.00356 -0.00348
Cu5 0.00036 0.00016 -0.00011
Cu6 0.00041 -0.00031 0.00004
Cu7 0.00009 -0.00033 0.00000
Cu8 0.00011 -0.00010 0.00001
Cu9 0.01408 0.01355 -0.00397
Cu10 0.01445 -0.01274 -0.00296
Cu11 -0.00022 -0.00018 -0.00020
Cu12 0.00016 0.00016 -0.00011
Cu13 -0.00002 0.00007 -0.00012
Cu14 -0.00003 -0.00041 -0.00015
Cu15 0.00057 0.00038 0.00001
Cu16 0.00025 -0.00016 0.00018
Cu17 0.00030 0.00005 0.00014
Cu18 -0.00025 0.00001 0.00026
Cu19 -0.00003 -0.00002 0.00016
Cu20 0.00004 -0.00001 -0.00007
Zn1 -0.05516 -0.00246 0.10547
Zn2 -0.00012 -0.00038 -0.00184
Zn3 0.00000 0.00015 0.00003
Zn4 -0.00003 -0.00063 0.00079
Zn5 -0.00002 -0.00004 -0.00149
Zn6 -0.00016 0.00000 0.00008
Zn7 0.00002 -0.00029 0.00000
Zn8 -0.00023 -0.00002 0.00045
Zn9 -0.00004 0.00008 -0.00011
Zn10 0.00000 0.00013 -0.00206
Zn11 -0.00219 -0.00021 -0.00255
Zn12 0.00039 0.00045 0.00014
Zn13 -0.00046 0.00002 -0.00003
Zn14 -0.00017 -0.00038 0.00018
Zn15 0.00013 -0.00002 0.00026
Zn16 0.00018 -0.00006 0.00007

Zn1 moved by 0.01244 -0.00837 0.00000; energy -190907.986762
Si1 -0.00028 0.00049 -0.00080
Si2 0.00119 -0.00010 -0.00035
Si3 -0.00351 0.00248 -0.00691
Si4 -0.00167 -0.00695 -0.00056
Si5 -0.00009 0.00018 -0.00028
Si6 0.02803 0.00147 -0.00225
Si7 -0.00112 0.00020 0.00020
Si8 -0.00242 -0.00362 0.00028
Cu1 0.00780 -0.01296 -0.01752
Cu2 -0.00227 0.00484 -0.00336
Cu3 0.00723 -0.00503 0.00887
Cu4 -0.00014 0.00089 0.00038
Cu5 -0.00050 -0.00024 -0.00025
Cu6 -0.00005 0.00023 -0.00017
Cu7 0.00050 -0.00049 -0.00009
Cu8 -0.00020 -0.00044 0.00010
Cu9 0.00541 0.00881 -0.00528
Cu10 0.02773 -0.02212 -0.01782
Cu11 0.00007 0.00003 0.00004
Cu12 -0.00003 0.00053 -0.00022
Cu13 -0.00015 0.00028 -0.00040
Cu14 0.00023 0.00101 -0.00023
Cu15 0.00032 0.00012 0.00044
Cu16 -0.00068 -0.00015 0.00018
Cu17 0.00043 -0.00022 0.00031
Cu18 0.00114 -0.00021 0.00009
Cu19 -0.00006 0.00076 0.00009
Cu20 -0.00024 0.00003 0.00021
Zn1 -0.07780 0.03608 0.04390
Zn2 -0.00055 -0.00093 -0.00082
Zn3 0.00033 0.00003 0.00015
Zn4 0.00182 -0.00291 0.00060
Zn5 0.00171 0.00021 -0.00083
Zn6 0.00161 -0.00172 0.00018
Zn7 0.00027 -0.00052 -0.00011
Zn8 0.00259 0.00054 0.00016
Zn9 0.00024 -0.00086 -0.00004
Zn10 -0.00005 -0.00135 0.00002
Zn11 0.00115 0.00018 0.00181
Zn12 -0.00007 0.00097 -0.00002
Zn13 -0.00005 -0.00004 -0.00031
Zn14 0.00044 0.00052 -0.00004
Zn15 0.00011 0.00016 0.00005
Zn16 0.00158 -0.00019 0.00059

Zn1 moved by -0.01244 0.00837 0.00000; energy -190907.986693
Si1 0.00068 0.00013 0.00009
Si2 -0.00068 0.00028 -0.00015
Si3 0.00341 -0.00197 0.00723
Si4 0.00175 0.00714 0.00046
Si5 -0.00003 0.00023 0.00043
Si6 -0.02972 -0.00126 0.00243
Si7 0.00058 -0.00004 0.00031
Si8 0.00209 0.00434 0.00043
Cu1 -0.00807 0.01428 0.01839
Cu2 0.00238 -0.00575 0.00325
Cu3 -0.00685 0.00487 -0.00866
Cu4 -0.00006 -0.00066 -0.00057
Cu5 0.00053 0.00009 0.00013
Cu6 0.00031 -0.00029 0.00035
Cu7 -0.00043 0.00001 0.00031
Cu8 0.00012 -0.00004 -0.00016
Cu9 -0.00569 -0.00857 0.00474
Cu10 -0.02673 0.02060 0.01626
Cu11 -0.00007 0.00003 -0.00003
Cu12 0.00003 0.00002 0.00022
Cu13 -0.00010 -0.00032 0.00023
Cu14 -0.00026 -0.00116 0.00035
Cu15 -0.00020 0.00012 -0.00023
Cu16 0.00067 0.00034 0.00015
Cu17 0.00024 0.00006 0.00004
Cu18 -0.00109 0.00046 0.00046
Cu19 0.00014 -0.00124 -0.00004
Cu20 0.00022 -0.00049 -0.00045
Zn1 0.07862 -0.03517 -0.04530
Zn2 0.00023 0.00148 0.00085
Zn3 -0.00013 0.00026 -0.00003
Zn4 -0.00213 0.00220 0.00021
Zn5 -0.00182 -0.00031 0.00014
Zn6 -0.00174 0.00154 -0.00042
Zn7 -0.00019 -0.00006 0.00014
Zn8 -0.00184 -0.00050 0.00008
Zn9 -0.00043 0.00111 -0.00009
Zn10 0.00036 0.00064 -0.00085
Zn11 -0.00196 -0.00073 -0.00106
Zn12 0.00040 -0.00041 -0.00001
Zn13 -0.00064 0.00007 0.00009
Zn14 -0.00053 -0.00110 -0.00001
Zn15 0.00003 -0.00031 0.00020
Zn16 -0.00144 0.00006 0.00010

Zn1 moved by 0.01244 0.00837 0.00000; energy -190907.986814
Si1 -0.00032 0.00042 -0.00071
Si2 0.00044 -0.00001 -0.00032
Si3 -0.00334 -0.00237 -0.00635
Si4 -0.00147 0.00452 0.00008
Si5 -0.00018 0.00025 -0.00004
Si6 0.02851 -0.00086 -0.00223
Si7 -0.00087 -0.00019 0.00044
Si8 -0.00167 0.00650 0.00006
Cu1 -0.00231 -0.00443 -0.00312
Cu2 0.00865 0.01348 -0.01919
Cu3 0.00046 -0.00192 0.00108
Cu4 0.00424 0.00331 0.00614
Cu5 -0.00033 -0.00026 -0.00051
Cu6 -0.00005 0.00006 -0.00029
Cu7 0.00024 -0.00018 0.00027
Cu8 0.00011 0.00003 0.00010
Cu9 0.02315 0.02112 -0.01821
Cu10 0.00719 -0.01049 -0.00553
Cu11 0.00005 -0.00055 0.00024
Cu12 0.00003 -0.00006 0.00000
Cu13 -0.00037 -0.00044 -0.00054
Cu14 0.00022 -0.00069 -0.00032
Cu15 -0.00038 0.00030 0.00027
Cu16 -0.00033 0.00003 0.00057
Cu17 0.00095 0.00009 -0.00003
Cu18 0.00045 0.00012 0.00029
Cu19 -0.00004 -0.00073 0.00055
Cu20 -0.00039 -0.00013 -0.00001
Zn1 -0.07408 -0.03131 0.04646
Zn2 -0.00055 0.00123 0.00030
Zn3 0.00027 0.00013 0.00017
Zn4 -0.00037 -0.00081 0.00038
Zn5 0.00160 -0.00036 -0.00079
Zn6 0.00043 -0.00086 -0.00009
Zn7 0.00015 -0.00065 -0.00009
Zn8 0.00276 -0.00036 0.00014
Zn9 -0.00005 0.00197 -0.00010
Zn10 -0.00030 0.00075 -0.00119
Zn11 0.00121 -0.00078 0.00187
Zn12 0.00245 0.00279 -0.00020
Zn13 -0.00002 0.00009 -0.00026
Zn14 0.00169 0.00110 0.00013
Zn15 0.00030 0.00003 0.00003
Zn16 0.00188 0.00014 0.00055

Zn1 moved by -0.01244 -0.00837 0.00000; energy -190907.986728
Si1 0.00074 0.00018 0.00002
Si2 0.00007 0.00016 -0.00018
Si3 0.00324 0.00279 0.00669
Si4 0.00163 -0.00419 -0.00021
Si5 0.00005 0.00014 0.00018
Si6 -0.03025 0.00151 0.00241
Si7 0.00033 0.00035 0.00007
Si8 0.00122 -0.00564 0.00068
Cu1 0.00242 0.00515 0.00301
Cu2 -0.00894 -0.01501 0.02011
Cu3 -0.00052 0.00212 -0.00141
Cu4 -0.00416 -0.00281 -0.00593
Cu5 0.00037 0.00012 0.00038
Cu6 0.00030 -0.00011 0.00047
Cu7 -0.00019 -0.00029 -0.00005
Cu8 -0.00017 -0.00050 -0.00015
Cu9 -0.02186 -0.01961 0.01645
Cu10 -0.00803 0.01023 0.00517
Cu11 -0.00005 0.00061 -0.00024
Cu12 -0.00004 0.00060 0.00001
Cu13 0.00013 0.00041 0.00036
Cu14 -0.00026 0.00053 0.00044
Cu15 0.00054 -0.00006 -0.00009
Cu16 0.00029 0.00016 -0.00023
Cu17 -0.00032 -0.00026 0.00037
Cu18 -0.00036 0.00012 0.00027
Cu19 0.00012 0.00025 -0.00050
Cu20 0.00037 -0.00030 -0.00023
Zn1 0.07542 0.02967 -0.04777
Zn2 0.00024 -0.00067 -0.00028
Zn3 -0.00006 0.00015 -0.00005
Zn4 0.00009 0.00007 0.00044
Zn5 -0.00171 0.00023 0.00010
Zn6 -0.00058 0.00072 -0.00016
Zn7 -0.00007 0.00008 0.00014
Zn8 -0.00201 0.00039 0.00010
Zn9 -0.00012 -0.00170 -0.00002
Zn10 0.00058 -0.00147 0.00036
Zn11 -0.00201 0.00028 -0.00111
Zn12 -0.00214 -0.00227 0.00017
Zn13 -0.00067 -0.00006 0.00003
Zn14 -0.00174 -0.00164 -0.00017
Zn15 -0.00015 -0.00017 0.00020
Zn16 -0.00173 -0.00025 0.00013

Zn2 moved by -0.00001 0.00000 0.01500; energy -190907.986700
Si1 0.00000 0.00015 -0.00039
Si2 0.00025 0.00004 -0.00024
Si3 0.00054 -0.00083 -0.00113
Si4 0.00109 0.00073 0.02378
Si5 0.00006 0.00046 -0.00082
Si6 0.00042 0.00008 -0.00036
Si7 0.00016 0.00102 -0.00089
Si8 -0.00020 0.00027 0.00104
Cu1 -0.00024 0.00056 0.00020
Cu2 0.01540 -0.01668 0.01346
Cu3 -0.01198 -0.01342 0.01217
Cu4 0.00006 0.00040 0.00002
Cu5 0.00010 -0.00041 0.00012
Cu6 0.00006 0.00000 0.00041
Cu7 0.00031 -0.00010 0.00050
Cu8 0.00010 -0.00002 -0.00009
Cu9 -0.00037 -0.00004 -0.00031
Cu10 0.01579 0.01572 0.00992
Cu11 0.00834 0.01011 0.00674
Cu12 -0.01332 -0.01477 0.00659
Cu13 0.00003 -0.00021 0.00001
Cu14 -0.00749 0.01088 0.00790
Cu15 0.00019 -0.00008 0.00017
Cu16 -0.00008 0.00033 0.00027
Cu17 0.00075 -0.00036 0.00036
Cu18 0.00035 0.00013 0.00062
Cu19 0.01145 -0.01558 0.00727
Cu20 -0.00008 -0.00004 -0.00012
Zn1 0.00005 0.00076 0.00145
Zn2 -0.01889 0.02216 -0.09217
Zn3 -0.00004 0.00012 -0.00015
Zn4 -0.00026 -0.00041 0.00031
Zn5 -0.00024 -0.00011 -0.00073
Zn6 -0.00025 -0.00012 0.00168
Zn7 -0.00071 -0.00042 -0.00085
Zn8 0.00020 -0.00013 0.00021
Zn9 -0.00004 0.00031 0.00072
Zn10 0.00008 -0.00042 -0.00049
Zn11 -0.00049 -0.00010 0.00025
Zn12 -0.00087 0.00040 0.00240
Zn13 -0.00041 0.00021 -0.00048
Zn14 -0.00012 -0.00032 0.00001
Zn15 0.00005 -0.00017 0.00033
Zn16 0.00025 -0.00012 0.00028

Zn2 moved by 0.00001 0.00000 -0.01500; energy -190907.986647
Si1 0.00041 0.00045 -0.00030
Si2 0.00028 0.00013 -0.00026
Si3 -0.00053 0.00116 0.00121
Si4 -0.00095 -0.00038 -0.02271
Si5 -0.00012 -0.00005 0.00096
Si6 -0.00042 0.00038 0.00025
Si7 -0.00067 -0.00081 0.00141
Si8 -0.00022 0.00033 -0.00036
Cu1 0.00025 0.00025 -0.00020
Cu2 -0.01605 0.01638 -0.01379
Cu3 0.01257 0.01426 -0.01285
Cu4 -0.00023 -0.00015 -0.00020
Cu5 -0.00008 0.00025 -0.00024
Cu6 0.00019 -0.00004 -0.00023
Cu7 -0.00027 -0.00036 -0.00027
Cu8 -0.00020 -0.00047 0.00005
Cu9 0.00026 0.00028 -0.00026
Cu10 -0.01586 -0.01530 -0.01012
Cu11 -0.00872 -0.01048 -0.00688
Cu12 0.01290 0.01483 -0.00658
Cu13 -0.00028 0.00017 -0.00018
Cu14 0.00782 -0.01156 -0.00801
Cu15 -0.00002 0.00031 0.00001
Cu16 0.00007 -0.00013 0.00005
Cu17 -0.00007 0.00021 -0.00001
Cu18 -0.00023 0.00009 -0.00005
Cu19 -0.01098 0.01459 -0.00714
Cu20 0.00006 -0.00043 -0.00012
Zn1 0.00070 -0.00125 -0.00227
Zn2 0.01809 -0.02141 0.09177
Zn3 0.00022 0.00015 0.00027
Zn4 -0.00004 -0.00032 0.00051
Zn5 0.00012 -0.00001 0.00004
Zn6 0.00012 -0.00003 -0.00194
Zn7 0.00072 -0.00016 0.00092
Zn8 0.00050 0.00016 0.00002
Zn9 -0.00015 -0.00004 -0.00084
Zn10 0.00021 -0.00031 -0.00033
Zn11 -0.00027 -0.00043 0.00057
Zn12 0.00115 0.00014 -0.00242
Zn13 -0.00029 -0.00018 0.00026
Zn14 0.00004 -0.00025 -0.00006
Zn15 0.00012 0.00002 -0.00008
Zn16 -0.00012 0.00000 0.00041

Zn2 moved by 0.01244 -0.00837 0.00000; energy -190907.986861
Si1 0.00036 0.00014 -0.00032
Si2 -0.00007 0.00024 -0.00010
Si3 -0.00166 -0.00829 -0.00025
Si4 -0.00296 0.00169 0.00037
Si5 0.01050 0.00058 0.00016
Si6 -0.00005 0.00035 0.00013
Si7 -0.00233 -0.00275 0.00071
Si8 -0.00114 0.00064 0.00010
Cu1 -0.00004 0.00095 -0.00031
Cu2 0.01492 -0.01693 0.01993
Cu3 -0.00096 0.00383 -0.00172
Cu4 0.00015 0.00056 0.00030
Cu5 -0.00042 -0.00036 -0.00038
Cu6 0.00024 0.00003 0.00030
Cu7 0.00049 -0.00026 -0.00006
Cu8 -0.00039 -0.00045 0.00002
Cu9 -0.00016 0.00035 -0.00065
Cu10 0.00303 0.00772 0.00537
Cu11 -0.00049 0.00438 0.00306
Cu12 -0.00134 0.00459 -0.00231
Cu13 -0.00031 0.00076 0.00004
Cu14 0.00747 -0.01114 -0.01264
Cu15 -0.00026 0.00022 0.00042
Cu16 0.00038 0.00004 -0.00026
Cu17 -0.00004 0.00001 0.00052
Cu18 0.00085 -0.00027 0.00016
Cu19 0.01185 -0.01717 0.01630
Cu20 -0.00031 0.00027 -0.00028
Zn1 0.00008 -0.00134 -0.00080
Zn2 -0.06015 0.03885 -0.02693
Zn3 0.00022 0.00054 0.00013
Zn4 0.00025 -0.00039 0.00038
Zn5 0.00029 0.00075 -0.00025
Zn6 0.00187 0.00001 -0.00019
Zn7 0.01212 -0.00031 -0.00052
Zn8 0.00035 0.00028 0.00012
Zn9 -0.00048 -0.00076 0.00008
Zn10 0.00049 -0.00229 -0.00030
Zn11 0.00172 -0.00304 0.00012
Zn12 0.00198 0.00047 -0.00078
Zn13 0.00156 -0.00186 -0.00023
Zn14 0.00029 -0.00037 0.00000
Zn15 0.00173 -0.00016 0.00016
Zn16 0.00040 -0.00010 0.00039

Zn2 moved by -0.01244 0.00837 0.00000; energy -190907.986800
Si1 0.00004 0.00048 -0.00037
Si2 0.00061 -0.00007 -0.00041
Si3 0.00178 0.00900 0.00030
Si4 0.00307 -0.00130 -0.00060
Si5 -0.01139 -0.00026 -0.00004
Si6 0.00006 0.00011 -0.00023
Si7 0.00178 0.00290 -0.00022
Si8 0.00072 -0.00003 0.00059
Cu1 0.00004 -0.00012 0.00031
Cu2 -0.01560 0.01679 -0.02112
Cu3 0.00083 -0.00370 0.00152
Cu4 -0.00032 -0.00031 -0.00048
Cu5 0.00046 0.00021 0.00026
Cu6 0.00001 -0.00008 -0.00013
Cu7 -0.00045 -0.00019 0.00030
Cu8 0.00029 -0.00003 -0.00006
Cu9 0.00005 -0.00012 0.00009
Cu10 -0.00391 -0.00790 -0.00581
Cu11 0.00059 -0.00427 -0.00301
Cu12 0.00152 -0.00392 0.00221
Cu13 0.00007 -0.00080 -0.00022
Cu14 -0.00719 0.01041 0.01206
Cu15 0.00045 0.00001 -0.00025
Cu16 -0.00042 0.00016 0.00057
Cu17 0.00071 -0.00016 -0.00017
Cu18 -0.00072 0.00049 0.00042
Cu19 -0.01121 0.01577 -0.01532
Cu20 0.00029 -0.00074 0.00005
Zn1 0.00069 0.00083 -0.00002
Zn2 0.05969 -0.03790 0.02816
Zn3 -0.00003 -0.00025 0.00000
Zn4 -0.00053 -0.00034 0.00045
Zn5 -0.00042 -0.00087 -0.00043
Zn6 -0.00201 -0.00015 -0.00006
Zn7 -0.01134 -0.00024 0.00051
Zn8 0.00034 -0.00025 0.00011
Zn9 0.00028 0.00103 -0.00020
Zn10 -0.00018 0.00156 -0.00052
Zn11 -0.00250 0.00254 0.00070
Zn12 -0.00167 0.00006 0.00075
Zn13 -0.00224 0.00187 0.00000
Zn14 -0.00037 -0.00020 -0.00005
Zn15 -0.00158 0.00002 0.00009
Zn16 -0.00027 -0.00003 0.00030

Zn2 moved by 0.01244 0.00837 0.00000; energy -190907.986572
Si1 0.00028 0.00007 -0.00028
Si2 0.00010 -0.00003 -0.00018
Si3 -0.00217 0.00985 0.00078
Si4 -0.00246 -0.00114 -0.00123
Si5 0.01114 -0.00004 0.00031
Si6 0.00002 0.00037 -0.00015
Si7 -0.00110 0.00184 0.00039
Si8 -0.00121 0.00038 0.00020
Cu1 -0.00006 0.00086 -0.00010
Cu2 -0.00001 -0.00729 0.00400
Cu3 0.01223 0.01340 -0.01902
Cu4 0.00012 -0.00058 0.00021
Cu5 0.00013 -0.00023 -0.00064
Cu6 0.00074 0.00014 0.00005
Cu7 0.00099 0.00008 0.00031
Cu8 0.00009 -0.00034 0.00031
Cu9 -0.00019 -0.00028 -0.00055
Cu10 0.02098 0.01983 0.02358
Cu11 0.00850 0.01230 0.01377
Cu12 0.01548 0.02068 -0.01878
Cu13 -0.00035 -0.00047 0.00030
Cu14 -0.00088 -0.00064 0.00027
Cu15 -0.00035 0.00026 0.00043
Cu16 -0.00011 0.00017 0.00012
Cu17 0.00002 0.00004 0.00019
Cu18 0.00033 -0.00003 0.00010
Cu19 -0.00149 -0.00233 0.00069
Cu20 -0.00020 -0.00047 -0.00039
Zn1 -0.00011 0.00082 -0.00007
Zn2 -0.08051 -0.06869 -0.00355
Zn3 0.00115 0.00161 0.00027
Zn4 0.00028 -0.00040 0.00042
Zn5 0.00187 0.00195 -0.00047
Zn6 0.00163 -0.00054 0.00004
Zn7 0.01116 -0.00203 -0.00076
Zn8 0.00064 0.00024 0.00014
Zn9 -0.00044 0.00122 -0.00010
Zn10 0.00036 0.00148 -0.00045
Zn11 -0.00043 -0.00123 0.00031
Zn12 0.00208 -0.00008 -0.00092
Zn13 -0.00014 -0.00066 -0.00004
Zn14 0.00023 -0.00021 0.00002
Zn15 0.00162 0.00029 0.00016
Zn16 0.00004 -0.00016 0.00032

Zn2 moved by -0.01244 -0.00837 0.00000; energy -190907.986579
Si1 0.00011 0.00053 -0.00041
Si2 0.00042 0.00019 -0.00031
Si3 0.00210 -0.00906 -0.00072
Si4 0.00258 0.00151 0.00101
Si5 -0.01210 0.00047 -0.00019
Si6 -0.00002 0.00009 0.00006
Si7 0.00059 -0.00169 0.00011
Si8 0.00079 0.00023 0.00049
Cu1 0.00006 -0.00005 0.00010
Cu2 0.00020 0.00626 -0.00392
Cu3 -0.01176 -0.01257 0.01775
Cu4 -0.00028 0.00084 -0.00038
Cu5 -0.00013 0.00007 0.00051
Cu6 -0.00047 -0.00018 0.00011
Cu7 -0.00093 -0.00054 -0.00007
Cu8 -0.00022 -0.00015 -0.00035
Cu9 0.00008 0.00053 -0.00002
Cu10 -0.02063 -0.01896 -0.02257
Cu11 -0.00896 -0.01288 -0.01455
Cu12 -0.01628 -0.02129 0.01995
Cu13 0.00011 0.00042 -0.00048
Cu14 0.00075 0.00060 -0.00004
Cu15 0.00052 -0.00003 -0.00025
Cu16 0.00011 0.00003 0.00019
Cu17 0.00066 -0.00020 0.00016
Cu18 -0.00021 0.00025 0.00047
Cu19 0.00144 0.00200 -0.00076
Cu20 0.00018 0.00001 0.00017
Zn1 0.00086 -0.00133 -0.00074
Zn2 0.08031 0.06895 0.00289
Zn3 -0.00098 -0.00136 -0.00015
Zn4 -0.00056 -0.00033 0.00040
Zn5 -0.00198 -0.00204 -0.00022
Zn6 -0.00176 0.00037 -0.00028
Zn7 -0.01052 0.00133 0.00077
Zn8 0.00006 -0.00019 0.00010
Zn9 0.00027 -0.00095 -0.00002
Zn10 -0.00006 -0.00221 -0.00037
Zn11 -0.00032 0.00069 0.00050
Zn12 -0.00177 0.00065 0.00090
Zn13 -0.00057 0.00070 -0.00019
Zn14 -0.00031 -0.00036 -0.00007
Zn15 -0.00147 -0.00043 0.00009
Zn16 0.00008 0.00005 0.00036

Zn3 moved by -0.00001 0.00000 0.01500; energy -190907.986975
Si1 -0.00058 -0.00130 -0.00233
Si2 -0.00028 0.00024 0.01493
Si3 -0.00006 0.00034 -0.00010
Si4 0.00013 0.00035 -0.00011
Si5 -0.00022 0.00019 -0.00154
Si6 0.00001 0.00034 0.00056
Si7 -0.00004 0.00002 -0.00131
Si8 -0.00011 0.00009 -0.00003
Cu1 0.00022 0.00081 0.00028
Cu2 0.00020 -0.00067 0.00006
Cu3 -0.00007 0.00021 0.00006
Cu4 -0.00018 0.00027 -0.00021
Cu5 0.00709 -0.00918 0.00266
Cu6 0.01613 0.01287 0.01103
Cu7 -0.01235 -0.00843 0.00657
Cu8 -0.00686 0.00706 0.00199
Cu9 -0.00004 -0.00008 -0.00023
Cu10 -0.00028 -0.00026 0.00016
Cu11 -0.00753 -0.01080 0.00544
Cu12 0.01028 0.01468 0.00782
Cu13 -0.00040 -0.00017 0.00019
Cu14 -0.00069 -0.00005 0.00020
Cu15 0.00005 0.00067 0.00021
Cu16 0.00013 0.00012 0.00023
Cu17 0.00032 0.00003 0.00021
Cu18 0.00051 -0.00012 0.00037
Cu19 0.00036 -0.00042 0.00026
Cu20 0.00006 0.00007 0.00022
Zn1 0.00050 -0.00024 -0.00037
Zn2 0.00001 0.00040 -0.00019
Zn3 -0.00689 -0.00542 -0.05415
Zn4 -0.00029 -0.00088 0.00295
Zn5 0.00003 -0.00010 -0.00110
Zn6 0.00002 -0.00003 -0.00020
Zn7 0.00008 -0.00026 -0.00030
Zn8 0.00032 -0.00002 0.00158
Zn9 0.00033 0.00020 0.00322
Zn10 0.00049 -0.00043 -0.00069
Zn11 -0.00039 -0.00020 0.00046
Zn12 0.00021 0.00044 0.00077
Zn13 -0.00031 0.00007 0.00024
Zn14 -0.00011 -0.00025 -0.00009
Zn15 0.00015 -0.00011 0.00000
Zn16 0.00008 -0.00006 0.00030

Zn3 moved by 0.00001 0.00000 -0.01500; energy -190907.986939
Si1 0.00101 0.00223 0.00162
Si2 0.00065 0.00006 -0.01541
Si3 0.00007 0.00013 0.00018
Si4 -0.00001 0.00004 -0.00004
Si5 0.00007 0.00016 0.00168
Si6 -0.00001 0.00011 -0.00066
Si7 -0.00072 0.00014 0.00182
Si8 -0.00030 0.00050 0.00071
Cu1 -0.00022 -0.00001 -0.00028
Cu2 -0.00020 -0.00031 -0.00005
Cu3 0.00007 -0.00003 -0.00037
Cu4 0.00001 -0.00003 0.00003
Cu5 -0.00734 0.00939 -0.00284
Cu6 -0.01660 -0.01345 -0.01107
Cu7 0.01185 0.00761 -0.00621
Cu8 0.00650 -0.00723 -0.00198
Cu9 -0.00007 0.00032 -0.00033
Cu10 -0.00042 0.00009 -0.00051
Cu11 0.00785 0.01136 -0.00550
Cu12 -0.00987 -0.01352 -0.00771
Cu13 0.00016 0.00011 -0.00036
Cu14 0.00067 -0.00008 -0.00008
Cu15 0.00011 -0.00045 -0.00003
Cu16 -0.00013 0.00007 0.00009
Cu17 0.00038 -0.00020 0.00014
Cu18 -0.00040 0.00033 0.00020
Cu19 -0.00026 -0.00004 -0.00022
Cu20 -0.00008 -0.00054 -0.00045
Zn1 0.00026 -0.00028 -0.00044
Zn2 -0.00032 0.00015 0.00022
Zn3 0.00845 0.00451 0.05433
Zn4 -0.00001 0.00011 -0.00212
Zn5 -0.00012 0.00000 0.00042
Zn6 -0.00016 -0.00012 -0.00005
Zn7 0.00001 -0.00031 0.00035
Zn8 0.00037 0.00005 -0.00136
Zn9 -0.00047 0.00009 -0.00335
Zn10 -0.00020 -0.00030 -0.00014
Zn11 -0.00037 -0.00031 0.00036
Zn12 0.00009 0.00012 -0.00079
Zn13 -0.00039 -0.00004 -0.00047
Zn14 0.00003 -0.00032 0.00005
Zn15 0.00000 -0.00005 0.00025
Zn16 0.00005 -0.00006 0.00039

Zn3 moved by 0.01244 -0.00837 0.00000; energy -190907.986922
Si1 -0.00621 -0.01937 -0.00080
Si2 -0.00266 0.00203 0.00021
Si3 0.00054 -0.00040 0.00000
Si4 -0.00057 0.00032 -0.00004
Si5 -0.00194 -0.00354 -0.00061
Si6 -0.00088 0.00042 0.00032
Si7 0.02779 0.00328 -0.00012
Si8 -0.00088 0.00122 0.00046
Cu1 0.00027 -0.00025 0.00014
Cu2 0.00004 -0.00012 0.00012
Cu3 -0.00021 0.00004 -0.00045
Cu4 -0.00080 0.00051 -0.00034
Cu5 0.00896 -0.01172 0.01010
Cu6 0.00611 0.00872 0.00750
Cu7 0.00557 0.00657 -0.00586
Cu8 0.00820 -0.00944 -0.00860
Cu9 -0.00022 0.00025 -0.00002
Cu10 -0.00026 -0.00020 0.00008
Cu11 -0.00283 0.00139 -0.00109
Cu12 -0.00358 0.00221 0.00120
Cu13 0.00116 -0.00014 -0.00001
Cu14 -0.00032 -0.00028 0.00005
Cu15 0.00041 0.00063 -0.00047
Cu16 -0.00010 0.00097 0.00007
Cu17 0.00024 0.00044 0.00035
Cu18 0.00012 0.00064 0.00069
Cu19 -0.00060 -0.00044 0.00000
Cu20 0.00042 -0.00021 -0.00060
Zn1 0.00061 -0.00036 -0.00033
Zn2 -0.00020 0.00042 -0.00008
Zn3 -0.05152 0.02328 -0.00354
Zn4 -0.00059 -0.00127 0.00114
Zn5 0.00301 0.00002 -0.00044
Zn6 0.00000 0.00025 0.00003
Zn7 0.00051 0.00069 -0.00011
Zn8 0.00253 -0.00001 0.00042
Zn9 0.00145 0.00045 0.00030
Zn10 0.00299 -0.00284 -0.00035
Zn11 0.00009 -0.00143 0.00040
Zn12 -0.00014 -0.00073 0.00013
Zn13 0.00112 -0.00024 -0.00022
Zn14 0.00021 -0.00024 -0.00006
Zn15 0.00174 -0.00137 0.00004
Zn16 0.00039 -0.00014 0.00041

Zn3 moved by -0.01244 0.00837 0.00000; energy -190907.986967
Si1 0.00631 0.01956 0.00011
Si2 0.00322 -0.00186 -0.00072
Si3 -0.00054 0.00085 0.00009
Si4 0.00068 0.00007 -0.00010
Si5 0.00184 0.00393 0.00076
Si6 0.00090 0.00004 -0.00042
Si7 -0.02679 -0.00271 0.00064
Si8 0.00047 -0.00062 0.00023
Cu1 -0.00026 0.00101 -0.00015
Cu2 -0.00004 -0.00086 -0.00011
Cu3 0.00020 0.00016 0.00012
Cu4 0.00061 -0.00026 0.00016
Cu5 -0.00946 0.01233 -0.01093
Cu6 -0.00574 -0.00888 -0.00733
Cu7 -0.00551 -0.00717 0.00615
Cu8 -0.00884 0.00963 0.00919
Cu9 0.00009 0.00000 -0.00054
Cu10 -0.00045 0.00003 -0.00041
Cu11 0.00276 -0.00143 0.00118
Cu12 0.00349 -0.00179 -0.00132
Cu13 -0.00136 0.00010 -0.00019
Cu14 0.00029 0.00014 0.00006
Cu15 -0.00025 -0.00040 0.00064
Cu16 0.00010 -0.00078 0.00025
Cu17 0.00046 -0.00062 0.00000
Cu18 -0.00001 -0.00041 -0.00012
Cu19 0.00070 -0.00003 0.00005
Cu20 -0.00039 -0.00025 0.00038
Zn1 0.00014 -0.00016 -0.00049
Zn2 -0.00012 0.00011 0.00011
Zn3 0.05156 -0.02386 0.00369
Zn4 0.00028 0.00054 -0.00031
Zn5 -0.00325 -0.00012 -0.00025
Zn6 -0.00014 -0.00040 -0.00028
Zn7 -0.00044 -0.00127 0.00015
Zn8 -0.00185 0.00003 -0.00019
Zn9 -0.00165 -0.00016 -0.00043
Zn10 -0.00263 0.00206 -0.00047
Zn11 -0.00086 0.00094 0.00041
Zn12 0.00046 0.00128 -0.00016
Zn13 -0.00184 0.00026 -0.00001
Zn14 -0.00029 -0.00032 0.00001
Zn15 -0.00162 0.00125 0.00021
Zn16 -0.00026 0.00003 0.00028

Zn3 moved by 0.01244 0.00837 0.00000; energy -190907.986378
Si1 -0.00061 0.02867 -0.00116
Si2 -0.00120 0.00010 0.00005
Si3 0.00016 -0.00040 0.00000
Si4 -0.00008 0.00033 -0.00003
Si5 -0.00127 0.00170 0.00037
Si6 -0.00083 0.00021 0.00003
Si7 0.03407 0.00126 -0.00004
Si8 -0.00025 0.00101 0.00038
Cu1 0.00012 0.00074 0.00018
Cu2 0.00001 -0.00106 -0.00002
Cu3 0.00020 0.00024 -0.00029
Cu4 -0.00044 0.00020 -0.00026
Cu5 -0.00017 -0.00202 0.00067
Cu6 0.02198 0.01542 0.02314
Cu7 0.01738 0.00959 -0.01674
Cu8 0.00027 -0.00220 -0.00110
Cu9 -0.00012 0.00013 -0.00011
Cu10 0.00019 0.00014 -0.00019
Cu11 0.00807 0.01657 -0.01607
Cu12 0.01019 0.02039 0.01988
Cu13 0.00041 -0.00001 -0.00029
Cu14 0.00046 -0.00011 0.00027
Cu15 0.00027 0.00046 -0.00018
Cu16 -0.00015 -0.00058 -0.00014
Cu17 0.00015 -0.00051 0.00045
Cu18 -0.00032 0.00009 0.00070
Cu19 0.00007 -0.00031 -0.00027
Cu20 0.00006 -0.00015 -0.00012
Zn1 0.00053 -0.00026 -0.00033
Zn2 0.00107 0.00153 -0.00010
Zn3 -0.09856 -0.09203 -0.00908
Zn4 -0.00063 0.00072 0.00019
Zn5 0.00243 -0.00072 -0.00039
Zn6 0.00013 0.00013 -0.00008
Zn7 0.00163 0.00123 -0.00006
Zn8 0.00187 -0.00051 0.00028
Zn9 0.00174 -0.00060 0.00024
Zn10 -0.00026 -0.00142 -0.00027
Zn11 -0.00049 0.00139 0.00033
Zn12 -0.00028 0.00125 -0.00007
Zn13 0.00127 0.00019 -0.00015
Zn14 0.00008 -0.00036 -0.00003
Zn15 0.00040 -0.00045 0.00001
Zn16 0.00042 0.00000 0.00037

Zn3 moved by -0.01244 -0.00837 0.00000; energy -190907.986355
Si1 0.00118 -0.02916 0.00050
Si2 0.00174 0.00008 -0.00056
Si3 -0.00016 0.00087 0.00009
Si4 0.00021 0.00008 -0.00012
Si5 0.00115 -0.00132 -0.00023
Si6 0.00085 0.00025 -0.00013
Si7 -0.03242 -0.00103 0.00055
Si8 -0.00016 -0.00040 0.00031
Cu1 -0.00012 0.00005 -0.00018
Cu2 0.00000 0.00007 0.00003
Cu3 -0.00022 -0.00004 -0.00003
Cu4 0.00027 0.00004 0.00008
Cu5 0.00033 0.00175 -0.00070
Cu6 -0.02285 -0.01629 -0.02432
Cu7 -0.01829 -0.01063 0.01797
Cu8 -0.00025 0.00164 0.00099
Cu9 0.00001 0.00010 -0.00045
Cu10 -0.00091 -0.00031 -0.00015
Cu11 -0.00770 -0.01567 0.01528
Cu12 -0.00974 -0.01886 -0.01890
Cu13 -0.00064 -0.00004 0.00010
Cu14 -0.00046 -0.00003 -0.00017
Cu15 -0.00012 -0.00026 0.00036
Cu16 0.00015 0.00077 0.00045
Cu17 0.00054 0.00035 -0.00009
Cu18 0.00043 0.00011 -0.00014
Cu19 0.00005 -0.00015 0.00033
Cu20 -0.00006 -0.00032 -0.00011
Zn1 0.00022 -0.00027 -0.00048
Zn2 -0.00137 -0.00096 0.00013
Zn3 0.09747 0.09320 0.00931
Zn4 0.00035 -0.00145 0.00064
Zn5 -0.00263 0.00063 -0.00030
Zn6 -0.00028 -0.00029 -0.00017
Zn7 -0.00157 -0.00183 0.00011
Zn8 -0.00118 0.00056 -0.00005
Zn9 -0.00194 0.00086 -0.00036
Zn10 0.00054 0.00070 -0.00055
Zn11 -0.00028 -0.00188 0.00048
Zn12 0.00059 -0.00069 0.00004
Zn13 -0.00199 -0.00017 -0.00007
Zn14 -0.00015 -0.00022 -0.00002
Zn15 -0.00026 0.00030 0.00024
Zn16 -0.00030 -0.00012 0.00031

Zn4 moved by -0.00001 0.00000 0.01500; energy -190907.986932
Si1 0.00152 0.00250 0.02527
Si2 0.00031 0.00204 -0.00060
Si3 0.00046 -0.00026 -0.00029
Si4 -0.00012 0.00021 -0.00010
Si5 0.00002 0.00024 0.00084
Si6 -0.00003 -0.00127 -0.00161
Si7 -0.00015 0.00010 -0.00029
Si8 0.00363 0.00039 -0.00111
Cu1 0.01109 -0.01438 0.01275
Cu2 -0.00020 -0.00050 0.00015
Cu3 0.00022 -0.00012 0.00001
Cu4 0.00072 0.00025 0.00002
Cu5 0.00004 -0.00006 0.00012
Cu6 -0.00975 0.00750 0.00713
Cu7 0.01482 -0.01142 0.00481
Cu8 -0.00003 -0.00073 0.00004
Cu9 -0.00038 -0.00006 -0.00006
Cu10 -0.00044 -0.00008 0.00008
Cu11 -0.00023 0.00005 0.00031
Cu12 0.00025 -0.00015 0.00020
Cu13 0.00026 -0.00022 0.00019
Cu14 0.00017 0.00019 0.00002
Cu15 -0.00547 -0.00540 0.00303
Cu16 -0.00015 0.00010 0.00029
Cu17 0.00048 0.00001 0.00017
Cu18 0.00874 0.00861 0.00233
Cu19 0.00004 -0.00030 -0.00001
Cu20 -0.00021 -0.00007 0.00008
Zn1 0.00047 -0.00045 -0.00079
Zn2 -0.00017 0.00032 -0.00009
Zn3 0.00039 -0.00069 0.00260
Zn4 -0.02446 0.01352 -0.05897
Zn5 0.00001 -0.00011 -0.00049
Zn6 -0.00057 -0.00015 -0.00093
Zn7 -0.00008 -0.00035 0.00109
Zn8 0.00036 -0.00001 -0.00014
Zn9 0.00002 0.00006 -0.00034
Zn10 -0.00056 0.00005 0.00192
Zn11 -0.00059 0.00081 0.00206
Zn12 0.00019 0.00041 -0.00010
Zn13 -0.00048 -0.00010 -0.00021
Zn14 -0.00001 -0.00026 0.00030
Zn15 -0.00005 -0.00005 0.00019
Zn16 -0.00008 -0.00016 0.00013

Zn4 moved by 0.00001 0.00000 -0.01500; energy -190907.986898
Si1 -0.00137 -0.00207 -0.02764
Si2 0.00022 -0.00208 0.00005
Si3 -0.00046 0.00071 0.00039
Si4 0.00026 0.00020 -0.00004
Si5 -0.00014 0.00016 -0.00069
Si6 0.00003 0.00176 0.00153
Si7 -0.00037 0.00007 0.00078
Si8 -0.00434 0.00023 0.00175
Cu1 -0.01057 0.01447 -0.01240
Cu2 0.00020 -0.00050 -0.00015
Cu3 -0.00023 0.00032 -0.00033
Cu4 -0.00087 -0.00002 -0.00019
Cu5 -0.00001 -0.00009 -0.00024
Cu6 0.00952 -0.00718 -0.00673
Cu7 -0.01526 0.01130 -0.00461
Cu8 -0.00007 0.00027 -0.00009
Cu9 0.00029 0.00029 -0.00050
Cu10 -0.00027 -0.00008 -0.00043
Cu11 0.00023 0.00003 -0.00031
Cu12 -0.00026 0.00071 -0.00020
Cu13 -0.00050 0.00019 -0.00036
Cu14 -0.00021 -0.00034 0.00011
Cu15 0.00535 0.00534 -0.00273
Cu16 0.00015 0.00009 0.00003
Cu17 0.00022 -0.00017 0.00018
Cu18 -0.00894 -0.00866 -0.00179
Cu19 0.00004 -0.00017 0.00006
Cu20 0.00019 -0.00039 -0.00031
Zn1 0.00027 -0.00005 -0.00003
Zn2 -0.00014 0.00023 0.00011
Zn3 -0.00021 0.00101 -0.00247
Zn4 0.02570 -0.01336 0.06092
Zn5 -0.00013 -0.00001 -0.00020
Zn6 0.00045 -0.00001 0.00066
Zn7 0.00014 -0.00023 -0.00104
Zn8 0.00033 0.00004 0.00037
Zn9 -0.00022 0.00021 0.00022
Zn10 0.00092 -0.00078 -0.00274
Zn11 -0.00018 -0.00135 -0.00125
Zn12 0.00011 0.00014 0.00007
Zn13 -0.00022 0.00012 -0.00002
Zn14 -0.00008 -0.00031 -0.00034
Zn15 0.00020 -0.00009 0.00006
Zn16 0.00020 0.00006 0.00055

Zn4 moved by 0.01244 -0.00837 0.00000; energy -190907.986476
Si1 -0.00194 0.00061 0.00202
Si2 -0.00031 -0.01802 -0.00106
Si3 -0.00062 0.00042 0.00032
Si4 0.00065 0.00024 -0.00020
Si5 -0.00121 0.00042 0.00013
Si6 -0.00147 -0.00179 -0.00020
Si7 -0.00036 -0.00040 0.00044
Si8 0.04491 -0.00067 0.00169
Cu1 0.00873 -0.01626 0.01900
Cu2 0.00000 -0.00031 -0.00021
Cu3 -0.00005 0.00023 -0.00010
Cu4 0.00016 0.00008 -0.00036
Cu5 0.00011 0.00059 0.00040
Cu6 0.01227 -0.00775 -0.01384
Cu7 0.02334 -0.01512 0.01854
Cu8 -0.00021 -0.00023 -0.00037
Cu9 0.00002 -0.00008 0.00002
Cu10 0.00021 -0.00031 0.00000
Cu11 0.00021 0.00004 -0.00020
Cu12 0.00021 0.00033 0.00024
Cu13 -0.00045 -0.00028 -0.00018
Cu14 -0.00037 -0.00023 0.00017
Cu15 0.00041 0.00163 -0.00084
Cu16 0.00016 0.00042 0.00036
Cu17 0.00034 0.00021 0.00011
Cu18 0.00348 0.00504 0.00350
Cu19 -0.00020 -0.00037 0.00008
Cu20 0.00000 -0.00027 -0.00029
Zn1 0.00226 -0.00297 -0.00065
Zn2 0.00026 0.00031 -0.00005
Zn3 -0.00042 -0.00089 0.00022
Zn4 -0.09868 0.05731 -0.02846
Zn5 0.00005 -0.00025 -0.00026
Zn6 0.00185 0.00037 -0.00003
Zn7 0.00155 0.00010 0.00015
Zn8 0.00172 -0.00148 0.00001
Zn9 -0.00008 0.00182 0.00019
Zn10 0.00145 0.00006 -0.00079
Zn11 -0.00067 -0.00114 0.00026
Zn12 0.00040 -0.00152 -0.00010
Zn13 -0.00026 0.00005 -0.00015
Zn14 0.00176 -0.00035 -0.00007
Zn15 0.00044 -0.00002 0.00012
Zn16 0.00037 0.00043 0.00044

Zn4 moved by -0.01244 0.00837 0.00000; energy -190907.986544
Si1 0.00239 0.00000 -0.00255
Si2 0.00091 0.01897 0.00063
Si3 0.00062 0.00004 -0.00023
Si4 -0.00052 0.00015 0.00005
Si5 0.00111 -0.00002 0.00002
Si6 0.00148 0.00222 0.00013
Si7 -0.00017 0.00056 0.00007
Si8 -0.04260 0.00138 -0.00083
Cu1 -0.00838 0.01632 -0.01808
Cu2 0.00001 -0.00070 0.00022
Cu3 0.00003 -0.00002 -0.00022
Cu4 -0.00029 0.00015 0.00020
Cu5 -0.00009 -0.00073 -0.00053
Cu6 -0.01269 0.00817 0.01485
Cu7 -0.02468 0.01558 -0.01951
Cu8 0.00011 -0.00023 0.00033
Cu9 -0.00007 0.00030 -0.00059
Cu10 -0.00093 0.00016 -0.00036
Cu11 -0.00021 0.00004 0.00020
Cu12 -0.00021 0.00024 -0.00024
Cu13 0.00021 0.00024 0.00001
Cu14 0.00034 0.00007 -0.00005
Cu15 -0.00018 -0.00135 0.00098
Cu16 -0.00016 -0.00022 -0.00004
Cu17 0.00036 -0.00037 0.00024
Cu18 -0.00324 -0.00479 -0.00290
Cu19 0.00028 -0.00011 -0.00004
Cu20 0.00000 -0.00018 0.00006
Zn1 -0.00150 0.00243 -0.00017
Zn2 -0.00059 0.00025 0.00008
Zn3 0.00062 0.00117 -0.00009
Zn4 0.09709 -0.05963 0.02829
Zn5 -0.00018 0.00015 -0.00044
Zn6 -0.00203 -0.00053 -0.00021
Zn7 -0.00148 -0.00069 -0.00011
Zn8 -0.00104 0.00154 0.00023
Zn9 -0.00013 -0.00156 -0.00031
Zn10 -0.00117 -0.00077 -0.00003
Zn11 -0.00010 0.00061 0.00055
Zn12 -0.00009 0.00206 0.00007
Zn13 -0.00044 -0.00002 -0.00008
Zn14 -0.00187 -0.00022 0.00002
Zn15 -0.00030 -0.00012 0.00013
Zn16 -0.00025 -0.00055 0.00025

Zn4 moved by 0.01244 0.00837 0.00000; energy -190907.986839
Si1 -0.00315 -0.00109 0.00195
Si2 -0.00311 0.01177 0.00055
Si3 -0.00091 0.00019 0.00005
Si4 0.00055 0.00047 0.00001
Si5 -0.00093 0.00002 -0.00012
Si6 -0.00122 0.00342 0.00098
Si7 -0.00096 -0.00078 0.00020
Si8 0.03956 -0.00429 0.00176
Cu1 -0.00308 -0.00220 0.00203
Cu2 0.00016 -0.00077 -0.00007
Cu3 -0.00022 0.00031 0.00008
Cu4 -0.00048 0.00027 -0.00011
Cu5 0.00051 -0.00056 0.00025
Cu6 0.00372 -0.00490 -0.00432
Cu7 0.00766 -0.00968 0.00657
Cu8 0.00027 -0.00080 -0.00036
Cu9 -0.00040 0.00022 -0.00028
Cu10 -0.00019 0.00006 -0.00034
Cu11 0.00011 0.00008 -0.00016
Cu12 0.00013 0.00092 0.00005
Cu13 0.00013 -0.00005 -0.00047
Cu14 -0.00051 -0.00038 0.00038
Cu15 0.00571 0.00542 -0.00715
Cu16 -0.00011 -0.00048 0.00060
Cu17 0.00014 -0.00039 -0.00007
Cu18 0.01316 0.01254 0.01153
Cu19 -0.00029 -0.00039 0.00008
Cu20 0.00037 -0.00010 0.00022
Zn1 0.00023 -0.00084 -0.00035
Zn2 0.00022 0.00029 -0.00010
Zn3 -0.00031 0.00109 -0.00033
Zn4 -0.06878 -0.01421 -0.01281
Zn5 0.00005 -0.00036 -0.00027
Zn6 0.00231 -0.00024 -0.00019
Zn7 0.00186 -0.00039 0.00018
Zn8 0.00091 -0.00092 0.00008
Zn9 0.00231 0.00325 0.00027
Zn10 0.00137 -0.00067 -0.00126
Zn11 -0.00074 0.00097 0.00080
Zn12 0.00045 0.00225 -0.00004
Zn13 -0.00026 -0.00002 -0.00016
Zn14 0.00171 -0.00007 0.00002
Zn15 0.00042 -0.00006 0.00003
Zn16 0.00163 0.00110 0.00031

Zn4 moved by -0.01244 -0.00837 0.00000; energy -190907.986920
Si1 0.00360 0.00173 -0.00255
Si2 0.00350 -0.01138 -0.00104
Si3 0.00089 0.00028 0.00004
Si4 -0.00042 -0.00005 -0.00016
Si5 0.00083 0.00039 0.00027
Si6 0.00125 -0.00305 -0.00106
Si7 0.00044 0.00094 0.00029
Si8 -0.03787 0.00443 -0.00093
Cu1 0.00300 0.00313 -0.00216
Cu2 -0.00015 -0.00023 0.00007
Cu3 0.00022 -0.00011 -0.00039
Cu4 0.00032 -0.00004 -0.00007
Cu5 -0.00047 0.00042 -0.00037
Cu6 -0.00341 0.00491 0.00452
Cu7 -0.00757 0.00937 -0.00640
Cu8 -0.00036 0.00032 0.00031
Cu9 0.00031 0.00001 -0.00029
Cu10 -0.00052 -0.00021 -0.00001
Cu11 -0.00011 0.00003 0.00017
Cu12 -0.00014 -0.00032 -0.00006
Cu13 -0.00032 0.00001 0.00033
Cu14 0.00045 0.00021 -0.00026
Cu15 -0.00590 -0.00560 0.00785
Cu16 0.00011 0.00068 -0.00028
Cu17 0.00056 0.00022 0.00041
Cu18 -0.01395 -0.01317 -0.01181
Cu19 0.00035 -0.00011 -0.00003
Cu20 -0.00033 -0.00035 -0.00047
Zn1 0.00050 0.00033 -0.00046
Zn2 -0.00055 0.00026 0.00013
Zn3 0.00049 -0.00082 0.00045
Zn4 0.06769 0.01464 0.01388
Zn5 -0.00017 0.00025 -0.00041
Zn6 -0.00250 0.00009 -0.00006
Zn7 -0.00180 -0.00018 -0.00013
Zn8 -0.00022 0.00094 0.00015
Zn9 -0.00246 -0.00291 -0.00038
Zn10 -0.00109 -0.00007 0.00043
Zn11 -0.00001 -0.00150 0.00001
Zn12 -0.00014 -0.00171 0.00001
Zn13 -0.00044 0.00003 -0.00007
Zn14 -0.00181 -0.00050 -0.00007
Zn15 -0.00027 -0.00009 0.00022
Zn16 -0.00153 -0.00125 0.00038

Zn5 moved by -0.00001 0.00000 0.01500; energy -190907.986644
Si1 0.00016 0.00002 -0.00104
Si2 -0.00008 0.00008 0.00363
Si3 -0.00078 0.00037 -0.00068
Si4 0.00016 0.00022 0.00025
Si5 -0.00005 0.00036 -0.00035
Si6 -0.00020 0.00030 0.00027
Si7 -0.00028 0.00021 0.00078
Si8 -0.00008 0.00013 0.00101
Cu1 -0.00033 0.00065 -0.00008
Cu2 -0.00017 -0.00087 0.00002
Cu3 0.01252 0.01077 0.00894
Cu4 0.00951 -0.00814 0.00527
Cu5 -0.01284 -0.00950 0.00575
Cu6 -0.00881 0.00908 0.00551
Cu7 0.01062 -0.01229 0.00947
Cu8 0.01541 0.01167 0.00947
Cu9 -0.01097 0.01086 0.00821
Cu10 -0.01378 -0.01400 0.01324
Cu11 0.00014 -0.00003 0.00028
Cu12 0.00014 0.00037 0.00031
Cu13 -0.00022 -0.00039 0.00029
Cu14 -0.00016 -0.00008 0.00031
Cu15 0.00007 0.00033 0.00036
Cu16 -0.00001 -0.00002 0.00050
Cu17 0.00051 0.00005 0.00050
Cu18 0.00023 -0.00012 0.00058
Cu19 0.00004 -0.00012 0.00040
Cu20 -0.00006 0.00016 0.00023
Zn1 -0.00019 -0.00023 0.00074
Zn2 -0.00018 0.00009 -0.00037
Zn3 0.00000 0.00019 -0.00070
Zn4 -0.00005 -0.00038 0.00027
Zn5 0.00063 0.00161 -0.09840
Zn6 -0.00009 -0.00013 0.00236
Zn7 -0.00005 -0.00053 -0.00108
Zn8 -0.00046 -0.00008 0.02249
Zn9 -0.00003 0.00017 -0.00011
Zn10 0.00018 -0.00025 -0.00062
Zn11 -0.00010 -0.00023 0.00068
Zn12 0.00018 0.00033 -0.00008
Zn13 -0.00041 0.00006 -0.00032
Zn14 -0.00013 -0.00040 0.00238
Zn15 -0.00005 -0.00028 -0.00118
Zn16 0.00004 -0.00001 0.00050

Zn5 moved by 0.00001 0.00000 -0.01500; energy -190907.986611
Si1 0.00025 0.00060 0.00034
Si2 0.00060 0.00007 -0.00413
Si3 0.00083 0.00009 0.00074
Si4 -0.00006 0.00017 -0.00040
Si5 -0.00008 0.00003 0.00049
Si6 0.00020 0.00015 -0.00036
Si7 -0.00025 -0.00005 -0.00028
Si8 -0.00036 0.00050 -0.00032
Cu1 0.00032 0.00015 0.00007
Cu2 0.00016 -0.00012 -0.00002
Cu3 -0.01304 -0.01100 -0.00943
Cu4 -0.01002 0.00866 -0.00552
Cu5 0.01328 0.00966 -0.00592
Cu6 0.00939 -0.00947 -0.00542
Cu7 -0.01013 0.01130 -0.00900
Cu8 -0.01492 -0.01170 -0.00932
Cu9 0.01042 -0.01018 -0.00859
Cu10 0.01248 0.01322 -0.01322
Cu11 -0.00013 0.00011 -0.00029
Cu12 -0.00014 0.00020 -0.00031
Cu13 -0.00003 0.00035 -0.00046
Cu14 0.00012 -0.00008 -0.00019
Cu15 0.00009 -0.00009 -0.00018
Cu16 0.00002 0.00022 -0.00019
Cu17 0.00019 -0.00021 -0.00015
Cu18 -0.00011 0.00035 -0.00001
Cu19 0.00004 -0.00036 -0.00035
Cu20 0.00003 -0.00062 -0.00046
Zn1 0.00093 -0.00029 -0.00155
Zn2 -0.00013 0.00047 0.00040
Zn3 0.00017 0.00009 0.00082
Zn4 -0.00024 -0.00035 0.00056
Zn5 -0.00069 -0.00127 0.09807
Zn6 -0.00005 -0.00003 -0.00260
Zn7 0.00013 -0.00001 0.00113
Zn8 0.00120 0.00015 -0.02323
Zn9 -0.00014 0.00010 -0.00002
Zn10 0.00011 -0.00048 -0.00020
Zn11 -0.00064 -0.00029 0.00014
Zn12 0.00014 0.00022 0.00005
Zn13 -0.00029 -0.00003 0.00009
Zn14 0.00006 -0.00017 -0.00242
Zn15 0.00019 0.00003 0.00143
Zn16 0.00008 -0.00011 0.00019

Zn5 moved by 0.01244 -0.00837 0.00000; energy -190907.986691
Si1 0.00323 -0.00235 -0.00060
Si2 0.00393 0.00077 -0.00029
Si3 0.00862 0.00165 -0.00118
Si4 -0.00004 -0.00017 0.00009
Si5 0.00080 0.00069 -0.00016
Si6 0.00043 0.00010 -0.00011
Si7 -0.00022 -0.00021 0.00010
Si8 -0.00002 0.00048 0.00038
Cu1 0.00000 0.00022 -0.00023
Cu2 0.00002 -0.00006 0.00015
Cu3 0.00237 0.00645 0.00486
Cu4 0.01282 -0.01263 0.01218
Cu5 0.00413 0.00651 -0.00475
Cu6 0.01269 -0.01398 -0.01335
Cu7 0.01152 -0.01416 0.01543
Cu8 0.00334 0.00616 0.00523
Cu9 0.01143 -0.01283 -0.01393
Cu10 0.00060 0.00497 -0.00402
Cu11 0.00027 0.00004 0.00021
Cu12 0.00034 0.00029 -0.00022
Cu13 -0.00022 -0.00073 -0.00008
Cu14 -0.00007 0.00001 0.00014
Cu15 0.00012 -0.00010 0.00012
Cu16 0.00009 0.00057 0.00015
Cu17 0.00048 0.00035 0.00014
Cu18 0.00015 -0.00025 0.00036
Cu19 0.00002 -0.00023 -0.00010
Cu20 -0.00002 -0.00088 -0.00016
Zn1 0.00209 -0.00007 -0.00042
Zn2 0.00004 0.00085 -0.00011
Zn3 0.00320 0.00007 0.00015
Zn4 0.00016 -0.00032 0.00049
Zn5 -0.08025 0.04339 -0.00070
Zn6 -0.00067 -0.00149 -0.00005
Zn7 -0.00075 -0.00343 0.00004
Zn8 -0.00142 0.00180 0.00019
Zn9 0.00024 0.00004 -0.00005
Zn10 0.00165 -0.00163 -0.00059
Zn11 0.00131 -0.00064 0.00032
Zn12 0.00027 0.00057 0.00010
Zn13 -0.00026 0.00016 -0.00018
Zn14 -0.00059 -0.00172 0.00001
Zn15 -0.00157 -0.00790 0.00005
Zn16 -0.00026 -0.00038 0.00036

Zn5 moved by -0.01244 0.00837 0.00000; energy -190907.986671
Si1 -0.00280 0.00291 -0.00008
Si2 -0.00341 -0.00059 -0.00022
Si3 -0.00917 -0.00125 0.00128
Si4 0.00016 0.00058 -0.00024
Si5 -0.00094 -0.00031 0.00031
Si6 -0.00043 0.00036 0.00003
Si7 -0.00032 0.00038 0.00040
Si8 -0.00046 0.00016 0.00031
Cu1 -0.00003 0.00058 0.00022
Cu2 -0.00004 -0.00093 -0.00016
Cu3 -0.00225 -0.00630 -0.00516
Cu4 -0.01381 0.01365 -0.01324
Cu5 -0.00418 -0.00656 0.00460
Cu6 -0.01176 0.01309 0.01264
Cu7 -0.01096 0.01295 -0.01426
Cu8 -0.00354 -0.00658 -0.00527
Cu9 -0.01215 0.01379 0.01426
Cu10 -0.00116 -0.00511 0.00358
Cu11 -0.00025 0.00004 -0.00022
Cu12 -0.00033 0.00028 0.00023
Cu13 -0.00004 0.00070 -0.00010
Cu14 0.00003 -0.00016 -0.00002
Cu15 0.00006 0.00033 0.00006
Cu16 -0.00008 -0.00037 0.00017
Cu17 0.00022 -0.00050 0.00020
Cu18 -0.00003 0.00047 0.00021
Cu19 0.00006 -0.00025 0.00015
Cu20 -0.00001 0.00044 -0.00006
Zn1 -0.00135 -0.00046 -0.00039
Zn2 -0.00034 -0.00029 0.00013
Zn3 -0.00286 0.00022 -0.00002
Zn4 -0.00042 -0.00042 0.00032
Zn5 0.08069 -0.04369 -0.00011
Zn6 0.00052 0.00134 -0.00020
Zn7 0.00079 0.00275 0.00002
Zn8 0.00210 -0.00177 0.00012
Zn9 -0.00043 0.00024 -0.00007
Zn10 -0.00137 0.00094 -0.00023
Zn11 -0.00205 0.00011 0.00049
Zn12 0.00005 -0.00002 -0.00014
Zn13 -0.00043 -0.00013 -0.00005
Zn14 0.00052 0.00113 -0.00006
Zn15 0.00180 0.00797 0.00020
Zn16 0.00038 0.00027 0.00033

Zn5 moved by 0.01244 0.00837 0.00000; energy -190907.986564
Si1 0.00070 -0.00011 -0.00040
Si2 0.00363 -0.00025 -0.00024
Si3 0.00879 -0.00028 -0.00106
Si4 0.00010 0.00034 0.00015
Si5 0.00331 0.00336 -0.00034
Si6 0.00031 -0.00013 -0.00019
Si7 0.00026 0.00064 0.00016
Si8 -0.00009 0.00102 0.00043
Cu1 0.00007 0.00028 0.00012
Cu2 -0.00003 0.00006 -0.00009
Cu3 0.01581 0.01468 0.01719
Cu4 0.00152 -0.00493 0.00354
Cu5 0.01983 0.01519 -0.01566
Cu6 0.00023 -0.00382 -0.00207
Cu7 -0.00023 -0.00370 0.00230
Cu8 0.01799 0.01430 0.01755
Cu9 0.00051 -0.00397 -0.00327
Cu10 0.01292 0.01464 -0.01880
Cu11 0.00029 0.00029 -0.00004
Cu12 0.00065 0.00046 -0.00018
Cu13 -0.00021 -0.00013 -0.00021
Cu14 -0.00007 -0.00035 -0.00012
Cu15 0.00002 -0.00025 0.00022
Cu16 -0.00013 -0.00018 0.00026
Cu17 0.00044 -0.00001 0.00004
Cu18 0.00003 -0.00014 0.00018
Cu19 0.00006 -0.00048 0.00017
Cu20 -0.00002 -0.00034 -0.00003
Zn1 0.00207 -0.00061 -0.00044
Zn2 0.00192 0.00202 -0.00016
Zn3 0.00277 -0.00069 0.00010
Zn4 -0.00020 -0.00042 0.00044
Zn5 -0.09166 -0.06035 0.00091
Zn6 -0.00058 0.00140 -0.00012
Zn7 -0.00047 0.00374 0.00012
Zn8 -0.00134 -0.00180 -0.00072
Zn9 0.00026 0.00019 -0.00005
Zn10 0.00054 -0.00097 -0.00047
Zn11 0.00127 -0.00032 0.00032
Zn12 0.00037 0.00052 0.00017
Zn13 -0.00021 0.00027 -0.00017
Zn14 -0.00036 0.00108 -0.00009
Zn15 -0.00080 0.00947 0.00027
Zn16 -0.00026 0.00028 0.00030

Zn5 moved by -0.01244 -0.00837 0.00000; energy -190907.986522
Si1 -0.00030 0.00072 -0.00029
Si2 -0.00310 0.00037 -0.00025
Si3 -0.00939 0.00081 0.00116
Si4 -0.00002 0.00003 -0.00030
Si5 -0.00342 -0.00294 0.00050
Si6 -0.00031 0.00059 0.00011
Si7 -0.00081 -0.00049 0.00035
Si8 -0.00032 -0.00042 0.00026
Cu1 -0.00008 0.00053 -0.00013
Cu2 0.00001 -0.00105 0.00009
Cu3 -0.01667 -0.01528 -0.01860
Cu4 -0.00159 0.00520 -0.00371
Cu5 -0.01866 -0.01441 0.01445
Cu6 -0.00009 0.00380 0.00231
Cu7 0.00015 0.00329 -0.00216
Cu8 -0.01714 -0.01398 -0.01645
Cu9 -0.00051 0.00419 0.00265
Cu10 -0.01422 -0.01553 0.01954
Cu11 -0.00025 -0.00019 0.00003
Cu12 -0.00063 0.00012 0.00019
Cu13 -0.00004 0.00009 0.00003
Cu14 0.00002 0.00019 0.00024
Cu15 0.00015 0.00048 -0.00005
Cu16 0.00015 0.00039 0.00006
Cu17 0.00027 -0.00014 0.00031
Cu18 0.00009 0.00036 0.00038
Cu19 0.00001 0.00000 -0.00012
Cu20 -0.00001 -0.00012 -0.00020
Zn1 -0.00133 0.00010 -0.00037
Zn2 -0.00224 -0.00150 0.00019
Zn3 -0.00248 0.00094 0.00003
Zn4 -0.00009 -0.00031 0.00038
Zn5 0.09149 0.05971 -0.00169
Zn6 0.00046 -0.00156 -0.00013
Zn7 0.00058 -0.00445 -0.00007
Zn8 0.00202 0.00182 0.00102
Zn9 -0.00044 0.00009 -0.00008
Zn10 -0.00024 0.00024 -0.00036
Zn11 -0.00200 -0.00020 0.00049
Zn12 -0.00004 0.00006 -0.00020
Zn13 -0.00049 -0.00023 -0.00006
Zn14 0.00028 -0.00166 0.00005
Zn15 0.00086 -0.00927 -0.00002
Zn16 0.00039 -0.00039 0.00039

Zn6 moved by -0.00001 0.00000 0.01500; energy -190907.986630
Si1 0.00022 0.00060 0.00355
Si2 0.00024 -0.00001 -0.00076
Si3 -0.00016 0.00017 0.00049
Si4 0.00101 0.00068 -0.00043
Si5 0.00004 0.00020 0.00029
Si6 -0.00009 0.00044 -0.00072
Si7 -0.00056 0.00005 0.00073
Si8 -0.00039 0.00039 0.00083
Cu1 -0.00015 0.00033 0.00022
Cu2 0.00021 -0.00091 0.00006
Cu3 -0.00987 0.01123 0.00520
Cu4 -0.00003 0.00000 0.00018
Cu5 0.00000 -0.00001 0.00025
Cu6 0.01277 0.01067 0.00738
Cu7 -0.01007 -0.01071 0.00814
Cu8 -0.00023 -0.00030 0.00017
Cu9 0.00003 0.00029 0.00010
Cu10 0.01142 -0.01548 0.01011
Cu11 0.00014 0.00018 -0.00001
Cu12 -0.00018 -0.00006 -0.00001
Cu13 0.00000 -0.00017 0.00030
Cu14 -0.01354 -0.01176 0.00695
Cu15 0.01141 -0.00759 0.00565
Cu16 0.00011 -0.00024 0.00048
Cu17 0.00015 0.00028 0.00051
Cu18 -0.01488 0.01191 0.01109
Cu19 0.01111 0.01060 0.00779
Cu20 0.00004 -0.00006 0.00028
Zn1 0.00058 -0.00050 -0.00061
Zn2 -0.00010 0.00048 0.00182
Zn3 0.00022 0.00005 -0.00001
Zn4 -0.00013 -0.00050 -0.00038
Zn5 -0.00001 -0.00012 0.00213
Zn6 0.00053 0.00047 -0.09452
Zn7 0.00021 0.00032 0.02215
Zn8 0.00037 -0.00022 -0.00088
Zn9 -0.00021 0.00017 -0.00018
Zn10 0.00009 -0.00029 -0.00034
Zn11 -0.00047 -0.00025 0.00027
Zn12 0.00021 0.00028 0.00019
Zn13 -0.00028 -0.00004 0.00238
Zn14 0.00002 -0.00022 -0.00032
Zn15 0.00013 -0.00011 0.00048
Zn16 0.00010 -0.00021 -0.00097

Zn6 moved by 0.00001 0.00000 -0.01500; energy -190907.986684
Si1 0.00020 0.00002 -0.00426
Si2 0.00028 0.00016 0.00026
Si3 0.00014 0.00029 -0.00040
Si4 -0.00080 -0.00029 0.00031
Si5 -0.00016 0.00020 -0.00014
Si6 0.00008 0.00004 0.00062
Si7 0.00001 0.00009 -0.00023
Si8 -0.00004 0.00022 -0.00014
Cu1 0.00016 0.00046 -0.00022
Cu2 -0.00022 -0.00008 -0.00006
Cu3 0.00955 -0.01071 -0.00548
Cu4 -0.00014 0.00024 -0.00036
Cu5 0.00004 -0.00014 -0.00036
Cu6 -0.01208 -0.01031 -0.00709
Cu7 0.01055 0.01071 -0.00812
Cu8 0.00014 -0.00018 -0.00022
Cu9 -0.00013 -0.00006 -0.00066
Cu10 -0.01258 0.01591 -0.01066
Cu11 -0.00015 -0.00011 0.00002
Cu12 0.00017 0.00063 0.00000
Cu13 -0.00025 0.00013 -0.00048
Cu14 0.01309 0.01126 -0.00677
Cu15 -0.01085 0.00754 -0.00538
Cu16 -0.00011 0.00043 -0.00015
Cu17 0.00055 -0.00044 -0.00016
Cu18 0.01562 -0.01220 -0.01078
Cu19 -0.01146 -0.01149 -0.00788
Cu20 -0.00006 -0.00040 -0.00051
Zn1 0.00018 -0.00002 -0.00020
Zn2 -0.00021 0.00008 -0.00180
Zn3 -0.00002 0.00023 0.00014
Zn4 -0.00016 -0.00022 0.00121
Zn5 -0.00010 0.00001 -0.00282
Zn6 -0.00100 -0.00094 0.09397
Zn7 -0.00013 -0.00086 -0.02125
Zn8 0.00032 0.00023 0.00111
Zn9 0.00003 0.00012 0.00006
Zn10 0.00021 -0.00044 -0.00048
Zn11 -0.00028 -0.00028 0.00054
Zn12 0.00012 0.00027 -0.00022
Zn13 -0.00042 0.00008 -0.00261
Zn14 -0.00010 -0.00035 0.00027
Zn15 0.00001 -0.00004 -0.00023
Zn16 0.00002 0.00019 0.00165

Zn6 moved by 0.01244 -0.00837 0.00000; energy -190907.986597
Si1 0.00359 0.00072 -0.00026
Si2 0.00083 0.00062 -0.00037
Si3 -0.00006 0.00027 0.00009
Si4 0.01080 -0.00002 0.00078
Si5 0.00031 0.00048 0.00038
Si6 0.00297 -0.00281 0.00041
Si7 0.00001 -0.00044 0.00024
Si8 0.00026 -0.00016 0.00037
Cu1 0.00035 0.00008 -0.00004
Cu2 -0.00004 -0.00072 0.00014
Cu3 0.01376 -0.01703 -0.01416
Cu4 -0.00021 0.00032 -0.00006
Cu5 -0.00008 0.00030 -0.00019
Cu6 0.00225 0.00565 0.00412
Cu7 0.00057 0.00390 -0.00259
Cu8 -0.00023 0.00003 0.00006
Cu9 0.00000 0.00017 -0.00034
Cu10 0.01304 -0.01925 0.01804
Cu11 0.00025 0.00025 -0.00023
Cu12 0.00005 0.00042 0.00017
Cu13 -0.00014 0.00008 -0.00006
Cu14 0.00270 0.00700 -0.00493
Cu15 0.01637 -0.01161 0.01368
Cu16 -0.00003 -0.00015 0.00008
Cu17 0.00047 -0.00052 0.00015
Cu18 0.01775 -0.01474 -0.01868
Cu19 0.00112 0.00479 0.00365
Cu20 -0.00004 -0.00033 -0.00019
Zn1 0.00228 -0.00153 -0.00030
Zn2 0.00178 0.00035 -0.00012
Zn3 0.00005 0.00029 0.00011
Zn4 0.00196 0.00030 0.00003
Zn5 -0.00063 -0.00145 -0.00033
Zn6 -0.09100 0.05727 0.00030
Zn7 -0.00160 0.00142 0.00013
Zn8 -0.00041 -0.00247 0.00002
Zn9 0.00035 0.00068 -0.00001
Zn10 0.00053 -0.00033 -0.00050
Zn11 -0.00013 -0.00034 0.00033
Zn12 0.00186 0.00013 -0.00010
Zn13 -0.00079 -0.00126 -0.00012
Zn14 0.00016 -0.00046 0.00001
Zn15 -0.00028 -0.00038 0.00015
Zn16 -0.00076 -0.00952 0.00016

Zn6 moved by -0.01244 0.00837 0.00000; energy -190907.986517
Si1 -0.00318 -0.00007 -0.00044
Si2 -0.00032 -0.00046 -0.00013
Si3 0.00000 0.00022 0.00001
Si4 -0.01140 0.00040 -0.00094
Si5 -0.00044 -0.00008 -0.00023
Si6 -0.00296 0.00324 -0.00051
Si7 -0.00053 0.00061 0.00026
Si8 -0.00069 0.00078 0.00031
Cu1 -0.00031 0.00069 0.00005
Cu2 0.00002 -0.00027 -0.00014
Cu3 -0.01456 0.01826 0.01478
Cu4 0.00003 -0.00007 -0.00012
Cu5 0.00012 -0.00045 0.00007
Cu6 -0.00213 -0.00567 -0.00397
Cu7 -0.00065 -0.00438 0.00287
Cu8 0.00015 -0.00051 -0.00010
Cu9 -0.00011 0.00008 -0.00022
Cu10 -0.01436 0.02009 -0.01948
Cu11 -0.00026 -0.00018 0.00024
Cu12 -0.00006 0.00014 -0.00018
Cu13 -0.00011 -0.00013 -0.00011
Cu14 -0.00261 -0.00719 0.00504
Cu15 -0.01527 0.01112 -0.01255
Cu16 0.00005 0.00033 0.00024
Cu17 0.00024 0.00034 0.00020
Cu18 -0.01677 0.01418 0.01806
Cu19 -0.00091 -0.00526 -0.00357
Cu20 0.00001 -0.00013 -0.00004
Zn1 -0.00153 0.00104 -0.00052
Zn2 -0.00211 0.00019 0.00014
Zn3 0.00014 -0.00001 0.00001
Zn4 -0.00219 -0.00101 0.00080
Zn5 0.00052 0.00134 -0.00036
Zn6 0.09121 -0.05763 -0.00009
Zn7 0.00168 -0.00199 -0.00016
Zn8 0.00113 0.00254 0.00021
Zn9 -0.00053 -0.00039 -0.00011
Zn10 -0.00022 -0.00040 -0.00032
Zn11 -0.00061 -0.00020 0.00048
Zn12 -0.00152 0.00041 0.00007
Zn13 0.00008 0.00130 -0.00011
Zn14 -0.00024 -0.00012 -0.00006
Zn15 0.00042 0.00023 0.00010
Zn16 0.00079 0.00906 0.00053

Zn6 moved by 0.01244 0.00837 0.00000; energy -190907.986582
Si1 0.00383 -0.00017 -0.00004
Si2 0.00311 0.00240 -0.00039
Si3 -0.00002 0.00076 -0.00008
Si4 0.00982 -0.00136 0.00118
Si5 0.00040 0.00018 0.00019
Si6 0.00067 -0.00040 0.00004
Si7 0.00020 0.00008 0.00015
Si8 0.00000 0.00055 0.00050
Cu1 0.00016 0.00033 -0.00014
Cu2 0.00006 -0.00070 -0.00013
Cu3 -0.00029 -0.00463 -0.00254
Cu4 -0.00018 0.00014 -0.00014
Cu5 -0.00009 -0.00015 -0.00010
Cu6 0.01841 0.01632 0.01754
Cu7 0.01280 0.01355 -0.01493
Cu8 -0.00008 -0.00015 -0.00008
Cu9 -0.00004 0.00014 -0.00019
Cu10 -0.00143 -0.00419 0.00179
Cu11 0.00019 0.00028 0.00018
Cu12 0.00022 0.00036 -0.00034
Cu13 -0.00026 0.00039 0.00002
Cu14 0.01836 0.01739 -0.01638
Cu15 0.00372 -0.00515 0.00452
Cu16 0.00006 -0.00014 0.00007
Cu17 0.00045 -0.00045 0.00024
Cu18 0.00301 -0.00627 -0.00529
Cu19 0.01296 0.01396 0.01426
Cu20 -0.00001 0.00019 -0.00010
Zn1 0.00066 -0.00072 -0.00038
Zn2 0.00153 -0.00017 -0.00016
Zn3 0.00043 0.00019 0.00017
Zn4 0.00216 -0.00033 -0.00005
Zn5 -0.00060 0.00145 -0.00039
Zn6 -0.08916 -0.05473 0.00068
Zn7 -0.00163 -0.00198 -0.00004
Zn8 0.00004 0.00251 0.00018
Zn9 0.00147 0.00160 0.00002
Zn10 0.00049 -0.00036 -0.00053
Zn11 -0.00036 -0.00046 0.00038
Zn12 0.00168 0.00058 0.00001
Zn13 -0.00086 0.00142 -0.00022
Zn14 0.00003 -0.00037 0.00000
Zn15 -0.00029 0.00024 0.00019
Zn16 -0.00164 0.00785 0.00033

Zn6 moved by -0.01244 -0.00837 0.00000; energy -190907.986574
Si1 -0.00342 0.00075 -0.00066
Si2 -0.00257 -0.00218 -0.00012
Si3 0.00001 -0.00030 0.00016
Si4 -0.01029 0.00183 -0.00135
Si5 -0.00053 0.00021 -0.00005
Si6 -0.00068 0.00087 -0.00013
Si7 -0.00078 0.00004 0.00036
Si8 -0.00044 0.00005 0.00019
Cu1 -0.00014 0.00046 0.00014
Cu2 -0.00006 -0.00028 0.00014
Cu3 0.00041 0.00478 0.00216
Cu4 0.00000 0.00009 -0.00004
Cu5 0.00014 0.00000 -0.00002
Cu6 -0.01719 -0.01540 -0.01623
Cu7 -0.01214 -0.01325 0.01419
Cu8 0.00000 -0.00033 0.00003
Cu9 -0.00007 0.00010 -0.00038
Cu10 0.00088 0.00391 -0.00202
Cu11 -0.00023 -0.00020 -0.00016
Cu12 -0.00024 0.00021 0.00033
Cu13 0.00000 -0.00045 -0.00019
Cu14 -0.01949 -0.01858 0.01762
Cu15 -0.00362 0.00530 -0.00430
Cu16 -0.00005 0.00032 0.00024
Cu17 0.00025 0.00029 0.00012
Cu18 -0.00303 0.00644 0.00587
Cu19 -0.01359 -0.01524 -0.01515
Cu20 -0.00002 -0.00067 -0.00014
Zn1 0.00011 0.00019 -0.00043
Zn2 -0.00185 0.00073 0.00019
Zn3 -0.00020 0.00011 -0.00004
Zn4 -0.00237 -0.00041 0.00087
Zn5 0.00047 -0.00156 -0.00030
Zn6 0.08965 0.05512 -0.00128
Zn7 0.00171 0.00140 0.00002
Zn8 0.00063 -0.00239 0.00005
Zn9 -0.00167 -0.00134 -0.00014
Zn10 -0.00018 -0.00036 -0.00029
Zn11 -0.00040 -0.00007 0.00043
Zn12 -0.00134 -0.00004 -0.00004
Zn13 0.00018 -0.00138 -0.00001
Zn14 -0.00011 -0.00020 -0.00004
Zn15 0.00043 -0.00039 0.00005
Zn16 0.00184 -0.00818 0.00036

Zn7 moved by -0.00001 0.00000 0.01500; energy -190907.986738
Si1 0.00027 0.00072 -0.00154
Si2 0.00009 0.00008 -0.00001
Si3 -0.00004 0.00066 -0.00063
Si4 -0.00006 0.00017 0.00399
Si5 -0.00022 0.00013 0.00028
Si6 -0.00008 0.00030 0.00037
Si7 -0.00017 0.00007 -0.00030
Si8 -0.00015 0.00019 0.00057
Cu1 0.00044 0.00007 0.00001
Cu2 0.00011 -0.00043 0.00021
Cu3 0.00682 -0.00748 0.00464
Cu4 -0.00012 0.00014 0.00021
Cu5 0.00004 -0.00018 0.00025
Cu6 -0.01068 -0.00935 0.00733
Cu7 0.01041 0.01042 0.00920
Cu8 0.00009 -0.00011 0.00036
Cu9 -0.00011 0.00004 -0.00002
Cu10 -0.01004 0.01268 0.00972
Cu11 0.00011 0.00017 0.00047
Cu12 -0.00020 0.00034 0.00031
Cu13 -0.00018 0.00021 0.00028
Cu14 0.00863 0.00746 0.00526
Cu15 -0.00831 0.00613 0.00480
Cu16 0.00012 0.00036 0.00053
Cu17 0.00042 -0.00046 0.00058
Cu18 0.01233 -0.00988 0.00960
Cu19 -0.00754 -0.00806 0.00561
Cu20 -0.00015 -0.00045 0.00015
Zn1 0.00023 -0.00025 -0.00038
Zn2 -0.00090 0.00005 -0.00088
Zn3 -0.00004 0.00018 -0.00027
Zn4 0.00003 -0.00034 0.00148
Zn5 0.00000 0.00001 -0.00145
Zn6 0.00001 -0.00023 0.02115
Zn7 -0.00128 -0.00299 -0.08537
Zn8 0.00039 0.00006 0.00248
Zn9 -0.00012 0.00010 -0.00013
Zn10 0.00014 -0.00044 -0.00009
Zn11 -0.00030 -0.00040 0.00019
Zn12 0.00019 0.00025 0.00002
Zn13 -0.00029 0.00046 -0.00172
Zn14 -0.00004 -0.00039 0.00016
Zn15 0.00010 -0.00006 -0.00017
Zn16 0.00004 0.00003 0.00275

Zn7 moved by 0.00001 0.00000 -0.01500; energy -190907.986706
Si1 0.00012 -0.00012 0.00083
Si2 0.00046 0.00009 -0.00049
Si3 0.00005 -0.00022 0.00072
Si4 0.00019 0.00024 -0.00412
Si5 0.00011 0.00028 -0.00013
Si6 0.00011 0.00014 -0.00046
Si7 -0.00035 0.00010 0.00081
Si8 -0.00027 0.00042 0.00012
Cu1 -0.00043 0.00073 -0.00002
Cu2 -0.00012 -0.00055 -0.00021
Cu3 -0.00712 0.00801 -0.00507
Cu4 -0.00005 0.00010 -0.00039
Cu5 -0.00001 0.00003 -0.00037
Cu6 0.01136 0.00966 -0.00727
Cu7 -0.00992 -0.01043 -0.00876
Cu8 -0.00018 -0.00037 -0.00041
Cu9 0.00000 0.00019 -0.00054
Cu10 0.00889 -0.01228 -0.00980
Cu11 -0.00012 -0.00010 -0.00047
Cu12 0.00019 0.00022 -0.00031
Cu13 -0.00007 -0.00026 -0.00046
Cu14 -0.00901 -0.00793 -0.00524
Cu15 0.00880 -0.00612 -0.00469
Cu16 -0.00012 -0.00017 -0.00021
Cu17 0.00027 0.00030 -0.00024
Cu18 -0.01170 0.00969 -0.00883
Cu19 0.00727 0.00724 -0.00541
Cu20 0.00012 -0.00001 -0.00038
Zn1 0.00052 -0.00027 -0.00043
Zn2 0.00066 0.00050 0.00089
Zn3 0.00022 0.00010 0.00039
Zn4 -0.00031 -0.00038 -0.00065
Zn5 -0.00013 -0.00015 0.00076
Zn6 -0.00013 0.00008 -0.02225
Zn7 0.00099 0.00194 0.08582
Zn8 0.00030 -0.00002 -0.00225
Zn9 -0.00007 0.00017 0.00001
Zn10 0.00014 -0.00029 -0.00073
Zn11 -0.00046 -0.00012 0.00062
Zn12 0.00011 0.00030 -0.00005
Zn13 -0.00041 -0.00031 0.00149
Zn14 -0.00004 -0.00018 -0.00020
Zn15 0.00004 -0.00009 0.00042
Zn16 0.00008 -0.00015 -0.00205

Zn7 moved by 0.01244 -0.00837 0.00000; energy -190907.986719
Si1 0.00393 0.00138 0.00021
Si2 0.00013 -0.00027 -0.00021
Si3 0.00339 -0.00316 0.00045
Si4 0.00376 0.00075 -0.00027
Si5 -0.00005 0.00010 0.00018
Si6 0.00015 0.00020 -0.00007
Si7 0.00071 0.00065 0.00015
Si8 0.00025 0.00043 0.00044
Cu1 -0.00010 0.00011 0.00011
Cu2 0.00051 -0.00084 -0.00016
Cu3 0.00816 -0.00983 0.01000
Cu4 -0.00010 0.00052 -0.00011
Cu5 -0.00012 0.00001 -0.00014
Cu6 0.00249 0.00560 -0.00426
Cu7 0.00119 0.00426 0.00333
Cu8 -0.00023 -0.00025 0.00000
Cu9 0.00001 0.00032 -0.00030
Cu10 0.00886 -0.01317 -0.01453
Cu11 0.00039 0.00021 0.00002
Cu12 0.00019 0.00017 0.00005
Cu13 0.00012 0.00037 -0.00008
Cu14 0.00079 0.00313 0.00252
Cu15 0.01234 -0.00947 -0.01128
Cu16 0.00000 -0.00060 0.00008
Cu17 0.00047 -0.00088 0.00023
Cu18 0.01380 -0.01221 0.01610
Cu19 0.00007 0.00236 -0.00186
Cu20 0.00020 0.00000 -0.00015
Zn1 0.00074 -0.00028 -0.00039
Zn2 0.01134 0.00042 -0.00048
Zn3 0.00028 0.00070 0.00008
Zn4 0.00143 0.00013 0.00036
Zn5 -0.00103 -0.00341 -0.00027
Zn6 -0.00173 0.00161 -0.00028
Zn7 -0.07379 0.04737 0.00019
Zn8 -0.00019 -0.00134 0.00001
Zn9 0.00008 0.00030 -0.00010
Zn10 0.00198 -0.00046 -0.00037
Zn11 0.00146 -0.00147 0.00057
Zn12 0.00045 0.00024 -0.00010
Zn13 -0.00172 -0.01134 -0.00001
Zn14 -0.00033 -0.00069 -0.00008
Zn15 0.00012 -0.00002 0.00021
Zn16 -0.00040 -0.00163 0.00020

Zn7 moved by -0.01244 0.00837 0.00000; energy -190907.986692
Si1 -0.00330 -0.00076 -0.00092
Si2 0.00040 0.00043 -0.00030
Si3 -0.00339 0.00366 -0.00036
Si4 -0.00364 -0.00037 0.00013
Si5 -0.00005 0.00029 -0.00003
Si6 -0.00010 0.00023 -0.00003
Si7 -0.00122 -0.00046 0.00036
Si8 -0.00066 0.00018 0.00025
Cu1 0.00013 0.00069 -0.00012
Cu2 -0.00054 -0.00012 0.00016
Cu3 -0.00866 0.01067 -0.01103
Cu4 -0.00008 -0.00028 -0.00007
Cu5 0.00016 -0.00016 0.00002
Cu6 -0.00234 -0.00561 0.00445
Cu7 -0.00128 -0.00473 -0.00315
Cu8 0.00014 -0.00023 -0.00004
Cu9 -0.00012 -0.00008 -0.00027
Cu10 -0.00999 0.01370 0.01507
Cu11 -0.00040 -0.00015 -0.00003
Cu12 -0.00021 0.00039 -0.00005
Cu13 -0.00037 -0.00042 -0.00010
Cu14 -0.00075 -0.00329 -0.00237
Cu15 -0.01140 0.00911 0.01068
Cu16 0.00001 0.00077 0.00023
Cu17 0.00023 0.00070 0.00013
Cu18 -0.01296 0.01179 -0.01457
Cu19 0.00007 -0.00283 0.00187
Cu20 -0.00023 -0.00046 -0.00009
Zn1 0.00000 -0.00024 -0.00042
Zn2 -0.01238 0.00010 0.00055
Zn3 -0.00010 -0.00042 0.00005
Zn4 -0.00171 -0.00084 0.00047
Zn5 0.00094 0.00340 -0.00041
Zn6 0.00159 -0.00175 0.00011
Zn7 0.07390 -0.04777 -0.00060
Zn8 0.00090 0.00137 0.00023
Zn9 -0.00027 -0.00002 -0.00002
Zn10 -0.00170 -0.00026 -0.00046
Zn11 -0.00221 0.00092 0.00025
Zn12 -0.00014 0.00031 0.00007
Zn13 0.00093 0.01099 -0.00022
Zn14 0.00025 0.00012 0.00004
Zn15 0.00002 -0.00013 0.00004
Zn16 0.00051 0.00152 0.00049

Zn7 moved by 0.01244 0.00837 0.00000; energy -190907.986682
Si1 0.00409 0.00009 0.00059
Si2 0.00028 0.00009 -0.00022
Si3 0.00062 -0.00038 0.00006
Si4 0.00336 0.00001 0.00006
Si5 -0.00001 0.00063 0.00013
Si6 0.00027 0.00060 -0.00011
Si7 0.00295 0.00363 0.00015
Si8 0.00001 0.00002 0.00039
Cu1 -0.00002 0.00028 -0.00018
Cu2 0.00019 -0.00063 -0.00014
Cu3 -0.00069 -0.00249 0.00111
Cu4 -0.00014 -0.00005 -0.00023
Cu5 -0.00001 0.00011 0.00007
Cu6 0.01598 0.01433 -0.01582
Cu7 0.01266 0.01310 0.01527
Cu8 0.00012 0.00005 -0.00009
Cu9 -0.00010 -0.00015 -0.00015
Cu10 -0.00156 -0.00269 -0.00137
Cu11 0.00074 0.00052 0.00029
Cu12 0.00062 0.00033 0.00000
Cu13 -0.00007 -0.00006 -0.00021
Cu14 0.01029 0.00959 0.01075
Cu15 0.00298 -0.00437 -0.00391
Cu16 -0.00011 0.00009 0.00015
Cu17 0.00035 -0.00005 0.00020
Cu18 0.00270 -0.00508 0.00517
Cu19 0.00741 0.00799 -0.00921
Cu20 0.00017 -0.00008 -0.00008
Zn1 0.00035 -0.00041 -0.00039
Zn2 0.01026 -0.00115 -0.00063
Zn3 0.00199 0.00127 0.00011
Zn4 0.00163 -0.00038 0.00029
Zn5 -0.00039 0.00379 -0.00056
Zn6 -0.00172 -0.00179 0.00038
Zn7 -0.07502 -0.04950 -0.00225
Zn8 -0.00013 0.00158 0.00016
Zn9 0.00009 0.00018 -0.00014
Zn10 0.00188 -0.00019 -0.00039
Zn11 -0.00002 -0.00089 0.00046
Zn12 0.00046 0.00040 -0.00006
Zn13 -0.00213 0.01042 -0.00016
Zn14 -0.00026 0.00001 0.00003
Zn15 0.00030 0.00007 0.00014
Zn16 -0.00036 0.00117 0.00033

Zn7 moved by -0.01244 -0.00837 0.00000; energy -190907.986702
Si1 -0.00342 0.00049 -0.00127
Si2 0.00029 0.00010 -0.00029
Si3 -0.00060 0.00083 0.00003
Si4 -0.00323 0.00043 -0.00020
Si5 -0.00009 -0.00022 0.00002
Si6 -0.00027 -0.00014 0.00002
Si7 -0.00348 -0.00348 0.00036
Si8 -0.00042 0.00058 0.00030
Cu1 0.00003 0.00051 0.00017
Cu2 -0.00020 -0.00035 0.00014
Cu3 0.00076 0.00266 -0.00137
Cu4 -0.00003 0.00029 0.00005
Cu5 0.00005 -0.00025 -0.00019
Cu6 -0.01487 -0.01357 0.01499
Cu7 -0.01200 -0.01285 -0.01410
Cu8 -0.00020 -0.00052 0.00005
Cu9 -0.00002 0.00038 -0.00042
Cu10 0.00096 0.00244 0.00092
Cu11 -0.00077 -0.00046 -0.00030
Cu12 -0.00065 0.00022 0.00001
Cu13 -0.00019 0.00000 0.00003
Cu14 -0.01097 -0.01039 -0.01143
Cu15 -0.00285 0.00452 0.00405
Cu16 0.00012 0.00011 0.00017
Cu17 0.00035 -0.00011 0.00015
Cu18 -0.00268 0.00526 -0.00461
Cu19 -0.00776 -0.00898 0.00993
Cu20 -0.00020 -0.00039 -0.00015
Zn1 0.00041 -0.00011 -0.00042
Zn2 -0.01116 0.00182 0.00069
Zn3 -0.00178 -0.00096 0.00002
Zn4 -0.00191 -0.00035 0.00054
Zn5 0.00024 -0.00376 -0.00013
Zn6 0.00158 0.00164 -0.00056
Zn7 0.07487 0.04889 0.00246
Zn8 0.00080 -0.00155 0.00007
Zn9 -0.00029 0.00009 0.00002
Zn10 -0.00160 -0.00055 -0.00043
Zn11 -0.00075 0.00037 0.00035
Zn12 -0.00015 0.00015 0.00003
Zn13 0.00156 -0.01071 -0.00006
Zn14 0.00018 -0.00059 -0.00008
Zn15 -0.00015 -0.00022 0.00011
Zn16 0.00049 -0.00127 0.00036

Zn8 moved by -0.00001 0.00000 0.01500; energy -190907.986626
Si1 0.00041 0.00047 -0.00008
Si2 -0.00006 0.00018 -0.00151
Si3 0.00041 0.00030 0.00390
Si4 0.00026 0.00054 -0.00047
Si5 0.00019 0.00013 0.00047
Si6 0.00024 0.00027 0.00050
Si7 -0.00031 0.00000 0.00053
Si8 -0.00011 0.00013 -0.00036
Cu1 0.00013 0.00046 0.00031
Cu2 -0.00002 -0.00060 0.00012
Cu3 -0.01312 -0.01072 0.00622
Cu4 -0.01019 0.00744 0.00504
Cu5 0.01380 0.01007 0.00866
Cu6 0.00865 -0.01006 0.00577
Cu7 -0.00958 0.01213 0.00914
Cu8 -0.01474 -0.01138 0.01233
Cu9 0.01054 -0.00942 0.00758
Cu10 0.01301 0.01400 0.00988
Cu11 -0.00028 -0.00033 0.00000
Cu12 0.00010 0.00047 0.00000
Cu13 -0.00016 0.00046 0.00024
Cu14 0.00011 -0.00004 0.00036
Cu15 0.00012 -0.00004 0.00039
Cu16 -0.00005 0.00036 0.00048
Cu17 0.00021 -0.00036 0.00051
Cu18 -0.00013 0.00035 0.00060
Cu19 0.00008 -0.00042 0.00029
Cu20 0.00013 -0.00068 0.00025
Zn1 0.00042 -0.00028 -0.00074
Zn2 -0.00014 0.00028 0.00011
Zn3 0.00038 0.00001 0.00153
Zn4 -0.00024 -0.00029 0.00016
Zn5 -0.00058 -0.00090 0.02301
Zn6 -0.00009 0.00008 -0.00112
Zn7 0.00000 -0.00015 0.00239
Zn8 0.00155 -0.00165 -0.09741
Zn9 -0.00019 0.00008 0.00029
Zn10 0.00010 -0.00036 -0.00051
Zn11 -0.00059 -0.00031 0.00032
Zn12 0.00013 0.00010 -0.00038
Zn13 -0.00034 -0.00008 0.00006
Zn14 -0.00001 -0.00021 -0.00163
Zn15 0.00000 0.00001 0.00261
Zn16 -0.00001 -0.00007 0.00014

Zn8 moved by 0.00001 0.00000 -0.01500; energy -190907.986642
Si1 0.00004 0.00013 -0.00061
Si2 0.00053 0.00000 0.00101
Si3 -0.00041 0.00016 -0.00383
Si4 -0.00012 -0.00012 0.00032
Si5 -0.00028 0.00030 -0.00032
Si6 -0.00024 0.00019 -0.00059
Si7 -0.00021 0.00017 -0.00003
Si8 -0.00031 0.00047 0.00105
Cu1 -0.00014 0.00034 -0.00030
Cu2 0.00001 -0.00039 -0.00011
Cu3 0.01271 0.01057 -0.00648
Cu4 0.00967 -0.00693 -0.00514
Cu5 -0.01324 -0.00985 -0.00863
Cu6 -0.00810 0.00968 -0.00552
Cu7 0.01003 -0.01311 -0.00911
Cu8 0.01532 0.01140 -0.01270
Cu9 -0.01113 0.01009 -0.00836
Cu10 -0.01426 -0.01474 -0.01045
Cu11 0.00029 0.00040 0.00000
Cu12 -0.00010 0.00009 0.00000
Cu13 -0.00009 -0.00051 -0.00041
Cu14 -0.00015 -0.00011 -0.00024
Cu15 0.00005 0.00028 -0.00021
Cu16 0.00005 -0.00016 -0.00016
Cu17 0.00049 0.00020 -0.00016
Cu18 0.00024 -0.00012 -0.00004
Cu19 0.00000 -0.00005 -0.00025
Cu20 -0.00015 0.00022 -0.00049
Zn1 0.00035 -0.00025 -0.00006
Zn2 -0.00017 0.00026 -0.00008
Zn3 -0.00018 0.00025 -0.00141
Zn4 -0.00006 -0.00043 0.00067
Zn5 0.00042 0.00072 -0.02272
Zn6 -0.00005 -0.00021 0.00087
Zn7 0.00007 -0.00043 -0.00234
Zn8 -0.00089 0.00202 0.09728
Zn9 -0.00001 0.00020 -0.00041
Zn10 0.00019 -0.00037 -0.00032
Zn11 -0.00018 -0.00022 0.00049
Zn12 0.00018 0.00044 0.00036
Zn13 -0.00035 0.00011 -0.00029
Zn14 -0.00008 -0.00048 0.00158
Zn15 0.00014 -0.00016 -0.00237
Zn16 0.00013 -0.00004 0.00055

Zn8 moved by 0.01244 -0.00837 0.00000; energy -190907.986645
Si1 0.00008 0.00073 -0.00051
Si2 0.01015 -0.00062 -0.00053
Si3 0.00343 0.00079 -0.00011
Si4 0.00073 0.00066 0.00012
Si5 0.00025 -0.00019 -0.00002
Si6 0.00044 -0.00038 -0.00019
Si7 -0.00002 0.00025 0.00008
Si8 0.00305 -0.00274 0.00068
Cu1 0.00046 0.00014 -0.00008
Cu2 0.00026 -0.00035 0.00014
Cu3 0.00271 0.00620 -0.00424
Cu4 0.01273 -0.01002 -0.01149
Cu5 0.00389 0.00665 0.00612
Cu6 0.01212 -0.01537 0.01352
Cu7 0.01129 -0.01599 -0.01556
Cu8 0.00336 0.00615 -0.00662
Cu9 0.01140 -0.01097 0.01260
Cu10 0.00047 0.00530 0.00311
Cu11 0.00013 0.00028 0.00028
Cu12 0.00009 0.00052 -0.00031
Cu13 -0.00004 -0.00067 -0.00006
Cu14 -0.00018 0.00024 0.00022
Cu15 0.00005 -0.00001 0.00005
Cu16 0.00005 0.00017 0.00019
Cu17 0.00033 -0.00013 0.00018
Cu18 0.00013 -0.00019 0.00034
Cu19 -0.00019 0.00001 -0.00011
Cu20 0.00019 -0.00078 -0.00008
Zn1 0.00259 0.00030 0.00005
Zn2 -0.00017 0.00051 -0.00003
Zn3 0.00215 -0.00009 0.00006
Zn4 0.00165 -0.00128 0.00043
Zn5 -0.00177 0.00180 -0.00101
Zn6 -0.00059 -0.00222 0.00003
Zn7 -0.00054 -0.00168 0.00004
Zn8 -0.08021 0.04528 0.00219
Zn9 0.00142 -0.00018 0.00001
Zn10 0.00023 -0.00032 -0.00058
Zn11 -0.00007 -0.00035 0.00050
Zn12 0.00035 0.00093 0.00004
Zn13 -0.00059 -0.00026 -0.00017
Zn14 -0.00176 -0.01060 0.00024
Zn15 -0.00036 -0.00136 0.00015
Zn16 0.00031 -0.00015 0.00032

Zn8 moved by -0.01244 0.00837 0.00000; energy -190907.986705
Si1 0.00038 -0.00014 -0.00017
Si2 -0.00895 0.00080 0.00000
Si3 -0.00344 -0.00036 0.00019
Si4 -0.00059 -0.00025 -0.00027
Si5 -0.00037 0.00058 0.00017
Si6 -0.00042 0.00083 0.00010
Si7 -0.00050 -0.00007 0.00042
Si8 -0.00348 0.00337 0.00001
Cu1 -0.00049 0.00068 0.00009
Cu2 -0.00027 -0.00065 -0.00013
Cu3 -0.00258 -0.00604 0.00390
Cu4 -0.01371 0.01096 0.01218
Cu5 -0.00393 -0.00669 -0.00620
Cu6 -0.01124 0.01446 -0.01250
Cu7 -0.01075 0.01472 0.01486
Cu8 -0.00355 -0.00655 0.00656
Cu9 -0.01212 0.01187 -0.01408
Cu10 -0.00102 -0.00542 -0.00337
Cu11 -0.00011 -0.00020 -0.00027
Cu12 -0.00009 0.00005 0.00029
Cu13 -0.00022 0.00064 -0.00011
Cu14 0.00014 -0.00039 -0.00010
Cu15 0.00012 0.00024 0.00013
Cu16 -0.00004 0.00003 0.00013
Cu17 0.00037 -0.00002 0.00016
Cu18 -0.00001 0.00040 0.00022
Cu19 0.00027 -0.00048 0.00016
Cu20 -0.00022 0.00033 -0.00016
Zn1 -0.00192 -0.00085 -0.00087
Zn2 -0.00014 0.00004 0.00006
Zn3 -0.00194 0.00038 0.00006
Zn4 -0.00193 0.00052 0.00038
Zn5 0.00166 -0.00191 0.00025
Zn6 0.00043 0.00202 -0.00028
Zn7 0.00061 0.00111 0.00001
Zn8 0.08038 -0.04537 -0.00180
Zn9 -0.00164 0.00047 -0.00013
Zn10 0.00004 -0.00039 -0.00024
Zn11 -0.00070 -0.00018 0.00031
Zn12 -0.00005 -0.00039 -0.00007
Zn13 -0.00010 0.00029 -0.00006
Zn14 0.00181 0.01036 -0.00029
Zn15 0.00052 0.00120 0.00010
Zn16 -0.00018 0.00004 0.00037

Zn8 moved by 0.01244 0.00837 0.00000; energy -190907.986550
Si1 -0.00003 0.00097 -0.00040
Si2 0.00878 -0.00179 -0.00042
Si3 0.00370 -0.00038 -0.00009
Si4 0.00352 0.00268 0.00030
Si5 0.00039 0.00016 0.00007
Si6 0.00060 0.00058 -0.00016
Si7 0.00014 -0.00001 0.00022
Si8 0.00065 -0.00005 0.00041
Cu1 0.00019 0.00034 0.00013
Cu2 0.00043 -0.00019 0.00003
Cu3 0.01869 0.01635 -0.01608
Cu4 0.00247 -0.00405 -0.00366
Cu5 0.01749 0.01391 0.01792
Cu6 -0.00067 -0.00360 0.00182
Cu7 -0.00102 -0.00359 -0.00157
Cu8 0.01554 0.01264 -0.01936
Cu9 0.00125 -0.00399 0.00305
Cu10 0.01561 0.01721 0.01791
Cu11 0.00019 0.00037 -0.00009
Cu12 0.00019 0.00052 0.00017
Cu13 -0.00001 -0.00025 0.00000
Cu14 -0.00015 -0.00047 0.00006
Cu15 0.00008 -0.00006 0.00012
Cu16 0.00004 0.00026 0.00007
Cu17 0.00041 0.00026 0.00019
Cu18 -0.00003 0.00002 0.00032
Cu19 -0.00015 -0.00066 0.00000
Cu20 0.00012 -0.00049 -0.00012
Zn1 0.00268 -0.00057 0.00008
Zn2 0.00014 0.00045 -0.00018
Zn3 0.00177 -0.00062 0.00002
Zn4 0.00000 -0.00068 0.00041
Zn5 -0.00178 -0.00179 -0.00114
Zn6 -0.00061 0.00271 -0.00023
Zn7 -0.00039 0.00123 0.00008
Zn8 -0.09135 -0.06205 0.00010
Zn9 0.00147 0.00025 -0.00006
Zn10 0.00023 -0.00039 -0.00046
Zn11 -0.00008 -0.00022 0.00051
Zn12 0.00208 0.00213 -0.00018
Zn13 -0.00069 0.00045 -0.00006
Zn14 -0.00147 0.01115 -0.00019
Zn15 -0.00045 0.00132 0.00021
Zn16 0.00004 -0.00005 0.00027

Zn8 moved by -0.01244 -0.00837 0.00000; energy -190907.986517
Si1 0.00045 -0.00036 -0.00029
Si2 -0.00775 0.00188 -0.00010
Si3 -0.00371 0.00087 0.00017
Si4 -0.00342 -0.00233 -0.00045
Si5 -0.00047 0.00028 0.00009
Si6 -0.00059 -0.00011 0.00007
Si7 -0.00066 0.00018 0.00029
Si8 -0.00106 0.00065 0.00028
Cu1 -0.00020 0.00047 -0.00013
Cu2 -0.00046 -0.00082 -0.00002
Cu3 -0.01980 -0.01722 0.01691
Cu4 -0.00257 0.00434 0.00349
Cu5 -0.01652 -0.01333 -0.01695
Cu6 0.00081 0.00361 -0.00170
Cu7 0.00093 0.00321 0.00188
Cu8 -0.01488 -0.01251 0.01822
Cu9 -0.00125 0.00423 -0.00358
Cu10 -0.01712 -0.01836 -0.01943
Cu11 -0.00016 -0.00029 0.00010
Cu12 -0.00017 0.00004 -0.00019
Cu13 -0.00025 0.00021 -0.00018
Cu14 0.00011 0.00032 0.00007
Cu15 0.00009 0.00029 0.00006
Cu16 -0.00003 -0.00004 0.00026
Cu17 0.00029 -0.00041 0.00015
Cu18 0.00015 0.00021 0.00024
Cu19 0.00022 0.00019 0.00004
Cu20 -0.00015 0.00004 -0.00011
Zn1 -0.00202 0.00006 -0.00090
Zn2 -0.00048 0.00007 0.00022
Zn3 -0.00157 0.00088 0.00010
Zn4 -0.00030 -0.00005 0.00041
Zn5 0.00167 0.00169 0.00037
Zn6 0.00049 -0.00295 -0.00002
Zn7 0.00048 -0.00180 -0.00004
Zn8 0.09196 0.06234 0.00022
Zn9 -0.00168 0.00004 -0.00006
Zn10 0.00006 -0.00033 -0.00036
Zn11 -0.00068 -0.00031 0.00030
Zn12 -0.00175 -0.00157 0.00014
Zn13 0.00000 -0.00042 -0.00017
Zn14 0.00130 -0.01134 0.00014
Zn15 0.00058 -0.00148 0.00003
Zn16 0.00008 -0.00007 0.00042
```

The force constants are Φ(iα, jβ) = −ΔF(jβ)/Δu(iα), with the forces at rest taken off. In the first cell the force on Si1 changes by -0.12094 eV/Å along its shift, so its spring that way is 0.12094/0.015 = 8.063 eV/Å² from this one sense. The two senses are averaged, and symmetry supplies the other atoms.

An exact Φ is symmetric, and each row sums to zero over the atoms, since moving the whole crystal costs nothing. The raw one is asymmetric by 0.00011 eV/Å² in root mean square and 0.00086 at most, and its sums miss zero by up to 0.00039. Both faults were taken out. That repair, weighted by the masses and applied to a mode's eigenvector, measures the mode's noise, which is taken as no less than the root-mean-square asymmetry divided by the mode's mean mass, weighted by the squared displacements. For the lowest mode its size is 7.65e-06 eV/Å²/amu, which is worth 521.47 × √7.65e-06 = 1.4 cm⁻¹. A mode whose frequency is under its own noise can't be told from zero.

Each site's own block of Φ gives the springs that hold it when all other atoms stand still, and the frequencies at which it would rattle alone:

| Site | Atoms | Principal springs (eV/Å²) | Lone frequencies (cm⁻¹) |
| --- | --- | --- | --- |
| Si1 | 2 | 7.37 9.19 9.94 | 267 298 310 |
| Si2 | 2 | 7.40 8.02 9.54 | 268 279 304 |
| Si3 | 2 | 7.39 8.87 10.64 | 268 293 321 |
| Si4 | 2 | 6.63 7.78 9.31 | 253 275 300 |
| Cu1 | 1 | 5.40 5.86 7.16 | 152 158 175 |
| Cu2 | 1 | 4.60 5.85 7.36 | 140 158 177 |
| Cu3 | 2 | 3.79 6.45 7.32 | 127 166 177 |
| Cu4 | 2 | 3.35 6.45 7.88 | 120 166 184 |
| Cu5 | 2 | 4.32 7.42 8.10 | 136 178 186 |
| Cu6 | 2 | 4.63 6.25 6.66 | 141 163 169 |
| Cu7 | 2 | 4.77 5.49 6.17 | 143 153 163 |
| Cu8 | 2 | 3.98 6.20 6.88 | 131 163 172 |
| Cu9 | 2 | 4.54 6.52 6.81 | 139 167 171 |
| Cu10 | 2 | 5.94 6.23 6.97 | 159 163 173 |
| Cu11 | 1 | 3.12 3.91 7.90 | 116 129 184 |
| Cu12 | 1 | 3.89 5.91 6.71 | 129 159 170 |
| Zn1 | 2 | 2.81 4.00 10.28 | 108 129 207 |
| Zn2 | 2 | 3.44 7.01 7.73 | 120 171 179 |
| Zn3 | 2 | 3.42 3.79 9.35 | 119 126 197 |
| Zn4 | 2 | 3.18 3.40 8.44 | 115 119 187 |
| Zn5 | 2 | 5.79 6.54 7.31 | 155 165 174 |
| Zn6 | 2 | 6.27 6.70 7.27 | 162 167 174 |
| Zn7 | 2 | 5.57 5.84 6.05 | 152 156 159 |
| Zn8 | 2 | 5.91 6.53 7.38 | 157 165 175 |

### The modes

Dividing Φ by the square roots of the two masses gives the dynamical matrix, whose eigenvalues are the squared frequencies. Three are the crystal's rigid translations, which leaves 129 optical modes. The matrix was first split by the point group's representations, so that each mode has a label however close two frequencies lie. By symmetry the optical modes are 63A + 66B, allowed in both Raman and infrared spectra.

For the highest mode the eigenvalue is 0.4540 eV/Å²/amu, and 521.47 × √0.4540 = 351.4 cm⁻¹. The number of atoms that take part is the inverse of the sum of the squares of their shares of the kinetic energy.

| Mode | cm⁻¹ | THz | Symmetry | Allowed in | Atoms taking part | Kinetic energy and motion |
| --- | --- | --- | --- | --- | --- | --- |
| 1 | 36.5 | 1.09 | B | Raman and infrared | 21.0 | Zn 51%, Cu 45% |
| 2 | 45.0 | 1.35 | A | Raman and infrared | 22.7 | Zn 51%, Cu 43% |
| 3 | 48.9 | 1.46 | B | Raman and infrared | 19.2 | Zn 54%, Cu 41% |
| 4 | 53.5 | 1.61 | B | Raman and infrared | 11.9 | Cu 62%, Zn 33% |
| 5 | 53.7 | 1.61 | A | Raman and infrared | 17.4 | Cu 58%, Zn 39% |
| 6 | 56.1 | 1.68 | B | Raman and infrared | 28.4 | Cu 55%, Zn 41% |
| 7 | 58.8 | 1.76 | A | Raman and infrared | 28.7 | Zn 49%, Cu 48% |
| 8 | 66.8 | 2.00 | A | Raman and infrared | 21.8 | Cu 52%, Zn 46% |
| 9 | 73.0 | 2.19 | A | Raman and infrared | 24.5 | Cu 51%, Zn 47% |
| 10 | 73.8 | 2.21 | B | Raman and infrared | 21.0 | Zn 48%, Cu 48% |
| 11 | 77.6 | 2.33 | A | Raman and infrared | 23.6 | Cu 53%, Zn 45% |
| 12 | 81.4 | 2.44 | B | Raman and infrared | 10.9 | Zn 58%, Cu 40% |
| 13 | 81.9 | 2.45 | A | Raman and infrared | 17.9 | Zn 58%, Cu 37% |
| 14 | 82.7 | 2.48 | B | Raman and infrared | 15.6 | Zn 57%, Cu 41% |
| 15 | 84.0 | 2.52 | B | Raman and infrared | 28.3 | Zn 51%, Cu 47% |
| 16 | 87.1 | 2.61 | A | Raman and infrared | 23.6 | Zn 58%, Cu 40% |
| 17 | 89.8 | 2.69 | B | Raman and infrared | 23.5 | Zn 56%, Cu 41% |
| 18 | 92.6 | 2.78 | A | Raman and infrared | 27.9 | Cu 50%, Zn 49% |
| 19 | 94.3 | 2.83 | B | Raman and infrared | 24.2 | Cu 49%, Zn 44% |
| 20 | 95.6 | 2.87 | A | Raman and infrared | 27.4 | Cu 49%, Zn 44% |
| 21 | 96.4 | 2.89 | B | Raman and infrared | 21.6 | Cu 52%, Zn 44% |
| 22 | 98.7 | 2.96 | B | Raman and infrared | 19.4 | Zn 61%, Cu 37% |
| 23 | 98.8 | 2.96 | A | Raman and infrared | 14.6 | Zn 59%, Cu 40% |
| 24 | 99.6 | 2.99 | A | Raman and infrared | 23.4 | Zn 56%, Cu 41% |
| 25 | 101.1 | 3.03 | A | Raman and infrared | 23.7 | Cu 54%, Zn 44% |
| 26 | 102.9 | 3.08 | B | Raman and infrared | 23.3 | Cu 61%, Zn 36% |
| 27 | 105.9 | 3.17 | B | Raman and infrared | 28.8 | Cu 60%, Zn 37% |
| 28 | 106.3 | 3.19 | A | Raman and infrared | 18.9 | Cu 60%, Zn 39% |
| 29 | 109.6 | 3.29 | A | Raman and infrared | 24.0 | Cu 52%, Zn 43% |
| 30 | 110.5 | 3.31 | B | Raman and infrared | 17.2 | Cu 67%, Zn 29% |
| 31 | 111.0 | 3.33 | B | Raman and infrared | 21.0 | Cu 57%, Zn 40% |
| 32 | 112.5 | 3.37 | A | Raman and infrared | 24.5 | Cu 51%, Zn 44% |
| 33 | 114.2 | 3.42 | A | Raman and infrared | 21.6 | Cu 58%, Zn 34% |
| 34 | 117.0 | 3.51 | B | Raman and infrared | 17.3 | Zn 56%, Cu 43% |
| 35 | 119.9 | 3.59 | B | Raman and infrared | 27.3 | Cu 48%, Zn 47% |
| 36 | 120.7 | 3.62 | A | Raman and infrared | 22.2 | Cu 68%, Zn 28% |
| 37 | 124.2 | 3.72 | A | Raman and infrared | 20.4 | Zn 61%, Cu 37% |
| 38 | 124.2 | 3.72 | B | Raman and infrared | 25.9 | Cu 67%, Zn 30% |
| 39 | 125.5 | 3.76 | A | Raman and infrared | 24.8 | Cu 52%, Zn 44% |
| 40 | 125.9 | 3.77 | B | Raman and infrared | 17.6 | Cu 81% |
| 41 | 129.3 | 3.88 | A | Raman and infrared | 17.2 | Cu 67%, Zn 30% |
| 42 | 131.9 | 3.95 | B | Raman and infrared | 25.6 | Cu 77%, Zn 18% |
| 43 | 132.2 | 3.96 | A | Raman and infrared | 23.2 | Cu 57%, Zn 40% |
| 44 | 132.8 | 3.98 | B | Raman and infrared | 20.6 | Cu 77%, Zn 20% |
| 45 | 133.0 | 3.99 | B | Raman and infrared | 24.5 | Cu 84% |
| 46 | 134.8 | 4.04 | B | Raman and infrared | 24.0 | Cu 65%, Zn 28% |
| 47 | 137.1 | 4.11 | B | Raman and infrared | 19.6 | Cu 75%, Zn 18% |
| 48 | 137.4 | 4.12 | A | Raman and infrared | 15.6 | Cu 76%, Zn 21% |
| 49 | 139.2 | 4.17 | B | Raman and infrared | 28.2 | Cu 58%, Zn 39% |
| 50 | 140.1 | 4.20 | B | Raman and infrared | 16.8 | Zn 70%, Cu 26% |
| 51 | 140.9 | 4.22 | A | Raman and infrared | 16.7 | Cu 66%, Zn 30% |
| 52 | 144.3 | 4.32 | B | Raman and infrared | 23.0 | Zn 49%, Cu 49% |
| 53 | 144.5 | 4.33 | B | Raman and infrared | 24.6 | Zn 49%, Cu 48% |
| 54 | 144.7 | 4.34 | A | Raman and infrared | 23.0 | Cu 63%, Zn 34% |
| 55 | 147.8 | 4.43 | B | Raman and infrared | 23.0 | Cu 69%, Zn 27% |
| 56 | 149.2 | 4.47 | A | Raman and infrared | 18.2 | Cu 76%, Zn 19% |
| 57 | 149.4 | 4.48 | B | Raman and infrared | 21.4 | Cu 66%, Zn 29% |
| 58 | 150.4 | 4.51 | A | Raman and infrared | 18.8 | Cu 73%, Zn 22% |
| 59 | 151.3 | 4.54 | B | Raman and infrared | 19.3 | Cu 82% |
| 60 | 152.2 | 4.56 | A | Raman and infrared | 19.6 | Cu 66%, Zn 27% |
| 61 | 153.5 | 4.60 | A | Raman and infrared | 17.5 | Zn 50%, Cu 48% |
| 62 | 155.0 | 4.65 | A | Raman and infrared | 20.7 | Cu 74%, Zn 23% |
| 63 | 156.1 | 4.68 | B | Raman and infrared | 24.5 | Cu 63%, Zn 30% |
| 64 | 157.3 | 4.72 | B | Raman and infrared | 27.5 | Cu 55%, Zn 42% |
| 65 | 158.2 | 4.74 | A | Raman and infrared | 18.8 | Cu 80%, Zn 18% |
| 66 | 160.0 | 4.80 | A | Raman and infrared | 22.1 | Cu 71%, Zn 26% |
| 67 | 160.3 | 4.81 | A | Raman and infrared | 17.6 | Cu 72%, Zn 25% |
| 68 | 161.8 | 4.85 | B | Raman and infrared | 19.0 | Cu 90% |
| 69 | 165.6 | 4.96 | A | Raman and infrared | 33.2 | Cu 57%, Zn 37% |
| 70 | 166.0 | 4.98 | A | Raman and infrared | 24.7 | Zn 55%, Cu 43% |
| 71 | 166.0 | 4.98 | B | Raman and infrared | 14.7 | Cu 61%, Zn 37% |
| 72 | 166.5 | 4.99 | A | Raman and infrared | 19.8 | Cu 56%, Zn 40% |
| 73 | 169.9 | 5.09 | B | Raman and infrared | 24.2 | Cu 66%, Zn 29% |
| 74 | 171.8 | 5.15 | A | Raman and infrared | 21.0 | Zn 69%, Cu 27% |
| 75 | 173.3 | 5.20 | A | Raman and infrared | 23.6 | Zn 49%, Cu 48% |
| 76 | 173.3 | 5.20 | B | Raman and infrared | 18.9 | Cu 58%, Zn 38% |
| 77 | 174.8 | 5.24 | A | Raman and infrared | 23.7 | Cu 57%, Zn 40% |
| 78 | 178.8 | 5.36 | B | Raman and infrared | 21.2 | Cu 50%, Zn 45% |
| 79 | 180.6 | 5.41 | B | Raman and infrared | 21.0 | Zn 61%, Cu 30% |
| 80 | 181.7 | 5.45 | B | Raman and infrared | 25.6 | Cu 48%, Zn 48% |
| 81 | 183.4 | 5.50 | A | Raman and infrared | 27.0 | Zn 52%, Cu 42% |
| 82 | 183.9 | 5.51 | B | Raman and infrared | 21.2 | Zn 51%, Cu 42% |
| 83 | 187.5 | 5.62 | B | Raman and infrared | 17.6 | Cu 58%, Zn 34% |
| 84 | 189.0 | 5.67 | A | Raman and infrared | 19.9 | Zn 64%, Cu 29% |
| 85 | 190.1 | 5.70 | A | Raman and infrared | 26.0 | Zn 59%, Cu 33% |
| 86 | 190.5 | 5.71 | B | Raman and infrared | 21.7 | Zn 59%, Cu 36% |
| 87 | 195.3 | 5.85 | A | Raman and infrared | 21.5 | Zn 59%, Cu 30% |
| 88 | 197.4 | 5.92 | B | Raman and infrared | 17.4 | Zn 54%, Cu 38% |
| 89 | 198.3 | 5.95 | A | Raman and infrared | 24.3 | Zn 56%, Cu 37% |
| 90 | 200.2 | 6.00 | B | Raman and infrared | 24.2 | Zn 57%, Cu 35% |
| 91 | 201.5 | 6.04 | A | Raman and infrared | 16.2 | Zn 64%, Cu 30% |
| 92 | 204.7 | 6.14 | A | Raman and infrared | 22.2 | Zn 60%, Cu 36% |
| 93 | 206.6 | 6.19 | B | Raman and infrared | 15.4 | Zn 54%, Cu 39% |
| 94 | 209.8 | 6.29 | A | Raman and infrared | 28.3 | Zn 56%, Cu 33% |
| 95 | 211.1 | 6.33 | B | Raman and infrared | 28.4 | Zn 55%, Cu 42% |
| 96 | 214.1 | 6.42 | A | Raman and infrared | 21.1 | Zn 58%, Cu 40% |
| 97 | 215.1 | 6.45 | B | Raman and infrared | 25.4 | Zn 48%, Cu 48% |
| 98 | 216.1 | 6.48 | B | Raman and infrared | 22.6 | Zn 49%, Cu 46% |
| 99 | 220.0 | 6.60 | B | Raman and infrared | 15.6 | Zn 50%, Cu 48% |
| 100 | 221.0 | 6.63 | A | Raman and infrared | 21.8 | Zn 59%, Cu 36% |
| 101 | 224.0 | 6.71 | B | Raman and infrared | 26.4 | Zn 49%, Cu 47% |
| 102 | 226.1 | 6.78 | A | Raman and infrared | 27.5 | Zn 55%, Cu 41% |
| 103 | 227.4 | 6.82 | A | Raman and infrared | 17.4 | Zn 57%, Cu 39% |
| 104 | 227.7 | 6.83 | B | Raman and infrared | 17.5 | Cu 49%, Zn 46% |
| 105 | 233.1 | 6.99 | B | Raman and infrared | 19.2 | Zn 49%, Cu 47% |
| 106 | 269.0 | 8.06 | B | Raman and infrared | 6.1 | Si 79%, Cu 16%; stretches Zn–Si and Cu–Si |
| 107 | 275.7 | 8.27 | A | Raman and infrared | 6.5 | Si 77%, Cu 18%; stretches Cu–Si and Zn–Si |
| 108 | 281.9 | 8.45 | B | Raman and infrared | 7.0 | Si 78%, Cu 19%; stretches Cu–Si |
| 109 | 283.3 | 8.49 | B | Raman and infrared | 10.3 | Si 74%, Cu 20%; stretches Cu–Si and Zn–Si |
| 110 | 288.1 | 8.64 | A | Raman and infrared | 11.8 | Si 76%, Cu 17%; stretches Cu–Si and Zn–Si |
| 111 | 291.5 | 8.74 | B | Raman and infrared | 4.2 | Si 73%, Cu 21%; stretches Cu–Si |
| 112 | 292.0 | 8.76 | B | Raman and infrared | 6.1 | Si 78%; stretches Cu–Si and Zn–Si |
| 113 | 294.4 | 8.83 | A | Raman and infrared | 5.7 | Si 83%; stretches Cu–Si and Zn–Si |
| 114 | 295.7 | 8.86 | A | Raman and infrared | 6.9 | Si 80%, Cu 16%; stretches Cu–Si and Zn–Si |
| 115 | 298.9 | 8.96 | A | Raman and infrared | 7.6 | Si 81%, Cu 15%; stretches Cu–Si and Zn–Si |
| 116 | 302.5 | 9.07 | B | Raman and infrared | 7.2 | Si 75%, Cu 20%; stretches Cu–Si and Zn–Si |
| 117 | 308.1 | 9.24 | A | Raman and infrared | 7.6 | Si 79%, Cu 16%; stretches Cu–Si and Zn–Si |
| 118 | 308.7 | 9.25 | B | Raman and infrared | 8.6 | Si 87%; stretches Cu–Si and Zn–Si |
| 119 | 315.8 | 9.47 | A | Raman and infrared | 7.5 | Si 83%; stretches Cu–Si and Zn–Si |
| 120 | 316.0 | 9.47 | B | Raman and infrared | 6.2 | Si 85%; stretches Cu–Si |
| 121 | 319.3 | 9.57 | B | Raman and infrared | 9.7 | Si 81%; stretches Cu–Si |
| 122 | 323.7 | 9.70 | B | Raman and infrared | 7.9 | Si 80%; stretches Cu–Si |
| 123 | 324.5 | 9.73 | A | Raman and infrared | 5.7 | Si 86%; stretches Cu–Si and Zn–Si |
| 124 | 328.6 | 9.85 | A | Raman and infrared | 4.8 | Si 84%; stretches Cu–Si |
| 125 | 332.4 | 9.96 | B | Raman and infrared | 3.5 | Si 82%; stretches Cu–Si and Zn–Si |
| 126 | 333.6 | 10.00 | A | Raman and infrared | 8.4 | Si 86%; stretches Cu–Si |
| 127 | 336.9 | 10.10 | A | Raman and infrared | 4.0 | Si 85%; stretches Cu–Si and Zn–Si |
| 128 | 338.6 | 10.15 | B | Raman and infrared | 3.5 | Si 82%; stretches Cu–Si |
| 129 | 351.4 | 10.53 | A | Raman and infrared | 3.1 | Si 85%; stretches Cu–Si |

The eigenvectors of the lowest and highest modes follow, weighted by mass and of unit length, with one partner of any degenerate set:

| Atom | 36 cm⁻¹ (B) | 45 cm⁻¹ (A) | 49 cm⁻¹ (B) | 339 cm⁻¹ (B) | 351 cm⁻¹ (A) |
| --- | --- | --- | --- | --- | --- |
| Si1 | -0.013 -0.045 0.009 | -0.110 -0.011 -0.046 | 0.130 0.031 0.006 | 0.016 0.108 0.110 | 0.005 -0.071 -0.092 |
| Si2 | 0.111 -0.016 -0.003 | 0.051 -0.028 -0.019 | -0.045 0.035 0.010 | -0.005 -0.002 -0.026 | -0.029 0.000 0.019 |
| Si3 | -0.069 0.018 -0.011 | -0.072 -0.005 0.057 | -0.050 0.002 0.001 | -0.094 -0.073 -0.601 | -0.211 -0.059 -0.593 |
| Si4 | -0.038 0.020 -0.001 | 0.011 -0.023 0.034 | -0.003 -0.011 0.019 | 0.008 0.042 0.098 | 0.000 0.063 0.077 |
| Si5 | -0.038 -0.020 -0.001 | -0.011 -0.023 -0.034 | -0.003 0.011 0.019 | 0.008 -0.042 0.098 | 0.000 0.063 -0.077 |
| Si6 | -0.069 -0.018 -0.011 | 0.072 -0.005 -0.057 | -0.050 -0.002 0.001 | -0.094 0.073 -0.601 | 0.211 -0.059 0.593 |
| Si7 | 0.111 0.016 -0.003 | -0.051 -0.028 0.019 | -0.045 -0.035 0.010 | -0.005 0.002 -0.026 | 0.029 0.000 -0.019 |
| Si8 | -0.013 0.045 0.009 | 0.110 -0.011 0.046 | 0.130 -0.031 0.006 | 0.016 -0.108 0.110 | -0.005 -0.071 0.092 |
| Cu1 | -0.045 0.000 -0.007 | 0.000 0.062 0.000 | 0.050 0.000 -0.045 | 0.111 0.000 0.002 | 0.000 -0.076 0.000 |
| Cu2 | -0.134 0.000 -0.012 | 0.000 0.067 0.000 | -0.073 0.000 0.039 | 0.146 0.000 0.055 | 0.000 0.104 0.000 |
| Cu3 | -0.135 0.066 -0.042 | -0.030 0.001 0.105 | -0.113 0.064 0.000 | -0.070 0.039 0.054 | -0.053 0.031 0.034 |
| Cu4 | -0.063 -0.051 -0.068 | 0.009 0.037 0.242 | 0.076 -0.173 -0.063 | -0.068 -0.029 0.014 | -0.049 -0.025 0.013 |
| Cu5 | 0.077 -0.203 0.079 | 0.008 -0.018 -0.126 | -0.050 0.099 0.007 | -0.008 -0.003 0.001 | 0.002 -0.005 -0.005 |
| Cu6 | 0.124 0.098 0.053 | -0.006 -0.052 -0.187 | 0.119 -0.137 -0.025 | -0.002 0.000 0.006 | 0.004 0.003 -0.004 |
| Cu7 | 0.076 0.092 -0.050 | -0.042 -0.054 0.156 | 0.050 -0.116 0.036 | 0.017 -0.009 -0.002 | -0.009 0.008 0.006 |
| Cu8 | 0.092 -0.187 -0.066 | 0.002 0.005 0.087 | -0.072 0.034 0.015 | 0.016 0.012 0.003 | -0.006 -0.010 0.006 |
| Cu9 | -0.084 -0.064 0.061 | 0.026 0.066 -0.180 | 0.085 -0.221 0.099 | 0.062 0.075 0.038 | 0.064 0.074 0.034 |
| Cu10 | -0.069 0.072 0.033 | -0.031 -0.031 -0.049 | -0.066 0.026 -0.008 | 0.055 -0.052 0.024 | 0.055 -0.059 0.030 |
| Cu11 | 0.063 0.000 0.070 | 0.000 -0.092 0.000 | -0.036 0.000 -0.059 | 0.012 0.000 -0.001 | 0.000 0.001 0.000 |
| Cu12 | 0.071 0.000 -0.044 | 0.000 -0.071 0.000 | -0.023 0.000 0.059 | -0.020 0.000 0.001 | 0.000 -0.011 0.000 |
| Cu13 | 0.124 -0.098 0.053 | 0.006 -0.052 0.187 | 0.119 0.137 -0.025 | -0.002 0.000 0.006 | -0.004 0.003 0.004 |
| Cu14 | 0.077 0.203 0.079 | -0.008 -0.018 0.126 | -0.050 -0.099 0.007 | -0.008 0.003 0.001 | -0.002 -0.005 0.005 |
| Cu15 | -0.063 0.051 -0.068 | -0.009 0.037 -0.242 | 0.076 0.173 -0.063 | -0.068 0.029 0.014 | 0.049 -0.025 -0.013 |
| Cu16 | -0.135 -0.066 -0.042 | 0.030 0.001 -0.105 | -0.113 -0.064 0.000 | -0.070 -0.039 0.054 | 0.053 0.031 -0.034 |
| Cu17 | -0.069 -0.072 0.033 | 0.031 -0.031 0.049 | -0.066 -0.026 -0.008 | 0.055 0.052 0.024 | -0.055 -0.059 -0.030 |
| Cu18 | -0.084 0.064 0.061 | -0.026 0.066 0.180 | 0.085 0.221 0.099 | 0.062 -0.075 0.038 | -0.064 0.074 -0.034 |
| Cu19 | 0.092 0.187 -0.066 | -0.002 0.005 -0.087 | -0.072 -0.034 0.015 | 0.016 -0.012 0.003 | 0.006 -0.010 -0.006 |
| Cu20 | 0.076 -0.092 -0.050 | 0.042 -0.054 -0.156 | 0.050 0.116 0.036 | 0.017 0.009 -0.002 | 0.009 0.008 -0.006 |
| Zn1 | -0.189 -0.018 -0.059 | 0.208 0.107 0.150 | -0.185 -0.091 -0.087 | -0.058 0.003 0.172 | -0.091 -0.002 0.176 |
| Zn2 | -0.080 0.141 0.033 | -0.112 0.017 0.038 | -0.028 -0.050 -0.024 | -0.006 0.022 -0.034 | 0.003 0.007 -0.011 |
| Zn3 | 0.289 -0.153 0.029 | -0.158 -0.003 -0.008 | -0.104 0.110 0.007 | -0.005 -0.025 0.006 | -0.001 0.014 -0.004 |
| Zn4 | -0.007 -0.006 -0.009 | 0.223 0.050 -0.155 | 0.289 0.161 -0.055 | -0.012 0.006 -0.025 | 0.000 -0.002 0.014 |
| Zn5 | -0.088 -0.034 -0.016 | 0.103 -0.068 0.014 | 0.080 -0.136 -0.010 | 0.005 -0.003 -0.007 | 0.009 0.000 -0.006 |
| Zn6 | 0.029 0.192 0.023 | -0.164 -0.022 0.031 | -0.115 0.040 0.046 | 0.001 -0.003 -0.006 | -0.002 0.005 -0.011 |
| Zn7 | 0.026 0.163 -0.010 | 0.060 -0.001 -0.003 | -0.043 0.033 -0.002 | -0.003 0.002 -0.006 | 0.003 -0.004 0.007 |
| Zn8 | 0.031 -0.050 0.012 | -0.126 0.026 -0.002 | 0.095 -0.153 0.046 | 0.002 0.003 0.010 | 0.008 0.001 0.005 |
| Zn9 | 0.289 0.153 0.029 | 0.158 -0.003 0.008 | -0.104 -0.110 0.007 | -0.005 0.025 0.006 | 0.001 0.014 0.004 |
| Zn10 | -0.007 0.006 -0.009 | -0.223 0.050 0.155 | 0.289 -0.161 -0.055 | -0.012 -0.006 -0.025 | 0.000 -0.002 -0.014 |
| Zn11 | -0.189 0.018 -0.059 | -0.208 0.107 -0.150 | -0.185 0.091 -0.087 | -0.058 -0.003 0.172 | 0.091 -0.002 -0.176 |
| Zn12 | -0.080 -0.141 0.033 | 0.112 0.017 -0.038 | -0.028 0.050 -0.024 | -0.006 -0.022 -0.034 | -0.003 0.007 0.011 |
| Zn13 | 0.031 0.050 0.012 | 0.126 0.026 0.002 | 0.095 0.153 0.046 | 0.002 -0.003 0.010 | -0.008 0.001 -0.005 |
| Zn14 | 0.026 -0.163 -0.010 | -0.060 -0.001 0.003 | -0.043 -0.033 -0.002 | -0.003 -0.002 -0.006 | -0.003 -0.004 -0.007 |
| Zn15 | 0.029 -0.192 0.023 | 0.164 -0.022 -0.031 | -0.115 -0.040 0.046 | 0.001 0.003 -0.006 | 0.002 0.005 0.011 |
| Zn16 | -0.088 0.034 -0.016 | -0.103 -0.068 -0.014 | 0.080 0.136 -0.010 | 0.005 0.003 -0.007 | -0.009 0.000 0.006 |

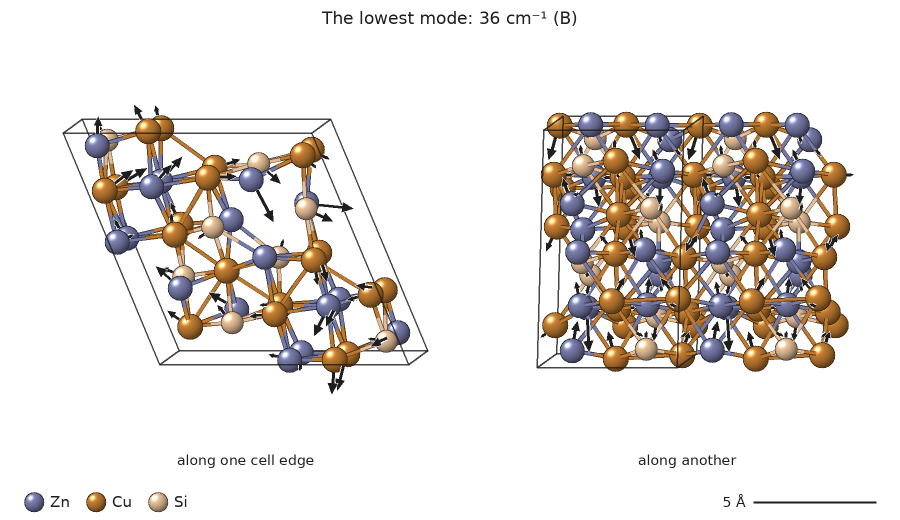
The lowest mode of polymorph F2 of Zn4Cu5Si2, at 36 cm⁻¹ (B). Its kinetic energy and motion: Zn 51%, Cu 45%. The arrows give the atoms' displacements, much enlarged and seen along two edges of the cell. Those under 15% of the largest are left out.

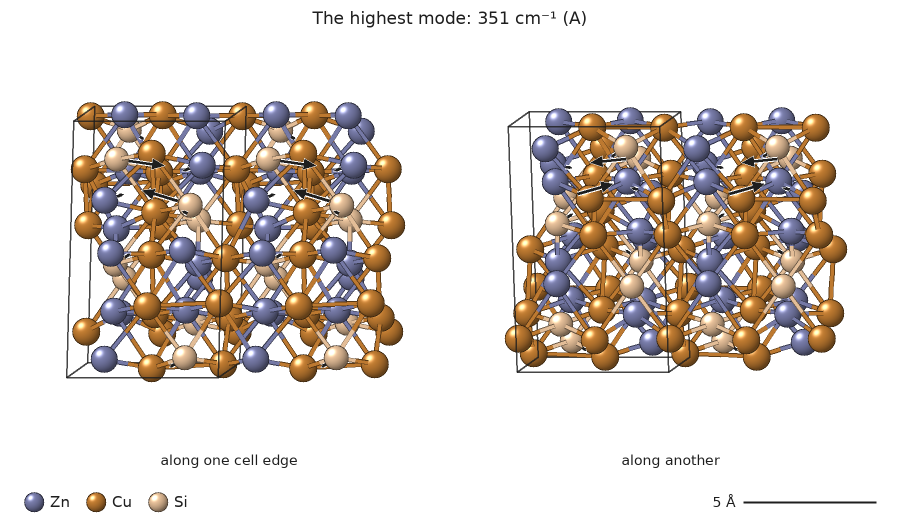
The highest mode of polymorph F2 of Zn4Cu5Si2, at 351 cm⁻¹ (A). Its kinetic energy and motion: Si 85%; stretches Cu–Si. The arrows give the atoms' displacements, much enlarged and seen along two edges of the cell. Those under 15% of the largest are left out.

### Convergence and error bars

To test the settings, a mode was frozen in, by 0.03 Å for the atom that moves most, in both senses. The table has its normal coordinate Q in Å √amu, and the returned forces projected on it, in eV/(Å √amu). The frequency is 521.47 times the root of (F₋ − F₊)/2Q.

| Mode | k-mesh | Cutoff (eV) | Q | F₊ | F₋ | cm⁻¹ |
| --- | --- | --- | --- | --- | --- | --- |
| 36 cm⁻¹ (B) | 6×4×4 | 500 | 0.74001 | -0.003638 | 0.003639 | 36.57 |
| 36 cm⁻¹ (B) | 9×6×6 | 500 | 0.74001 | -0.003927 | 0.003927 | 37.99 |
| 36 cm⁻¹ (B) | 6×4×4 | 650 | 0.74001 | -0.003636 | 0.003636 | 36.55 |
| 351 cm⁻¹ (A) | 6×4×4 | 500 | 0.25145 | -0.112530 | 0.115970 | 351.50 |
| 351 cm⁻¹ (A) | 9×6×6 | 500 | 0.25145 | -0.110220 | 0.118549 | 351.71 |
| 351 cm⁻¹ (A) | 6×4×4 | 650 | 0.25145 | -0.112566 | 0.115892 | 351.47 |

So the mode at 36 cm⁻¹ (B) moves by 1.42 for the finer mesh, 0.01 for the higher cutoff, 0.09 for freezing the mode in place of single atoms and 0.03 for the noise in the force constants, which add in quadrature to ±1.5 cm⁻¹.

So the mode at 351 cm⁻¹ (A) moves by 0.21 for the finer mesh, 0.03 for the higher cutoff, 0.14 for freezing the mode in place of single atoms and 0.01 for the noise in the force constants, which add in quadrature to ±0.3 cm⁻¹.

The error bars are numerical, and rounded up. They leave out the functional's own error, which is usually the larger, and all effects of temperature.

### Against the learned potential

The search for structures calculated the same modes in its learned interatomic potential, which is neither PET-MAD nor PET-OMat, and returned the frequencies in the last column.

| Place | DFT (cm⁻¹) | Potential (cm⁻¹) |
| --- | --- | --- |
| 1 | 36 | 38 |
| 2 | 45 | 47 |
| 3 | 49 | 51 |
| 4 | 54 | 52 |
| 5 | 54 | 55 |
| 6 | 56 | 58 |
| 7 | 59 | 58 |
| 8 | 67 | 66 |
| 9 | 73 | 71 |
| 10 | 74 | 71 |
| 11 | 78 | 76 |
| 12 | 81 | 78 |
| 13 | 82 | 78 |
| 14 | 83 | 79 |
| 15 | 84 | 81 |
| 16 | 87 | 84 |
| 17 | 90 | 85 |
| 18 | 93 | 89 |
| 19 | 94 | 90 |
| 20 | 96 | 91 |
| 21 | 96 | 91 |
| 22 | 99 | 92 |
| 23 | 99 | 93 |
| 24 | 100 | 96 |
| 25 | 101 | 98 |
| 26 | 103 | 98 |
| 27 | 106 | 100 |
| 28 | 106 | 102 |
| 29 | 110 | 105 |
| 30 | 110 | 106 |
| 31 | 111 | 107 |
| 32 | 113 | 108 |
| 33 | 114 | 109 |
| 34 | 117 | 112 |
| 35 | 120 | 115 |
| 36 | 121 | 117 |
| 37 | 124 | 119 |
| 38 | 124 | 119 |
| 39 | 125 | 119 |
| 40 | 126 | 120 |
| 41 | 129 | 122 |
| 42 | 132 | 126 |
| 43 | 132 | 126 |
| 44 | 133 | 126 |
| 45 | 133 | 128 |
| 46 | 135 | 129 |
| 47 | 137 | 130 |
| 48 | 137 | 131 |
| 49 | 139 | 133 |
| 50 | 140 | 134 |
| 51 | 141 | 135 |
| 52 | 144 | 138 |
| 53 | 144 | 139 |
| 54 | 145 | 139 |
| 55 | 148 | 141 |
| 56 | 149 | 142 |
| 57 | 149 | 143 |
| 58 | 150 | 143 |
| 59 | 151 | 146 |
| 60 | 152 | 146 |
| 61 | 153 | 148 |
| 62 | 155 | 148 |
| 63 | 156 | 150 |
| 64 | 157 | 152 |
| 65 | 158 | 152 |
| 66 | 160 | 154 |
| 67 | 160 | 154 |
| 68 | 162 | 155 |
| 69 | 166 | 159 |
| 70 | 166 | 160 |
| 71 | 166 | 160 |
| 72 | 167 | 160 |
| 73 | 170 | 163 |
| 74 | 172 | 165 |
| 75 | 173 | 166 |
| 76 | 173 | 167 |
| 77 | 175 | 168 |
| 78 | 179 | 171 |
| 79 | 181 | 173 |
| 80 | 182 | 175 |
| 81 | 183 | 176 |
| 82 | 184 | 176 |
| 83 | 188 | 181 |
| 84 | 189 | 183 |
| 85 | 190 | 183 |
| 86 | 190 | 184 |
| 87 | 195 | 188 |
| 88 | 197 | 189 |
| 89 | 198 | 192 |
| 90 | 200 | 193 |
| 91 | 201 | 195 |
| 92 | 205 | 197 |
| 93 | 207 | 201 |
| 94 | 210 | 202 |
| 95 | 211 | 204 |
| 96 | 214 | 207 |
| 97 | 215 | 208 |
| 98 | 216 | 209 |
| 99 | 220 | 213 |
| 100 | 221 | 213 |
| 101 | 224 | 218 |
| 102 | 226 | 219 |
| 103 | 227 | 221 |
| 104 | 228 | 221 |
| 105 | 233 | 226 |
| 106 | 269 | 260 |
| 107 | 276 | 266 |
| 108 | 282 | 272 |
| 109 | 283 | 275 |
| 110 | 288 | 279 |
| 111 | 292 | 282 |
| 112 | 292 | 284 |
| 113 | 294 | 285 |
| 114 | 296 | 286 |
| 115 | 299 | 292 |
| 116 | 303 | 296 |
| 117 | 308 | 298 |
| 118 | 309 | 300 |
| 119 | 316 | 304 |
| 120 | 316 | 308 |
| 121 | 319 | 311 |
| 122 | 324 | 314 |
| 123 | 325 | 317 |
| 124 | 329 | 320 |
| 125 | 332 | 323 |
| 126 | 334 | 330 |
| 127 | 337 | 332 |
| 128 | 339 | 334 |
| 129 | 351 | 341 |

Paired in order of frequency, the learned potential's 129 optical modes differ from DFT's by 6 cm⁻¹ in root mean square, and by 12 at most. Above 100 cm⁻¹ the potential is 3.7% lower at the median. Its lowest is 38 cm⁻¹ and its highest 341. Each method is on its own relaxed cell.

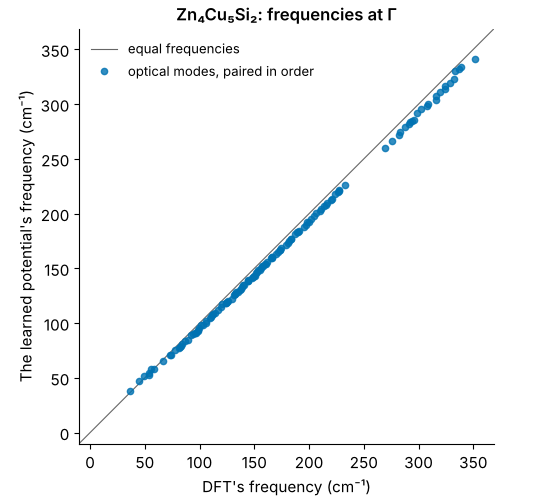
The optical frequencies at Γ of polymorph F2 of Zn4Cu5Si2, in the learned potential against DFT, paired in order of frequency and not by symmetry. An imaginary frequency is drawn as negative.


```
Our DFT code, r²SCAN+rVV10, a relaxation of the cell and the atoms: 44 atoms (C2 at rest), 6×4×4 k-points, 500 eV, 14 s on one NVIDIA H100 GPU
Our DFT code, r²SCAN+rVV10, the forces and stress at rest: 44 atoms (C2 at rest), 6×4×4 k-points, 500 eV, 5 s on one NVIDIA H100 GPU
Our DFT code, r²SCAN+rVV10, the forces of a displaced cell: 44 atoms (C2 at rest), 6×4×4 k-points, 500 eV, 6 s (median of 132 runs) on one NVIDIA H100 GPU
Our DFT code, r²SCAN+rVV10, the forces of a frozen mode: 44 atoms (C2 at rest), 6×4×4 k-points, 500 eV, 6 s (median of 4 runs) on one NVIDIA H100 GPU
Our DFT code, r²SCAN+rVV10, the forces of a frozen mode: 44 atoms (C2 at rest), 9×6×6 k-points, 500 eV, 13 s (median of 4 runs) on one NVIDIA H100 GPU
Our DFT code, r²SCAN+rVV10, the forces of a frozen mode: 44 atoms (C2 at rest), 6×4×4 k-points, 650 eV, 7 s (median of 4 runs) on one NVIDIA H100 GPU
```

### Limits

Only Γ was calculated, so these modes say nothing of distortions that enlarge the cell. They are harmonic, at 0 K.

## Thermal expansion and heat capacity of polymorph F2

The phonons here are calculated in the learned interatomic potential that was used for the structure search.

A harmonic crystal doesn't expand. A real one does because its frequencies change with strain, so that straining it can lower the phonons' free energy at the cost of some elastic energy. Two routes are taken. The first expands to first order about the static structure, which gives every direction. The second finds the least of the free energy over several volumes, which also gives the bulk modulus against temperature, but it keeps the static shape of the cell at each volume. Neither includes the change of frequency that the phonons' own amplitudes bring.

Polymorph F2's values are those of ordering F2-1 (C2, 44 atoms) alone. It stands for 100% of the weight at 300 K, which is its own and that of any other orderings that weren't calculated and are assigned to it. It is periodic, so disorder among the sites isn't included.

### Polymorph F2

The ordering (C2, 44 atoms) was taken from DFT and relaxed again in the learned potential, since phonons need a structure at rest in the forces that are used. Its volume went from 12.704 to 13.014 Å³ per atom, a change of 2.4%, and the furthest that an atom moved within the cell was 0.055 Å. The conventional cell is then a = 17.177, b = 11.508 and c = 5.794 Å, with α = 90.0°, β = 90.0° and γ = 90.0°.

The force constants come from moving each of the 44 atoms of the primitive cell by ±0.02 Å along three axes, in a supercell of 3124 atoms whose shortest repeat is 36.7 Å. On a mesh of 10×6×6 wave vectors, which avoids Γ, the frequencies reach 10.22 THz and average 4.95 THz. The lowest is 0.24 THz, so none is imaginary.

The mesh's modes are spread as follows, per atom of the crystal. Each mode is divided among the elements by their shares of its kinetic energy.

| Frequency (THz) | All | Si | Cu | Zn |
| --- | --- | --- | --- | --- |
| 0.00 to 0.34 | 0.0005 | 0.0000 | 0.0003 | 0.0002 |
| 0.34 to 0.68 | 0.0025 | 0.0002 | 0.0013 | 0.0011 |
| 0.68 to 1.02 | 0.0126 | 0.0009 | 0.0063 | 0.0055 |
| 1.02 to 1.36 | 0.0384 | 0.0018 | 0.0189 | 0.0176 |
| 1.36 to 1.70 | 0.0856 | 0.0033 | 0.0434 | 0.0389 |
| 1.70 to 2.04 | 0.1146 | 0.0041 | 0.0572 | 0.0533 |
| 2.04 to 2.38 | 0.1338 | 0.0053 | 0.0656 | 0.0629 |
| 2.38 to 2.73 | 0.1697 | 0.0064 | 0.0827 | 0.0806 |
| 2.73 to 3.07 | 0.1588 | 0.0057 | 0.0820 | 0.0711 |
| 3.07 to 3.41 | 0.1716 | 0.0067 | 0.0964 | 0.0686 |
| 3.41 to 3.75 | 0.1698 | 0.0064 | 0.1042 | 0.0592 |
| 3.75 to 4.09 | 0.1821 | 0.0076 | 0.1175 | 0.0570 |
| 4.09 to 4.43 | 0.1933 | 0.0088 | 0.1299 | 0.0546 |
| 4.43 to 4.77 | 0.1966 | 0.0075 | 0.1273 | 0.0618 |
| 4.77 to 5.11 | 0.1369 | 0.0056 | 0.0689 | 0.0623 |
| 5.11 to 5.45 | 0.1383 | 0.0074 | 0.0611 | 0.0697 |
| 5.45 to 5.79 | 0.1645 | 0.0094 | 0.0620 | 0.0932 |
| 5.79 to 6.13 | 0.1511 | 0.0074 | 0.0601 | 0.0836 |
| 6.13 to 6.47 | 0.1489 | 0.0069 | 0.0636 | 0.0784 |
| 6.47 to 6.81 | 0.0848 | 0.0040 | 0.0388 | 0.0421 |
| 7.50 to 7.84 | 0.0020 | 0.0015 | 0.0004 | 0.0001 |
| 7.84 to 8.18 | 0.0500 | 0.0370 | 0.0104 | 0.0025 |
| 8.18 to 8.52 | 0.1073 | 0.0829 | 0.0194 | 0.0050 |
| 8.52 to 8.86 | 0.0745 | 0.0596 | 0.0110 | 0.0039 |
| 8.86 to 9.20 | 0.0819 | 0.0669 | 0.0115 | 0.0036 |
| 9.20 to 9.54 | 0.1086 | 0.0902 | 0.0119 | 0.0065 |
| 9.54 to 9.88 | 0.0302 | 0.0260 | 0.0026 | 0.0015 |
| 9.88 to 10.22 | 0.0909 | 0.0757 | 0.0089 | 0.0062 |

#### Heat capacity and entropy

With x = hν/kT, a mode adds k·x²eˣ/(eˣ − 1)² to the heat capacity, k[x/(eˣ − 1) − ln(1 − e⁻ˣ)] to the entropy, and hν/2 + kT ln(1 − e⁻ˣ) to the free energy. These are averaged over the mesh, and given per atom. The mean square frequency is 30.05 THz², which corresponds to a Debye temperature of (h/k)·√(5⟨ν²⟩/3) = 340 K.

| T (K) | Free energy (meV) | Energy (meV) | Entropy (k) | Cv (k) | Cv (J/(g K)) |
| --- | --- | --- | --- | --- | --- |
| 0 | 30.70 | 30.70 | 0.0000 | 0.0000 | 0.0000 |
| 30 | 30.61 | 30.97 | 0.1409 | 0.3702 | 0.0533 |
| 40 | 30.43 | 31.41 | 0.2849 | 0.6473 | 0.0932 |
| 50 | 30.11 | 32.09 | 0.4595 | 0.9255 | 0.1332 |
| 75 | 28.60 | 34.75 | 0.9521 | 1.5138 | 0.2179 |
| 100 | 26.01 | 38.48 | 1.4479 | 1.9266 | 0.2773 |
| 125 | 22.38 | 42.96 | 1.9099 | 2.2063 | 0.3176 |
| 150 | 17.81 | 47.93 | 2.3301 | 2.3973 | 0.3451 |
| 200 | 6.16 | 58.80 | 3.0547 | 2.6258 | 0.3779 |
| 250 | −8.34 | 70.41 | 3.6551 | 2.7484 | 0.3956 |
| 300 | −25.21 | 82.42 | 4.1631 | 2.8203 | 0.4059 |
| 350 | −44.11 | 94.67 | 4.6015 | 2.8656 | 0.4125 |
| 400 | −64.78 | 107.09 | 4.9862 | 2.8959 | 0.4168 |
| 450 | −87.02 | 119.61 | 5.3286 | 2.9171 | 0.4199 |
| 500 | −110.65 | 132.22 | 5.6368 | 2.9325 | 0.4221 |
| 600 | −161.61 | 157.58 | 6.1734 | 2.9528 | 0.4250 |
| 700 | −216.82 | 183.08 | 6.6296 | 2.9651 | 0.4268 |
| 800 | −275.70 | 208.67 | 7.0261 | 2.9732 | 0.4280 |
| 900 | −337.78 | 234.32 | 7.3766 | 2.9788 | 0.4288 |
| 1000 | −402.72 | 260.01 | 7.6907 | 2.9828 | 0.4293 |

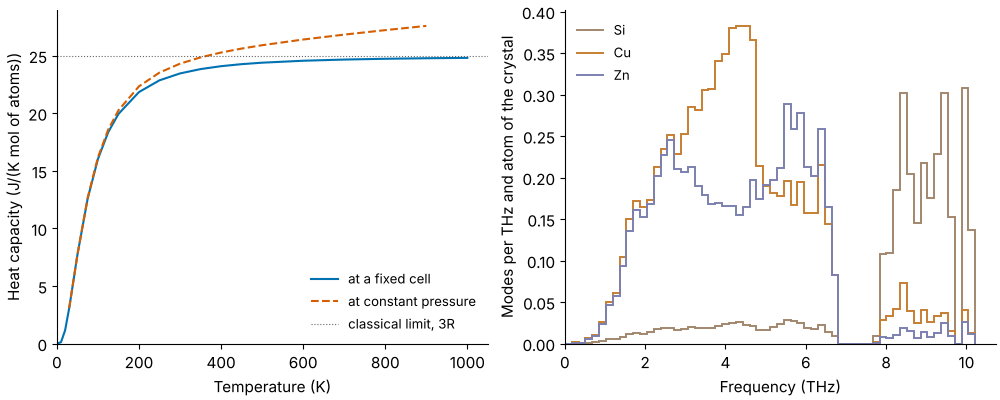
The lattice's heat capacity in F2 (left), and the density of the phonons from which it comes, divided among the elements by their shares of each mode's kinetic energy (right). The curve at constant pressure ends before the strain from warming passes 1.7% in the mean or 3% in one direction.

#### Stiffness

The cell was strained by ±0.6% in each of the six Voigt directions, with shears as engineering strains, and its atoms were relaxed each time. x, y and z are the Cartesian axes in which the conventional cell's unit vectors are a = (−1.000, 0.000, 0.000), b = (0.000, −1.000, 0.000), c = (0.000, 0.000, 1.000). Stresses are in GPa, and positive in tension.

| Strain | xx | yy | zz | yz | xz | xy | Energy (meV/atom) | Largest shift (Å) |
| --- | --- | --- | --- | --- | --- | --- | --- | --- |
| +xx | 0.971 | 0.621 | 0.614 | 0.000 | 0.008 | 0.000 | 0.239 | 0.008 |
| −xx | −1.010 | −0.645 | −0.635 | 0.000 | −0.009 | 0.000 | 0.245 | 0.008 |
| +yy | 0.623 | 0.816 | 0.642 | 0.000 | −0.008 | 0.000 | 0.201 | 0.010 |
| −yy | −0.642 | −0.858 | −0.665 | 0.000 | 0.009 | 0.000 | 0.208 | 0.009 |
| +zz | 0.613 | 0.642 | 0.808 | 0.000 | 0.014 | 0.000 | 0.199 | 0.007 |
| −zz | −0.637 | −0.665 | −0.842 | 0.000 | −0.016 | 0.000 | 0.204 | 0.007 |
| +yz | −0.005 | −0.006 | −0.006 | 0.467 | 0.000 | 0.004 | 0.114 | 0.004 |
| −yz | −0.005 | −0.005 | −0.006 | −0.467 | 0.000 | −0.004 | 0.114 | 0.004 |
| +xz | 0.004 | −0.013 | 0.010 | 0.000 | 0.479 | 0.000 | 0.118 | 0.007 |
| −xz | −0.013 | 0.005 | −0.020 | 0.000 | −0.480 | 0.000 | 0.118 | 0.007 |
| +xy | −0.004 | −0.004 | −0.004 | 0.004 | 0.000 | 0.479 | 0.117 | 0.007 |
| −xy | −0.004 | −0.004 | −0.004 | −0.004 | 0.000 | −0.479 | 0.117 | 0.007 |

Each column of the stiffness is the difference between two such stresses over 0.012. So C₁₁ = (0.971 − (−1.010))/0.012 = 165.0 GPa. Making the matrix symmetric and giving it the relaxed structure's symmetry changes no entry by more than 0.1 GPa.

| C (GPa) | xx | yy | zz | yz | xz | xy |
| --- | --- | --- | --- | --- | --- | --- |
| xx | 165.0 | 105.4 | 104.1 | 0.0 | 1.5 | 0.0 |
| yy | 105.4 | 139.5 | 108.9 | 0.0 | −1.5 | 0.0 |
| zz | 104.1 | 108.9 | 137.4 | 0.0 | 2.5 | 0.0 |
| yz | 0.0 | 0.0 | 0.0 | 77.9 | 0.0 | 0.6 |
| xz | 1.5 | −1.5 | 2.5 | 0.0 | 79.9 | 0.0 |
| xy | 0.0 | 0.0 | 0.0 | 0.6 | 0.0 | 79.8 |

Its least eigenvalue is 29.4 GPa, so it resists every strain. Its inverse is the compliance S, and one over the sum of S's upper left nine entries is the static bulk modulus under even pressure, 119.2 GPa.

#### Grüneisen parameters

The force constants were calculated again in each of the twelve strained cells. A mode with eigenvector e and angular frequency ω then has γᵢ = −⟨e|∂D/∂εᵢ|e⟩/(2ω²) = −∂ln ω/∂εᵢ, where D is the dynamical matrix, and its volume parameter is the mean of γ along x, y and z. The optical modes at Γ are these. Each tensor is given the relaxed structure's symmetry, since a supercell can have less. Modes within 0.005 THz share their mean.

| Mode | THz | Mostly | γ xx | γ yy | γ zz | γ volume |
| --- | --- | --- | --- | --- | --- | --- |
| 4 | 1.15 | Zn 50% | 0.71 | 6.86 | −2.04 | 1.84 |
| 5 | 1.40 | Zn 50% | −1.57 | −0.30 | 6.09 | 1.41 |
| 6 | 1.54 | Zn 52% | −1.63 | 5.57 | −0.49 | 1.15 |
| 7 | 1.57 | Cu 56% | −1.53 | 6.96 | 4.46 | 3.30 |
| 8 | 1.65 | Cu 49% | 0.59 | 4.85 | −0.19 | 1.75 |
| 9 | 1.73 | Cu 65% | −2.32 | 2.40 | 10.81 | 3.63 |
| 10 | 1.75 | Cu 51% | 0.47 | 4.30 | 1.49 | 2.09 |
| 11 | 1.97 | Cu 52% | 1.43 | 3.47 | 2.25 | 2.38 |
| 12 | 2.12 | Cu 50% | 1.95 | 2.73 | 3.04 | 2.57 |
| 13 | 2.13 | Zn 49% | 2.35 | 2.32 | 3.11 | 2.59 |
| 14 | 2.27 | Cu 55% | 2.28 | 1.87 | 2.89 | 2.35 |
| 15 | 2.33 | Zn 61% | 1.74 | 2.71 | 3.00 | 2.48 |
| 16 | 2.35 | Zn 53% | 1.87 | 1.79 | 3.48 | 2.38 |
| 17 | 2.36 | Zn 56% | 1.58 | 2.36 | 3.37 | 2.43 |
| 18 | 2.44 | Zn 55% | 1.93 | 2.20 | 1.91 | 2.01 |
| 19 | 2.51 | Zn 59% | 1.87 | 2.12 | 1.77 | 1.92 |
| 20 | 2.54 | Zn 62% | 2.34 | 2.23 | 4.16 | 2.91 |
| 21 | 2.67 | Cu 50% | 1.68 | 3.26 | 2.38 | 2.44 |
| 22 | 2.70 | Cu 50% | 1.73 | 2.80 | 2.84 | 2.46 |
| 23 | 2.74 | Cu 49% | 2.01 | 2.35 | 2.79 | 2.38 |
| 24 | 2.74 | Cu 50% | 2.01 | 2.35 | 2.79 | 2.38 |
| 25 | 2.77 | Zn 55% | 1.84 | 2.87 | 3.07 | 2.60 |
| 26 | 2.80 | Zn 51% | 2.16 | 2.64 | 2.80 | 2.54 |
| 27 | 2.88 | Zn 51% | 2.12 | 2.15 | 1.80 | 2.02 |
| 28 | 2.94 | Zn 50% | 2.08 | 2.02 | 2.66 | 2.25 |
| 29 | 2.94 | Cu 64% | 2.08 | 2.02 | 2.66 | 2.25 |
| 30 | 3.00 | Cu 60% | 2.40 | 2.69 | 2.33 | 2.47 |
| 31 | 3.05 | Cu 60% | 2.24 | 2.24 | 2.60 | 2.36 |
| 32 | 3.15 | Cu 57% | 2.15 | 2.23 | 2.32 | 2.24 |
| 33 | 3.17 | Cu 67% | 1.90 | 2.69 | 2.97 | 2.52 |
| 34 | 3.21 | Cu 54% | 1.71 | 3.08 | 2.28 | 2.36 |
| 35 | 3.24 | Zn 53% | 2.10 | 2.42 | 1.98 | 2.16 |
| 36 | 3.28 | Cu 65% | 1.87 | 2.90 | 2.99 | 2.59 |
| 37 | 3.35 | Zn 52% | 2.38 | 2.26 | 2.77 | 2.47 |
| 38 | 3.44 | Cu 66% | 2.48 | 2.57 | 2.72 | 2.59 |
| 39 | 3.51 | Cu 55% | 2.15 | 2.45 | 1.91 | 2.17 |
| 40 | 3.56 | Cu 71% | 2.67 | 2.44 | 1.96 | 2.36 |
| 41 | 3.56 | Zn 56% | 2.67 | 2.44 | 1.96 | 2.36 |
| 42 | 3.58 | Cu 75% | 2.21 | 2.28 | 2.22 | 2.24 |
| 43 | 3.61 | Cu 51% | 2.18 | 2.45 | 2.11 | 2.25 |
| 44 | 3.67 | Cu 72% | 2.54 | 2.41 | 2.37 | 2.44 |
| 45 | 3.78 | Cu 81% | 2.28 | 2.26 | 2.27 | 2.27 |
| 46 | 3.79 | Cu 56% | 2.28 | 2.26 | 2.27 | 2.27 |
| 47 | 3.79 | Cu 79% | 2.28 | 2.26 | 2.27 | 2.27 |
| 48 | 3.83 | Cu 73% | 2.63 | 2.00 | 2.25 | 2.29 |
| 49 | 3.86 | Cu 56% | 2.63 | 2.65 | 2.03 | 2.44 |
| 50 | 3.90 | Cu 79% | 2.73 | 2.28 | 2.26 | 2.42 |
| 51 | 3.92 | Cu 65% | 2.52 | 2.31 | 2.34 | 2.39 |
| 52 | 4.00 | Zn 58% | 3.09 | 1.90 | 1.87 | 2.29 |
| 53 | 4.03 | Cu 51% | 2.72 | 1.74 | 2.06 | 2.18 |
| 54 | 4.05 | Cu 67% | 2.58 | 2.30 | 2.33 | 2.40 |
| 55 | 4.15 | Zn 59% | 2.78 | 2.02 | 2.16 | 2.32 |
| 56 | 4.16 | Cu 71% | 2.26 | 2.49 | 2.03 | 2.26 |
| 57 | 4.17 | Cu 57% | 2.01 | 2.62 | 2.30 | 2.31 |
| 58 | 4.23 | Cu 53% | 2.98 | 2.03 | 1.86 | 2.29 |
| 59 | 4.27 | Cu 73% | 2.67 | 2.06 | 2.28 | 2.34 |
| 60 | 4.29 | Cu 61% | 2.80 | 1.94 | 1.80 | 2.18 |
| 61 | 4.30 | Cu 75% | 2.80 | 1.94 | 1.80 | 2.18 |
| 62 | 4.37 | Cu 82% | 2.21 | 2.62 | 1.95 | 2.26 |
| 63 | 4.39 | Cu 72% | 2.23 | 2.84 | 2.02 | 2.36 |
| 64 | 4.44 | Cu 76% | 2.34 | 2.07 | 2.75 | 2.39 |
| 65 | 4.45 | Zn 56% | 2.58 | 1.98 | 2.29 | 2.28 |
| 66 | 4.50 | Cu 64% | 2.15 | 2.06 | 2.46 | 2.23 |
| 67 | 4.55 | Cu 54% | 2.78 | 1.97 | 1.82 | 2.19 |
| 68 | 4.55 | Cu 82% | 2.78 | 1.97 | 1.82 | 2.19 |
| 69 | 4.61 | Cu 91% | 2.52 | 2.24 | 1.81 | 2.19 |
| 70 | 4.63 | Cu 54% | 2.68 | 1.98 | 1.96 | 2.21 |
| 71 | 4.66 | Cu 89% | 2.47 | 1.86 | 2.08 | 2.14 |
| 72 | 4.77 | Cu 55% | 2.51 | 2.03 | 1.79 | 2.11 |
| 73 | 4.79 | Cu 57% | 2.96 | 1.91 | 2.00 | 2.29 |
| 74 | 4.80 | Cu 59% | 3.05 | 1.64 | 1.64 | 2.11 |
| 75 | 4.82 | Zn 53% | 2.59 | 2.03 | 1.83 | 2.15 |
| 76 | 4.90 | Cu 69% | 2.47 | 1.92 | 2.20 | 2.20 |
| 77 | 4.94 | Zn 57% | 2.55 | 2.12 | 2.38 | 2.35 |
| 78 | 4.99 | Cu 58% | 2.82 | 1.90 | 1.80 | 2.17 |
| 79 | 5.01 | Zn 58% | 2.58 | 2.30 | 1.79 | 2.22 |
| 80 | 5.05 | Cu 54% | 2.73 | 1.91 | 2.28 | 2.31 |
| 81 | 5.14 | Cu 54% | 2.70 | 2.07 | 2.05 | 2.27 |
| 82 | 5.20 | Zn 59% | 2.61 | 1.99 | 1.91 | 2.17 |
| 83 | 5.25 | Zn 53% | 2.48 | 1.87 | 2.39 | 2.25 |
| 84 | 5.29 | Zn 53% | 2.61 | 1.95 | 2.10 | 2.22 |
| 85 | 5.29 | Zn 51% | 2.61 | 1.95 | 2.10 | 2.22 |
| 86 | 5.44 | Cu 58% | 2.93 | 1.69 | 1.93 | 2.18 |
| 87 | 5.48 | Zn 62% | 2.33 | 2.26 | 1.87 | 2.15 |
| 88 | 5.50 | Zn 63% | 2.39 | 2.19 | 2.05 | 2.21 |
| 89 | 5.52 | Zn 56% | 2.61 | 2.03 | 1.76 | 2.13 |
| 90 | 5.64 | Zn 58% | 2.16 | 2.05 | 2.09 | 2.10 |
| 91 | 5.68 | Zn 55% | 2.58 | 1.56 | 2.01 | 2.05 |
| 92 | 5.76 | Zn 56% | 2.36 | 2.01 | 1.95 | 2.11 |
| 93 | 5.78 | Zn 57% | 2.32 | 2.20 | 2.15 | 2.22 |
| 94 | 5.84 | Zn 64% | 2.37 | 1.83 | 2.32 | 2.18 |
| 95 | 5.92 | Zn 61% | 2.31 | 2.14 | 2.20 | 2.22 |
| 96 | 6.02 | Zn 54% | 2.13 | 2.21 | 2.13 | 2.16 |
| 97 | 6.06 | Zn 56% | 2.35 | 1.98 | 2.04 | 2.12 |
| 98 | 6.13 | Zn 56% | 2.52 | 1.98 | 2.07 | 2.19 |
| 99 | 6.20 | Zn 59% | 2.36 | 2.15 | 2.15 | 2.22 |
| 100 | 6.23 | Zn 48% | 2.78 | 1.79 | 2.20 | 2.26 |
| 101 | 6.28 | Zn 48% | 2.45 | 1.96 | 1.90 | 2.10 |
| 102 | 6.38 | Zn 51% | 2.62 | 1.95 | 1.98 | 2.18 |
| 103 | 6.39 | Zn 59% | 2.43 | 1.89 | 2.13 | 2.15 |
| 104 | 6.53 | Cu 49% | 2.60 | 1.88 | 1.88 | 2.12 |
| 105 | 6.58 | Zn 55% | 2.42 | 1.91 | 1.96 | 2.09 |
| 106 | 6.61 | Zn 57% | 2.20 | 2.07 | 1.89 | 2.05 |
| 107 | 6.64 | Cu 49% | 2.41 | 1.86 | 1.97 | 2.08 |
| 108 | 6.79 | Zn 49% | 2.28 | 1.78 | 2.17 | 2.08 |
| 109 | 7.78 | Si 76% | 2.34 | 1.47 | 1.50 | 1.77 |
| 110 | 7.98 | Si 76% | 1.26 | 1.85 | 1.75 | 1.62 |
| 111 | 8.15 | Si 78% | 1.57 | 2.12 | 2.10 | 1.93 |
| 112 | 8.24 | Si 75% | 1.34 | 1.97 | 1.94 | 1.75 |
| 113 | 8.37 | Si 75% | 1.26 | 2.02 | 1.93 | 1.74 |
| 114 | 8.44 | Si 73% | 1.51 | 2.11 | 1.99 | 1.87 |
| 115 | 8.50 | Si 81% | 1.57 | 1.55 | 2.04 | 1.72 |
| 116 | 8.54 | Si 78% | 1.17 | 1.60 | 1.72 | 1.49 |
| 117 | 8.56 | Si 81% | 1.71 | 1.96 | 1.84 | 1.83 |
| 118 | 8.75 | Si 81% | 1.24 | 1.64 | 1.78 | 1.55 |
| 119 | 8.86 | Si 76% | 1.78 | 1.58 | 1.89 | 1.75 |
| 120 | 8.93 | Si 79% | 1.36 | 1.73 | 2.24 | 1.78 |
| 121 | 8.99 | Si 86% | 1.70 | 1.50 | 2.05 | 1.75 |
| 122 | 9.11 | Si 85% | 1.55 | 2.58 | 1.49 | 1.87 |
| 123 | 9.22 | Si 82% | 1.75 | 2.19 | 1.50 | 1.81 |
| 124 | 9.32 | Si 82% | 2.08 | 1.95 | 1.44 | 1.82 |
| 125 | 9.41 | Si 79% | 2.24 | 1.89 | 1.62 | 1.92 |
| 126 | 9.48 | Si 84% | 1.90 | 1.69 | 2.02 | 1.87 |
| 127 | 9.59 | Si 85% | 2.14 | 1.54 | 1.34 | 1.67 |
| 128 | 9.68 | Si 87% | 1.81 | 2.16 | 1.39 | 1.78 |
| 129 | 9.90 | Si 81% | 1.25 | 1.80 | 1.66 | 1.57 |
| 130 | 9.96 | Si 80% | 1.09 | 1.80 | 2.23 | 1.71 |
| 131 | 10.01 | Si 83% | 1.22 | 1.71 | 1.56 | 1.50 |
| 132 | 10.22 | Si 84% | 1.23 | 1.61 | 2.38 | 1.74 |

Over the whole mesh, with the branches numbered by frequency at each wave vector:

| Branch | Range (THz) | Mean γ | Its standard deviation | Heat capacity at 300 K (k) | Mostly |
| --- | --- | --- | --- | --- | --- |
| 1 | 0.24 to 1.36 | 2.14 | 0.40 | 0.998 | Cu 50% |
| 2 | 0.42 to 1.48 | 2.26 | 0.47 | 0.997 | Cu 49% |
| 3 | 0.68 to 1.56 | 2.60 | 0.55 | 0.996 | Cu 51% |
| 4 | 1.10 to 1.61 | 2.70 | 0.42 | 0.995 | Cu 51% |
| 5 | 1.42 to 1.71 | 2.55 | 0.48 | 0.995 | Cu 51% |
| 6 | 1.49 to 1.80 | 2.51 | 0.41 | 0.994 | Cu 50% |
| 7 | 1.55 to 1.84 | 2.34 | 0.38 | 0.994 | Cu 49% |
| 8 | 1.64 to 1.92 | 2.58 | 0.32 | 0.993 | Cu 50% |
| 9 | 1.70 to 2.06 | 2.47 | 0.30 | 0.993 | Cu 50% |
| 10 | 1.74 to 2.13 | 2.50 | 0.25 | 0.992 | Cu 50% |
| 11 | 1.85 to 2.16 | 2.46 | 0.20 | 0.992 | Cu 51% |
| 12 | 1.97 to 2.19 | 2.42 | 0.18 | 0.991 | Cu 50% |
| 13 | 2.03 to 2.26 | 2.37 | 0.13 | 0.990 | Cu 49% |
| 14 | 2.12 to 2.29 | 2.31 | 0.14 | 0.990 | Cu 49% |
| 15 | 2.17 to 2.34 | 2.35 | 0.13 | 0.989 | Cu 49% |
| 16 | 2.23 to 2.37 | 2.34 | 0.13 | 0.989 | Cu 49% |
| 17 | 2.27 to 2.42 | 2.29 | 0.12 | 0.988 | Cu 49% |
| 18 | 2.30 to 2.47 | 2.31 | 0.11 | 0.988 | Cu 48% |
| 19 | 2.35 to 2.51 | 2.33 | 0.11 | 0.987 | Cu 49% |
| 20 | 2.38 to 2.56 | 2.33 | 0.13 | 0.987 | Cu 49% |
| 21 | 2.47 to 2.65 | 2.30 | 0.13 | 0.986 | Cu 49% |
| 22 | 2.49 to 2.70 | 2.30 | 0.13 | 0.986 | Cu 49% |
| 23 | 2.56 to 2.73 | 2.30 | 0.12 | 0.985 | Cu 49% |
| 24 | 2.61 to 2.79 | 2.31 | 0.11 | 0.985 | Cu 49% |
| 25 | 2.64 to 2.80 | 2.30 | 0.10 | 0.984 | Cu 49% |
| 26 | 2.71 to 2.85 | 2.27 | 0.12 | 0.984 | Cu 49% |
| 27 | 2.75 to 2.90 | 2.27 | 0.09 | 0.983 | Cu 50% |
| 28 | 2.80 to 2.95 | 2.28 | 0.07 | 0.983 | Cu 52% |
| 29 | 2.84 to 2.99 | 2.26 | 0.10 | 0.982 | Cu 53% |
| 30 | 2.90 to 3.02 | 2.26 | 0.09 | 0.981 | Cu 53% |
| 31 | 2.93 to 3.08 | 2.26 | 0.09 | 0.981 | Cu 54% |
| 32 | 2.98 to 3.15 | 2.24 | 0.08 | 0.980 | Cu 53% |
| 33 | 3.03 to 3.19 | 2.27 | 0.10 | 0.980 | Cu 54% |
| 34 | 3.07 to 3.24 | 2.26 | 0.08 | 0.979 | Cu 55% |
| 35 | 3.14 to 3.26 | 2.28 | 0.08 | 0.978 | Cu 57% |
| 36 | 3.16 to 3.32 | 2.26 | 0.09 | 0.978 | Cu 56% |
| 37 | 3.21 to 3.39 | 2.28 | 0.08 | 0.977 | Cu 57% |
| 38 | 3.24 to 3.43 | 2.26 | 0.09 | 0.977 | Cu 58% |
| 39 | 3.30 to 3.49 | 2.25 | 0.10 | 0.976 | Cu 59% |
| 40 | 3.33 to 3.52 | 2.27 | 0.09 | 0.975 | Cu 60% |
| 41 | 3.38 to 3.58 | 2.28 | 0.09 | 0.975 | Cu 60% |
| 42 | 3.44 to 3.60 | 2.29 | 0.09 | 0.974 | Cu 62% |
| 43 | 3.48 to 3.66 | 2.29 | 0.09 | 0.973 | Cu 60% |
| 44 | 3.54 to 3.71 | 2.29 | 0.08 | 0.973 | Cu 61% |
| 45 | 3.58 to 3.75 | 2.29 | 0.07 | 0.972 | Cu 61% |
| 46 | 3.63 to 3.80 | 2.32 | 0.06 | 0.971 | Cu 64% |
| 47 | 3.67 to 3.84 | 2.31 | 0.07 | 0.971 | Cu 63% |
| 48 | 3.71 to 3.86 | 2.31 | 0.06 | 0.970 | Cu 64% |
| 49 | 3.76 to 3.90 | 2.31 | 0.05 | 0.969 | Cu 65% |
| 50 | 3.82 to 3.93 | 2.30 | 0.06 | 0.969 | Cu 64% |
| 51 | 3.86 to 3.96 | 2.29 | 0.06 | 0.968 | Cu 63% |
| 52 | 3.89 to 4.01 | 2.30 | 0.06 | 0.967 | Cu 63% |
| 53 | 3.95 to 4.05 | 2.28 | 0.05 | 0.967 | Cu 65% |
| 54 | 3.98 to 4.10 | 2.30 | 0.05 | 0.966 | Cu 67% |
| 55 | 4.04 to 4.14 | 2.27 | 0.06 | 0.965 | Cu 66% |
| 56 | 4.08 to 4.17 | 2.27 | 0.05 | 0.965 | Cu 67% |
| 57 | 4.12 to 4.22 | 2.26 | 0.05 | 0.964 | Cu 66% |
| 58 | 4.15 to 4.25 | 2.25 | 0.06 | 0.963 | Cu 67% |
| 59 | 4.18 to 4.29 | 2.24 | 0.06 | 0.962 | Cu 66% |
| 60 | 4.23 to 4.33 | 2.22 | 0.06 | 0.962 | Cu 68% |
| 61 | 4.29 to 4.38 | 2.23 | 0.06 | 0.961 | Cu 67% |
| 62 | 4.32 to 4.42 | 2.23 | 0.05 | 0.960 | Cu 68% |
| 63 | 4.35 to 4.44 | 2.23 | 0.04 | 0.960 | Cu 68% |
| 64 | 4.41 to 4.49 | 2.23 | 0.04 | 0.959 | Cu 68% |
| 65 | 4.44 to 4.54 | 2.26 | 0.04 | 0.958 | Cu 67% |
| 66 | 4.49 to 4.58 | 2.26 | 0.04 | 0.957 | Cu 68% |
| 67 | 4.52 to 4.62 | 2.26 | 0.04 | 0.957 | Cu 66% |
| 68 | 4.56 to 4.65 | 2.27 | 0.04 | 0.956 | Cu 67% |
| 69 | 4.60 to 4.71 | 2.27 | 0.03 | 0.955 | Cu 63% |
| 70 | 4.61 to 4.74 | 2.27 | 0.04 | 0.955 | Cu 62% |
| 71 | 4.65 to 4.79 | 2.26 | 0.05 | 0.954 | Cu 61% |
| 72 | 4.70 to 4.85 | 2.26 | 0.04 | 0.953 | Cu 60% |
| 73 | 4.72 to 4.89 | 2.25 | 0.04 | 0.952 | Cu 54% |
| 74 | 4.79 to 4.99 | 2.26 | 0.04 | 0.951 | Cu 52% |
| 75 | 4.83 to 5.04 | 2.28 | 0.04 | 0.950 | Cu 49% |
| 76 | 4.88 to 5.11 | 2.26 | 0.04 | 0.948 | Cu 49% |
| 77 | 4.92 to 5.19 | 2.26 | 0.04 | 0.947 | Cu 49% |
| 78 | 4.97 to 5.25 | 2.26 | 0.05 | 0.946 | Zn 52% |
| 79 | 5.01 to 5.29 | 2.22 | 0.04 | 0.945 | Zn 50% |
| 80 | 5.03 to 5.35 | 2.23 | 0.05 | 0.944 | Zn 49% |
| 81 | 5.11 to 5.42 | 2.23 | 0.05 | 0.943 | Zn 49% |
| 82 | 5.20 to 5.47 | 2.23 | 0.04 | 0.942 | Zn 51% |
| 83 | 5.26 to 5.51 | 2.23 | 0.04 | 0.940 | Zn 50% |
| 84 | 5.28 to 5.54 | 2.23 | 0.05 | 0.939 | Zn 52% |
| 85 | 5.31 to 5.58 | 2.24 | 0.04 | 0.938 | Zn 56% |
| 86 | 5.43 to 5.60 | 2.22 | 0.06 | 0.937 | Zn 56% |
| 87 | 5.47 to 5.64 | 2.21 | 0.05 | 0.936 | Zn 56% |
| 88 | 5.50 to 5.68 | 2.20 | 0.05 | 0.935 | Zn 58% |
| 89 | 5.53 to 5.72 | 2.21 | 0.03 | 0.934 | Zn 59% |
| 90 | 5.59 to 5.77 | 2.18 | 0.04 | 0.933 | Zn 57% |
| 91 | 5.67 to 5.82 | 2.18 | 0.03 | 0.932 | Zn 56% |
| 92 | 5.72 to 5.86 | 2.18 | 0.04 | 0.931 | Zn 56% |
| 93 | 5.79 to 5.89 | 2.19 | 0.03 | 0.930 | Zn 56% |
| 94 | 5.84 to 5.93 | 2.19 | 0.03 | 0.929 | Zn 56% |
| 95 | 5.90 to 6.01 | 2.19 | 0.03 | 0.928 | Zn 55% |
| 96 | 5.95 to 6.06 | 2.19 | 0.03 | 0.927 | Zn 55% |
| 97 | 6.00 to 6.11 | 2.18 | 0.04 | 0.925 | Zn 54% |
| 98 | 6.07 to 6.17 | 2.18 | 0.03 | 0.924 | Zn 55% |
| 99 | 6.14 to 6.23 | 2.16 | 0.04 | 0.922 | Zn 55% |
| 100 | 6.19 to 6.31 | 2.12 | 0.04 | 0.921 | Zn 53% |
| 101 | 6.25 to 6.37 | 2.10 | 0.03 | 0.919 | Zn 52% |
| 102 | 6.27 to 6.40 | 2.11 | 0.03 | 0.918 | Zn 52% |
| 103 | 6.33 to 6.45 | 2.12 | 0.03 | 0.917 | Zn 52% |
| 104 | 6.37 to 6.53 | 2.10 | 0.02 | 0.916 | Zn 51% |
| 105 | 6.42 to 6.57 | 2.09 | 0.02 | 0.915 | Zn 51% |
| 106 | 6.49 to 6.63 | 2.07 | 0.02 | 0.913 | Zn 53% |
| 107 | 6.57 to 6.69 | 2.05 | 0.02 | 0.911 | Zn 50% |
| 108 | 6.65 to 6.78 | 2.05 | 0.02 | 0.909 | Cu 48% |
| 109 | 7.79 to 7.93 | 1.65 | 0.05 | 0.877 | Si 75% |
| 110 | 7.98 to 8.12 | 1.65 | 0.02 | 0.872 | Si 72% |
| 111 | 8.15 to 8.22 | 1.85 | 0.04 | 0.869 | Si 79% |
| 112 | 8.24 to 8.30 | 1.85 | 0.04 | 0.866 | Si 77% |
| 113 | 8.33 to 8.40 | 1.77 | 0.04 | 0.863 | Si 77% |
| 114 | 8.40 to 8.44 | 1.76 | 0.06 | 0.862 | Si 75% |
| 115 | 8.46 to 8.50 | 1.74 | 0.07 | 0.860 | Si 78% |
| 116 | 8.52 to 8.55 | 1.53 | 0.02 | 0.858 | Si 76% |
| 117 | 8.56 to 8.69 | 1.71 | 0.07 | 0.855 | Si 82% |
| 118 | 8.69 to 8.78 | 1.64 | 0.06 | 0.852 | Si 82% |
| 119 | 8.84 to 8.91 | 1.71 | 0.05 | 0.848 | Si 79% |
| 120 | 8.88 to 8.95 | 1.66 | 0.06 | 0.846 | Si 80% |
| 121 | 8.95 to 9.12 | 1.83 | 0.03 | 0.842 | Si 85% |
| 122 | 9.07 to 9.23 | 1.83 | 0.02 | 0.839 | Si 83% |
| 123 | 9.22 to 9.34 | 1.84 | 0.04 | 0.836 | Si 83% |
| 124 | 9.29 to 9.38 | 1.86 | 0.03 | 0.833 | Si 83% |
| 125 | 9.38 to 9.45 | 1.88 | 0.03 | 0.830 | Si 82% |
| 126 | 9.43 to 9.51 | 1.83 | 0.03 | 0.829 | Si 83% |
| 127 | 9.47 to 9.58 | 1.72 | 0.03 | 0.827 | Si 84% |
| 128 | 9.63 to 9.69 | 1.79 | 0.02 | 0.823 | Si 87% |
| 129 | 9.89 to 9.91 | 1.55 | 0.01 | 0.815 | Si 82% |
| 130 | 9.96 to 9.99 | 1.60 | 0.08 | 0.812 | Si 81% |
| 131 | 10.00 to 10.08 | 1.60 | 0.08 | 0.811 | Si 85% |
| 132 | 10.11 to 10.22 | 1.72 | 0.02 | 0.806 | Si 85% |

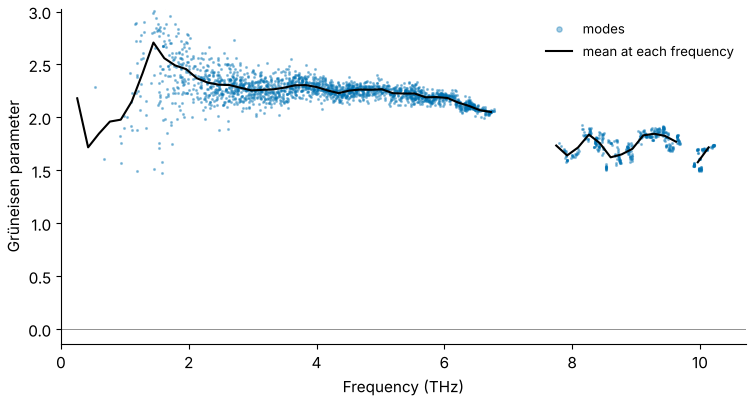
The volume Grüneisen parameters of 2,500 modes of F2 picked at random from the mesh, of which 20 lie outside the plot. A positive one softens as the crystal swells. Modes with a negative one hold 0.0% of the heat capacity at 300 K.

#### Expansion to first order

Warming at a fixed cell builds up a thermal pressure, positive in compression, whose slope with temperature is Σ c·γᵢ/V over the modes, where c is a mode's heat capacity. Letting the cell yield turns that into α = S·Σ c·γ/V. At 300 K, Cv = 2.8203 k per atom and V = 13.014 Å³ per atom, so Cv/V = 2.9919 MPa/K.

| Direction | γ, weighted by heat capacity | Thermal pressure's slope (MPa/K) | α (10⁻⁶/K) |
| --- | --- | --- | --- |
| xx | 2.156 | 6.451 | 11.58 |
| yy | 2.250 | 6.731 | 26.01 |
| zz | 2.143 | 6.410 | 17.26 |
| yz | 0.000 | 0.000 | 0.00 |
| xz | −0.013 | −0.039 | −0.76 |
| xy | 0.000 | 0.000 | 0.00 |

The first three add up to a volume coefficient of 54.9×10⁻⁶/K, and the shears are engineering strains. The tensor's principal values are 11.6, 17.3, 26.0×10⁻⁶/K. Zero-point motion alone swells the static cell by 0.65% in volume. The heat capacity at constant pressure adds T·V·α·C·α, which is 0.1019 k per atom at 300 K.

| T (K) | γ = αBV/Cv | α along a (10⁻⁶/K) | along b | along c | α volume | Volume over the static one (%) | Cp (J/(K mol of atoms)) |
| --- | --- | --- | --- | --- | --- | --- | --- |
| 30 | 2.427 | −2.07 | 6.89 | 3.18 | 8.00 | 0.661 | 3.080 |
| 40 | 2.379 | −1.40 | 10.19 | 4.92 | 13.71 | 0.672 | 5.390 |
| 50 | 2.344 | −0.05 | 12.85 | 6.52 | 19.32 | 0.689 | 7.713 |
| 75 | 2.288 | 3.65 | 17.38 | 9.80 | 30.83 | 0.752 | 12.654 |
| 100 | 2.253 | 6.36 | 20.16 | 12.11 | 38.64 | 0.840 | 16.159 |
| 125 | 2.230 | 8.11 | 21.99 | 13.70 | 43.81 | 0.943 | 18.570 |
| 150 | 2.215 | 9.25 | 23.24 | 14.80 | 47.29 | 1.058 | 20.248 |
| 200 | 2.198 | 10.54 | 24.73 | 16.12 | 51.40 | 1.305 | 22.329 |
| 250 | 2.190 | 11.20 | 25.54 | 16.84 | 53.58 | 1.568 | 23.525 |
| 300 | 2.185 | 11.58 | 26.01 | 17.26 | 54.85 | 1.840 | 24.297 |
| 350 | 2.181 | 11.81 | 26.31 | 17.53 | 55.66 | 2.116 | 24.844 |
| 400 | 2.179 | 11.97 | 26.51 | 17.71 | 56.19 | 2.396 | 25.264 |
| 450 | 2.178 | 12.08 | 26.65 | 17.83 | 56.56 | 2.678 | 25.606 |
| 500 | 2.177 | 12.15 | 26.76 | 17.92 | 56.83 | 2.961 | 25.898 |
| 600 | 2.176 | 12.26 | 26.89 | 18.04 | 57.19 | 3.532 | 26.393 |
| 700 | 2.175 | 12.32 | 26.97 | 18.12 | 57.41 | 4.105 | 26.819 |
| 800 | 2.174 | 12.36 | 27.03 | 18.16 | 57.55 | 4.679 | 27.208 |
| 900 | 2.174 | 12.39 | 27.06 | 18.20 | 57.65 | 5.255 | 27.574 |

Under 30 K the mesh is too coarse for the few modes that count. By 1000 K the strain from warming has passed 1.7% in the mean or 3% in one direction, and a theory of first order gives no value.

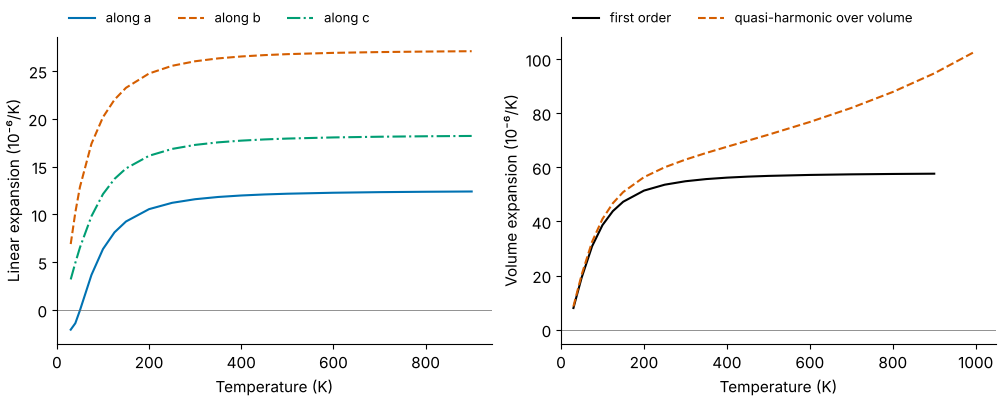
The coefficients of thermal expansion of F2, along the conventional cell's axes to first order (left) and of its volume (right). The first-order curves end before the strain from warming passes 1.7% in the mean or 3% in one direction. The quasi-harmonic curve ends where its least free energy leaves the volumes in the fit, or at 1,000 K.

#### The quasi-harmonic approximation over volume

At each of these volumes the cell's shape and the atoms were relaxed in the static potential, and the phonons were calculated again. Energies are in meV per atom, the static one being measured from the static minimum.

| Change (%) | Volume (Å³/atom) | Static energy | Static pressure (GPa) | Lowest mode (THz) | Mean (THz) | Phonons' free energy at 0 K | 300 K | 600 K | 900 K | In the fit |
| --- | --- | --- | --- | --- | --- | --- | --- | --- | --- | --- |
| −3.5 | 12.559 | 6.36 | 4.637 | 0.24 | 5.322 | 33.02 | −18.93 | −149.58 | −319.90 | yes |
| −2.0 | 12.754 | 2.01 | 2.529 | 0.24 | 5.158 | 32.00 | −21.63 | −154.76 | −327.59 | yes |
| −1.0 | 12.884 | 0.49 | 1.228 | 0.23 | 5.052 | 31.34 | −23.44 | −158.21 | −332.73 | yes |
| 0.0 | 13.014 | 0.00 | 0.000 | 0.23 | 4.949 | 30.70 | −25.21 | −161.61 | −337.78 | yes |
| 1.0 | 13.145 | 0.47 | −1.157 | 0.23 | 4.848 | 30.08 | −26.99 | −165.03 | −342.87 | yes |
| 2.0 | 13.275 | 1.86 | −2.247 | 0.23 | 4.750 | 29.47 | −28.75 | −168.42 | −347.92 | yes |
| 3.5 | 13.470 | 5.54 | −3.766 | 0.23 | 4.606 | 28.57 | −31.40 | −173.53 | −355.53 | yes |
| 5.0 | 13.665 | 10.99 | −5.154 | 0.22 | 4.467 | 27.71 | −34.05 | −178.65 | −363.17 | yes |
| 7.0 | 13.925 | 20.74 | −6.821 | 0.22 | 4.280 | 26.55 | −37.86 | −186.03 | −374.16 | yes |
| 9.5 | 14.251 | 36.47 | −8.619 | 0.19 | 4.055 | 25.15 | −42.73 | −195.51 | −388.31 | yes |

The static energy is fitted by a third-order Birch–Murnaghan curve, which gives the calculated pressures within 0.02 GPa, and the phonons' free energy by a parabola, which misses it at 300 K by at most 0.136 meV per atom. Their sum F is least at the equilibrium volume. There B = V·∂²F/∂V², α = (∂s/∂V)/B with s the entropy, and Cp = Cv + T·V·B·α².

| T (K) | Volume (Å³/atom) | B (GPa) | α volume (10⁻⁶/K) | The same to first order | Cp (J/(K mol of atoms)) |
| --- | --- | --- | --- | --- | --- |
| 0 | 13.0999 | 116.6 | 0.0 | 0.0 | 0.000 |
| 50 | 13.1050 | 116.1 | 20.4 | 19.3 | 7.883 |
| 75 | 13.1134 | 115.3 | 32.5 | 30.8 | 12.856 |
| 100 | 13.1257 | 114.5 | 40.9 | 38.6 | 16.366 |
| 125 | 13.1401 | 113.5 | 46.7 | 43.8 | 18.774 |
| 150 | 13.1562 | 112.5 | 50.9 | 47.3 | 20.448 |
| 200 | 13.1917 | 110.5 | 56.4 | 51.4 | 22.532 |
| 250 | 13.2302 | 108.3 | 60.0 | 53.6 | 23.750 |
| 300 | 13.2708 | 106.2 | 62.9 | 54.9 | 24.559 |
| 350 | 13.3135 | 104.0 | 65.3 | 55.7 | 25.163 |
| 400 | 13.3579 | 101.8 | 67.6 | 56.2 | 25.657 |
| 450 | 13.4040 | 99.5 | 69.8 | 56.6 | 26.091 |
| 500 | 13.4514 | 97.2 | 72.1 | 56.8 | 26.494 |
| 600 | 13.5521 | 92.5 | 76.8 | 57.2 | 27.278 |
| 700 | 13.6599 | 87.7 | 81.9 | 57.4 | 28.096 |
| 800 | 13.7762 | 82.7 | 87.9 | 57.6 | 29.005 |
| 900 | 13.9023 | 77.6 | 94.7 | 57.6 | 30.056 |
| 1000 | 14.0402 | 72.3 | 102.9 | none | 31.310 |

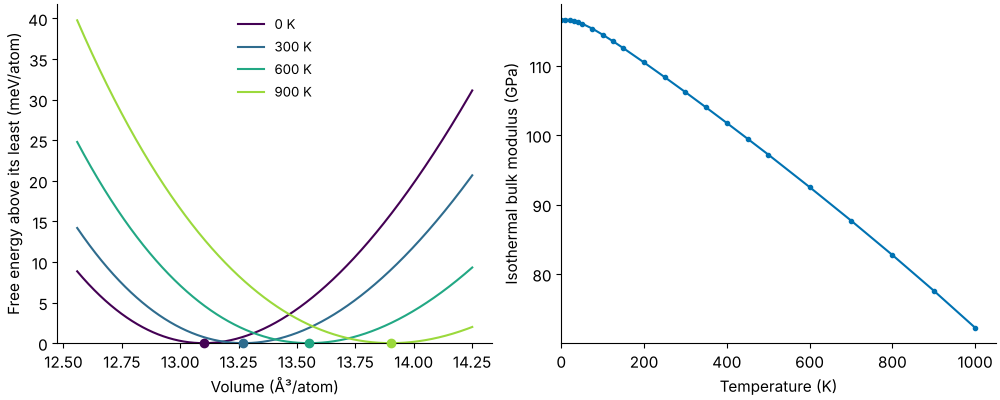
The fitted quasi-harmonic free energy of F2 against volume, each curve measured from its own lowest value, with a dot on each minimum that lies inside the range (left). The bulk modulus is the curvature at the minimum (right).

#### Error bars

The first-order calculation was repeated with a supercell of 1408 atoms, a mesh of 8×4×4 and strains of ±1.0%. Its lowest mode is 0.34 THz. At 300 K the two runs give the following.

| Run | α along a (10⁻⁶/K) | along b | along c | α volume | γ = αBV/Cv | Static B (GPa) | Cp (J/(K mol of atoms)) | Entropy (J/(K mol of atoms)) |
| --- | --- | --- | --- | --- | --- | --- | --- | --- |
| Main | 11.58 | 26.01 | 17.26 | 54.85 | 2.18 | 119.16 | 24.30 | 34.61 |
| Repeated | 13.12 | 24.96 | 16.91 | 55.00 | 2.19 | 119.29 | 24.30 | 34.61 |

The fit over volume was repeated without an outer volume.

| Fit | B (GPa) | α volume (10⁻⁶/K) |
| --- | --- | --- |
| All volumes | 106.19 | 62.85 |
| Without the smallest | 105.62 | 62.64 |
| Without the largest | 107.39 | 61.81 |

The potential was tested against r²SCAN+rVV10 in a cell of 44 atoms of F2, at rest and with every atom moved at random by about 0.06 Å along each axis, one way and then the opposite way. The part of the forces that changes sign is harmonic, and the part that keeps its sign is anharmonic.

| Part | DFT's rms force (eV/Å) | The potential's over DFT's, by least squares | Rms miss |
| --- | --- | --- | --- |
| Harmonic | 0.4601 | 1.03 | 4% |
| Anharmonic | 0.0872 | 1.00 | 4% |

Scaling each set of constants to match DFT gives a further row. The expansion goes as the cubic constants over the square of the harmonic ones, γ as their plain ratio, B as the harmonic ones, and the entropy as −1.5R times their logarithm.

| Value | Source | Arithmetic | Change |
| --- | --- | --- | --- |
| Volume expansion, first order (10⁻⁶/K) | supercell, mesh and strain | 55.00 − 54.85 | 0.15 |
| Volume expansion, first order (10⁻⁶/K) | the two theories | 62.85 − 54.85 | 8.00 |
| Volume expansion, first order (10⁻⁶/K) | the potential against DFT | 54.85 × (1.03²/1.00 − 1) | 3.34 |
| Volume expansion, quasi-harmonic over volume (10⁻⁶/K) | the two theories | 54.85 − 62.85 | −8.00 |
| Volume expansion, quasi-harmonic over volume (10⁻⁶/K) | the fit's range | 61.81 − 62.85 | −1.04 |
| Volume expansion, quasi-harmonic over volume (10⁻⁶/K) | the potential against DFT | 62.85 × (1.03²/1.00 − 1) | 3.83 |
| Grüneisen parameter, αBV/Cv | supercell, mesh and strain | 2.19 − 2.18 | 0.01 |
| Grüneisen parameter, αBV/Cv | the two theories | 8.00 × 0.0398, which is BV/Cv in 10⁶ K | 0.32 |
| Grüneisen parameter, αBV/Cv | the potential against DFT | 2.18 × (1.03/1.00 − 1) | 0.07 |
| Cp (J/(K mol of atoms)) | supercell, mesh and strain | 24.30 − 24.30 | 0.00 |
| Cp (J/(K mol of atoms)) | the expansion's bar | 2 × 8.67/54.85 × 0.85, which is Cp − Cv | 0.27 |
| Vibrational entropy (J/(K mol of atoms)) | supercell, mesh and strain | 34.61 − 34.61 | 0.00 |
| Vibrational entropy (J/(K mol of atoms)) | the potential against DFT | 1.5R × ln 1.03 | 0.37 |
| Static bulk modulus (GPa) | supercell, mesh and strain | 119.29 − 119.16 | 0.13 |
| Static bulk modulus (GPa) | the potential against DFT | 119.16 × (1/1.03 − 1) | −3.47 |
| Bulk modulus, quasi-harmonic over volume (GPa) | the fit's range | 107.39 − 106.19 | 1.20 |
| Bulk modulus, quasi-harmonic over volume (GPa) | the potential against DFT | 106.19 × (1/1.03 − 1) | −3.09 |

A value's bar is the root of the sum of the squares of its changes, and at least one in the last place that is printed.

### The polymorph's values

| At 300 K | Value | Error bar | The bar covers |
| --- | --- | --- | --- |
| Volume expansion, first order (10⁻⁶/K) | 54.9 | ±8.7 | supercell, mesh and strain; the two theories; the potential against DFT |
| Volume expansion, quasi-harmonic over volume (10⁻⁶/K) | 62.9 | ±8.9 | the two theories; the fit's range; the potential against DFT |
| Grüneisen parameter, αBV/Cv | 2.18 | ±0.33 | supercell, mesh and strain; the two theories; the potential against DFT |
| Cp (J/(K mol of atoms)) | 24.30 | ±0.27 | supercell, mesh and strain; the expansion's bar |
| Vibrational entropy (J/(K mol of atoms)) | 34.61 | ±0.37 | supercell, mesh and strain; the potential against DFT |
| Static bulk modulus (GPa) | 119.2 | ±3.5 | supercell, mesh and strain; the potential against DFT |
| Bulk modulus, quasi-harmonic over volume (GPa) | 106.2 | ±3.3 | the fit's range; the potential against DFT |
| Cp (J/(g K)) | 0.421 | ±0.005 | supercell, mesh and strain; the expansion's bar |
| Debye temperature of the hot limit, from the mean square frequency (K) | 340 | not calculated | nothing |

The linear expansion of F2 at 300 K, to first order and in 10⁻⁶/K, is:

| Run | Along a | Along b | Along c | Least principal value | Middle | Greatest |
| --- | --- | --- | --- | --- | --- | --- |
| Main | 11.6 | 26.0 | 17.3 | 11.6 | 17.3 | 26.0 |
| Repeated with other settings | 13.1 | 25.0 | 16.9 | 13.1 | 17.0 | 25.0 |

As a test, six supercells were drawn from the harmonic phonons' own distribution of displacements, with zero-point motion. This is the rms force that the harmonic constants miss in them, as a share of the whole, at the first of 100, 300 and 600 K where it passes 40%. The test's supercell is smaller than the phonons', and has harmonic constants of its own. A large share need not shift an element's mean frequency much.

| T (K) | All atoms of F2 | Si | Cu | Zn |
| --- | --- | --- | --- | --- |
| 600 | 47% | 36% | 53% | 43% |

No bar covers anharmonicity beyond the quasi-harmonic level or the functional's error. The test against DFT enters only as overall ratios of the forces in a fixed cell, and strains nothing, so the potential's error can be far over these bars, most of all in the bulk modulus. In F2 47% of the rms force at 600 K isn't harmonic, so its values at that temperature and above are rough. Values above room temperature assume that the phase survives. The electrons' heat capacity is left out.

The route over volume fits a parabola to the phonons' free energy and entropy. On the same volumes, other polynomials give:

| T (K) | Fit | Volume expansion (10⁻⁶/K) | Bulk modulus (GPa) |
| --- | --- | --- | --- |
| 900 | Parabola, as above | 94.7 | 77.6 |
| 900 | Cubic | 114.3 | 65.1 |
| 900 | Quartic | 113.7 | 65.6 |

So these quasi-harmonic values hang on the fit's order, which no bar covers. The higher orders also follow the noise more, so they don't replace the parabola's.

## Local structure and the atoms' vibrations of polymorph F2

The phonons here are calculated in the learned interatomic potential that was used for the structure search.

Total scattering and X-ray absorption fine structure see distances between atoms, blurred by vibration. Neighbours tend to move together, so the blur is less than their separate motions would give. For two atoms joined by the unit vector d, the mean square relative displacement is σ² = d·U₁·d + d·U₂·d − 2⟨(d·u₁)(d·u₂)⟩, where U is an atom's own mean square displacement and the last term is summed over all the phonons with their phases.

Polymorph F2's values are those of ordering F2-1 (C2, 44 atoms) alone. It stands for 100% of the weight at 300 K, which is its own and that of any other orderings that weren't calculated and are assigned to it. It is periodic, so disorder among the sites isn't included.

### Polymorph F2

The phonons are the learned potential's, from a supercell of 3124 atoms and a mesh of 10×6×6 wave vectors. Distances are those of its static structure, with no thermal expansion.

#### Near contacts

Each row is a set of contacts that symmetry makes equal, in the first shell of its two elements. Two elements are listed if their shortest distance is within 1.25 times the larger of their nearest-neighbour distances. A shell ends at the widest gap in their distances that begins within 1.35 times the shortest. σ² is in Å². The last column is the share of the two atoms' separate motion at 300 K that their moving together removes.

| Pair | Length (Å) | In the primitive cell | σ² at 20 K | σ² at 100 K | σ² at 200 K | σ² at 300 K | σ² at 450 K | σ² at 600 K | Correlation |
| --- | --- | --- | --- | --- | --- | --- | --- | --- | --- |
| Si–Cu | 2.372 | 2 | 0.0031 | 0.0034 | 0.0045 | 0.0059 | 0.0084 | 0.0109 | 65% |
| Si–Cu | 2.382 | 2 | 0.0032 | 0.0035 | 0.0046 | 0.0061 | 0.0086 | 0.0113 | 62% |
| Si–Cu | 2.395 | 2 | 0.0033 | 0.0036 | 0.0049 | 0.0065 | 0.0092 | 0.0121 | 64% |
| Si–Cu | 2.407 | 2 | 0.0033 | 0.0038 | 0.0052 | 0.0071 | 0.0100 | 0.0131 | 60% |
| Si–Cu | 2.408 | 2 | 0.0033 | 0.0037 | 0.0051 | 0.0068 | 0.0097 | 0.0126 | 61% |
| Si–Cu | 2.418 | 2 | 0.0034 | 0.0039 | 0.0054 | 0.0073 | 0.0105 | 0.0137 | 61% |
| Si–Cu | 2.418 | 2 | 0.0034 | 0.0039 | 0.0054 | 0.0072 | 0.0103 | 0.0135 | 57% |
| Si–Cu | 2.426 | 2 | 0.0035 | 0.0039 | 0.0054 | 0.0073 | 0.0104 | 0.0136 | 61% |
| Si–Cu | 2.435 | 2 | 0.0035 | 0.0041 | 0.0058 | 0.0080 | 0.0114 | 0.0149 | 54% |
| Si–Cu | 2.450 | 2 | 0.0035 | 0.0042 | 0.0060 | 0.0082 | 0.0118 | 0.0154 | 51% |
| Si–Cu | 2.456 | 2 | 0.0037 | 0.0043 | 0.0061 | 0.0084 | 0.0121 | 0.0159 | 55% |
| Si–Cu | 2.457 | 2 | 0.0036 | 0.0042 | 0.0061 | 0.0083 | 0.0119 | 0.0156 | 52% |
| Si–Cu | 2.480 | 2 | 0.0037 | 0.0047 | 0.0069 | 0.0096 | 0.0139 | 0.0182 | 45% |
| Si–Cu | 2.483 | 2 | 0.0038 | 0.0046 | 0.0068 | 0.0094 | 0.0136 | 0.0179 | 47% |
| Si–Cu | 2.491 | 2 | 0.0037 | 0.0045 | 0.0067 | 0.0092 | 0.0133 | 0.0174 | 41% |
| Si–Cu | 2.495 | 2 | 0.0038 | 0.0046 | 0.0068 | 0.0094 | 0.0136 | 0.0178 | 45% |
| Si–Cu | 2.500 | 2 | 0.0039 | 0.0047 | 0.0069 | 0.0095 | 0.0137 | 0.0181 | 45% |
| Si–Cu | 2.507 | 2 | 0.0039 | 0.0050 | 0.0077 | 0.0107 | 0.0155 | 0.0204 | 43% |
| Si–Cu | 2.515 | 2 | 0.0038 | 0.0047 | 0.0071 | 0.0098 | 0.0142 | 0.0186 | 42% |
| Si–Cu | 2.516 | 2 | 0.0040 | 0.0053 | 0.0082 | 0.0114 | 0.0166 | 0.0219 | 42% |
| Si–Cu | 2.521 | 2 | 0.0040 | 0.0052 | 0.0079 | 0.0110 | 0.0160 | 0.0211 | 44% |
| Si–Cu | 2.524 | 2 | 0.0040 | 0.0050 | 0.0075 | 0.0104 | 0.0151 | 0.0198 | 37% |
| Si–Cu | 2.534 | 2 | 0.0043 | 0.0057 | 0.0088 | 0.0124 | 0.0181 | 0.0238 | 44% |
| Si–Cu | 2.563 | 2 | 0.0044 | 0.0062 | 0.0099 | 0.0140 | 0.0205 | 0.0270 | 35% |
| Zn–Si | 2.485 | 2 | 0.0033 | 0.0039 | 0.0054 | 0.0073 | 0.0104 | 0.0137 | 62% |
| Zn–Si | 2.503 | 2 | 0.0033 | 0.0040 | 0.0057 | 0.0077 | 0.0110 | 0.0145 | 54% |
| Zn–Si | 2.517 | 2 | 0.0034 | 0.0042 | 0.0060 | 0.0082 | 0.0118 | 0.0154 | 54% |
| Zn–Si | 2.539 | 2 | 0.0037 | 0.0046 | 0.0069 | 0.0096 | 0.0138 | 0.0181 | 53% |
| Zn–Si | 2.552 | 2 | 0.0037 | 0.0047 | 0.0071 | 0.0098 | 0.0142 | 0.0186 | 50% |
| Zn–Si | 2.624 | 2 | 0.0042 | 0.0056 | 0.0088 | 0.0125 | 0.0182 | 0.0240 | 44% |
| Zn–Si | 2.651 | 2 | 0.0044 | 0.0059 | 0.0094 | 0.0133 | 0.0194 | 0.0257 | 39% |
| Zn–Si | 2.699 | 2 | 0.0045 | 0.0064 | 0.0104 | 0.0148 | 0.0216 | 0.0285 | 30% |
| Zn–Si | 2.743 | 2 | 0.0046 | 0.0065 | 0.0106 | 0.0150 | 0.0220 | 0.0291 | 23% |
| Zn–Si | 2.746 | 2 | 0.0047 | 0.0071 | 0.0117 | 0.0167 | 0.0245 | 0.0324 | 18% |
| Zn–Si | 2.816 | 2 | 0.0045 | 0.0063 | 0.0101 | 0.0144 | 0.0210 | 0.0278 | 12% |
| Zn–Si | 2.831 | 2 | 0.0045 | 0.0064 | 0.0103 | 0.0147 | 0.0215 | 0.0284 | 13% |
| Zn–Si | 2.836 | 2 | 0.0044 | 0.0061 | 0.0098 | 0.0139 | 0.0202 | 0.0267 | 15% |
| Zn–Si | 2.849 | 2 | 0.0051 | 0.0080 | 0.0135 | 0.0195 | 0.0287 | 0.0380 | 17% |
| Zn–Si | 2.884 | 2 | 0.0052 | 0.0081 | 0.0138 | 0.0198 | 0.0292 | 0.0387 | 15% |
| Zn–Si | 2.927 | 2 | 0.0054 | 0.0087 | 0.0148 | 0.0213 | 0.0315 | 0.0417 | 15% |
| Zn–Si | 2.930 | 2 | 0.0055 | 0.0090 | 0.0155 | 0.0224 | 0.0330 | 0.0438 | 12% |
| Zn–Si | 3.030 | 2 | 0.0047 | 0.0068 | 0.0112 | 0.0160 | 0.0234 | 0.0310 | 8% |
| Zn–Si | 3.065 | 2 | 0.0054 | 0.0086 | 0.0147 | 0.0212 | 0.0312 | 0.0414 | 8% |
| Zn–Si | 3.097 | 2 | 0.0052 | 0.0085 | 0.0146 | 0.0210 | 0.0310 | 0.0411 | 2% |
| Zn–Si | 3.144 | 2 | 0.0051 | 0.0081 | 0.0137 | 0.0198 | 0.0292 | 0.0386 | 3% |
| Zn–Si | 3.194 | 2 | 0.0054 | 0.0086 | 0.0147 | 0.0213 | 0.0314 | 0.0415 | 7% |
| Cu–Cu | 2.532 | 2 | 0.0029 | 0.0036 | 0.0055 | 0.0077 | 0.0113 | 0.0149 | 45% |
| Cu–Cu | 2.612 | 2 | 0.0033 | 0.0044 | 0.0071 | 0.0102 | 0.0149 | 0.0197 | 37% |
| Cu–Cu | 2.657 | 2 | 0.0037 | 0.0053 | 0.0090 | 0.0129 | 0.0190 | 0.0252 | 32% |
| Cu–Cu | 2.676 | 2 | 0.0038 | 0.0055 | 0.0093 | 0.0134 | 0.0198 | 0.0262 | 29% |
| Cu–Cu | 2.713 | 2 | 0.0041 | 0.0064 | 0.0110 | 0.0160 | 0.0237 | 0.0314 | 23% |
| Cu–Cu | 2.715 | 2 | 0.0041 | 0.0067 | 0.0116 | 0.0169 | 0.0250 | 0.0332 | 21% |
| Cu–Cu | 2.739 | 2 | 0.0044 | 0.0072 | 0.0127 | 0.0186 | 0.0275 | 0.0365 | 21% |
| Cu–Cu | 2.745 | 2 | 0.0040 | 0.0063 | 0.0108 | 0.0157 | 0.0232 | 0.0308 | 11% |
| Cu–Cu | 2.755 | 2 | 0.0042 | 0.0067 | 0.0116 | 0.0168 | 0.0249 | 0.0331 | 19% |
| Cu–Cu | 2.780 | 1 | 0.0048 | 0.0084 | 0.0150 | 0.0220 | 0.0326 | 0.0433 | 17% |
| Cu–Cu | 2.809 | 2 | 0.0047 | 0.0081 | 0.0145 | 0.0212 | 0.0314 | 0.0417 | 7% |
| Cu–Cu | 2.813 | 2 | 0.0047 | 0.0080 | 0.0143 | 0.0209 | 0.0310 | 0.0412 | 9% |
| Cu–Cu | 2.861 | 2 | 0.0049 | 0.0089 | 0.0160 | 0.0235 | 0.0349 | 0.0463 | 6% |
| Cu–Cu | 2.866 | 2 | 0.0046 | 0.0082 | 0.0147 | 0.0215 | 0.0319 | 0.0423 | 4% |
| Cu–Cu | 2.868 | 2 | 0.0051 | 0.0095 | 0.0173 | 0.0255 | 0.0378 | 0.0503 | 2% |
| Cu–Cu | 2.898 | 2 | 0.0063 | 0.0133 | 0.0248 | 0.0367 | 0.0548 | 0.0729 | −3% |
| Cu–Cu | 2.923 | 2 | 0.0050 | 0.0093 | 0.0169 | 0.0249 | 0.0370 | 0.0491 | −4% |
| Cu–Cu | 2.939 | 2 | 0.0052 | 0.0097 | 0.0177 | 0.0260 | 0.0387 | 0.0514 | −1% |
| Cu–Cu | 2.944 | 2 | 0.0051 | 0.0094 | 0.0170 | 0.0250 | 0.0371 | 0.0493 | 1% |
| Cu–Cu | 2.966 | 1 | 0.0064 | 0.0139 | 0.0261 | 0.0386 | 0.0575 | 0.0766 | −18% |
| Cu–Cu | 3.062 | 2 | 0.0050 | 0.0091 | 0.0165 | 0.0242 | 0.0360 | 0.0478 | −4% |
| Cu–Cu | 3.083 | 2 | 0.0054 | 0.0106 | 0.0194 | 0.0286 | 0.0425 | 0.0565 | −8% |
| Cu–Cu | 3.099 | 2 | 0.0048 | 0.0085 | 0.0153 | 0.0224 | 0.0332 | 0.0442 | −2% |
| Cu–Cu | 3.111 | 2 | 0.0051 | 0.0095 | 0.0173 | 0.0254 | 0.0378 | 0.0502 | −4% |
| Cu–Cu | 3.128 | 2 | 0.0049 | 0.0090 | 0.0162 | 0.0238 | 0.0353 | 0.0470 | −10% |
| Cu–Cu | 3.159 | 2 | 0.0050 | 0.0090 | 0.0163 | 0.0239 | 0.0356 | 0.0473 | −9% |
| Zn–Cu | 2.496 | 2 | 0.0029 | 0.0035 | 0.0054 | 0.0076 | 0.0111 | 0.0146 | 64% |
| Zn–Cu | 2.502 | 2 | 0.0029 | 0.0037 | 0.0058 | 0.0081 | 0.0119 | 0.0157 | 64% |
| Zn–Cu | 2.509 | 2 | 0.0030 | 0.0037 | 0.0058 | 0.0082 | 0.0120 | 0.0158 | 60% |
| Zn–Cu | 2.510 | 2 | 0.0029 | 0.0036 | 0.0055 | 0.0078 | 0.0113 | 0.0149 | 62% |
| Zn–Cu | 2.514 | 2 | 0.0029 | 0.0037 | 0.0057 | 0.0080 | 0.0117 | 0.0154 | 59% |
| Zn–Cu | 2.519 | 2 | 0.0030 | 0.0037 | 0.0058 | 0.0081 | 0.0119 | 0.0157 | 61% |
| Zn–Cu | 2.520 | 2 | 0.0029 | 0.0036 | 0.0056 | 0.0079 | 0.0114 | 0.0151 | 60% |
| Zn–Cu | 2.523 | 2 | 0.0031 | 0.0039 | 0.0062 | 0.0088 | 0.0128 | 0.0169 | 60% |
| Zn–Cu | 2.532 | 2 | 0.0031 | 0.0040 | 0.0064 | 0.0091 | 0.0133 | 0.0176 | 57% |
| Zn–Cu | 2.532 | 2 | 0.0031 | 0.0039 | 0.0061 | 0.0087 | 0.0127 | 0.0168 | 58% |
| Zn–Cu | 2.533 | 2 | 0.0030 | 0.0038 | 0.0059 | 0.0083 | 0.0122 | 0.0161 | 52% |
| Zn–Cu | 2.536 | 2 | 0.0030 | 0.0038 | 0.0059 | 0.0084 | 0.0122 | 0.0161 | 55% |
| Zn–Cu | 2.537 | 2 | 0.0031 | 0.0039 | 0.0062 | 0.0088 | 0.0128 | 0.0169 | 55% |
| Zn–Cu | 2.537 | 2 | 0.0030 | 0.0037 | 0.0058 | 0.0082 | 0.0120 | 0.0159 | 56% |
| Zn–Cu | 2.539 | 2 | 0.0032 | 0.0042 | 0.0067 | 0.0096 | 0.0141 | 0.0186 | 58% |
| Zn–Cu | 2.543 | 2 | 0.0031 | 0.0040 | 0.0063 | 0.0089 | 0.0130 | 0.0172 | 56% |
| Zn–Cu | 2.545 | 2 | 0.0031 | 0.0040 | 0.0064 | 0.0091 | 0.0133 | 0.0176 | 57% |
| Zn–Cu | 2.547 | 2 | 0.0031 | 0.0040 | 0.0063 | 0.0089 | 0.0130 | 0.0172 | 52% |
| Zn–Cu | 2.549 | 2 | 0.0031 | 0.0040 | 0.0063 | 0.0090 | 0.0131 | 0.0174 | 52% |
| Zn–Cu | 2.551 | 2 | 0.0031 | 0.0039 | 0.0062 | 0.0088 | 0.0128 | 0.0169 | 54% |
| Zn–Cu | 2.553 | 2 | 0.0031 | 0.0040 | 0.0064 | 0.0091 | 0.0133 | 0.0176 | 53% |
| Zn–Cu | 2.562 | 2 | 0.0031 | 0.0040 | 0.0063 | 0.0090 | 0.0132 | 0.0174 | 53% |
| Zn–Cu | 2.562 | 2 | 0.0031 | 0.0039 | 0.0062 | 0.0089 | 0.0129 | 0.0171 | 51% |
| Zn–Cu | 2.563 | 2 | 0.0032 | 0.0042 | 0.0068 | 0.0097 | 0.0142 | 0.0188 | 56% |
| Zn–Cu | 2.567 | 2 | 0.0032 | 0.0040 | 0.0064 | 0.0091 | 0.0133 | 0.0175 | 54% |
| Zn–Cu | 2.568 | 2 | 0.0032 | 0.0041 | 0.0066 | 0.0094 | 0.0138 | 0.0182 | 54% |
| Zn–Cu | 2.568 | 2 | 0.0033 | 0.0043 | 0.0070 | 0.0100 | 0.0147 | 0.0194 | 55% |
| Zn–Cu | 2.570 | 2 | 0.0032 | 0.0041 | 0.0066 | 0.0094 | 0.0137 | 0.0181 | 52% |
| Zn–Cu | 2.572 | 2 | 0.0033 | 0.0043 | 0.0068 | 0.0098 | 0.0143 | 0.0189 | 53% |
| Zn–Cu | 2.574 | 2 | 0.0033 | 0.0043 | 0.0070 | 0.0100 | 0.0147 | 0.0194 | 53% |
| Zn–Cu | 2.576 | 2 | 0.0032 | 0.0042 | 0.0067 | 0.0096 | 0.0140 | 0.0185 | 51% |
| Zn–Cu | 2.580 | 2 | 0.0032 | 0.0042 | 0.0067 | 0.0095 | 0.0140 | 0.0185 | 53% |
| Zn–Cu | 2.581 | 2 | 0.0032 | 0.0041 | 0.0066 | 0.0094 | 0.0137 | 0.0182 | 51% |
| Zn–Cu | 2.587 | 2 | 0.0034 | 0.0045 | 0.0074 | 0.0105 | 0.0155 | 0.0205 | 51% |
| Zn–Cu | 2.587 | 2 | 0.0034 | 0.0046 | 0.0076 | 0.0109 | 0.0160 | 0.0211 | 53% |
| Zn–Cu | 2.587 | 2 | 0.0033 | 0.0043 | 0.0070 | 0.0100 | 0.0146 | 0.0194 | 49% |
| Zn–Cu | 2.588 | 2 | 0.0032 | 0.0042 | 0.0068 | 0.0097 | 0.0142 | 0.0188 | 50% |
| Zn–Cu | 2.591 | 2 | 0.0035 | 0.0047 | 0.0077 | 0.0111 | 0.0162 | 0.0215 | 54% |
| Zn–Cu | 2.596 | 2 | 0.0035 | 0.0047 | 0.0076 | 0.0109 | 0.0161 | 0.0213 | 53% |
| Zn–Cu | 2.599 | 2 | 0.0036 | 0.0052 | 0.0087 | 0.0125 | 0.0185 | 0.0244 | 52% |
| Zn–Cu | 2.600 | 2 | 0.0033 | 0.0044 | 0.0071 | 0.0101 | 0.0149 | 0.0197 | 50% |
| Zn–Cu | 2.602 | 2 | 0.0032 | 0.0043 | 0.0069 | 0.0099 | 0.0145 | 0.0192 | 44% |
| Zn–Cu | 2.609 | 2 | 0.0035 | 0.0048 | 0.0079 | 0.0113 | 0.0166 | 0.0220 | 49% |
| Zn–Cu | 2.618 | 2 | 0.0036 | 0.0051 | 0.0085 | 0.0122 | 0.0179 | 0.0238 | 52% |
| Zn–Cu | 2.622 | 2 | 0.0038 | 0.0053 | 0.0089 | 0.0129 | 0.0190 | 0.0252 | 53% |
| Zn–Cu | 2.623 | 2 | 0.0039 | 0.0055 | 0.0092 | 0.0133 | 0.0197 | 0.0261 | 52% |
| Zn–Cu | 2.634 | 2 | 0.0037 | 0.0053 | 0.0089 | 0.0129 | 0.0190 | 0.0252 | 45% |
| Zn–Cu | 2.634 | 2 | 0.0039 | 0.0055 | 0.0094 | 0.0136 | 0.0200 | 0.0265 | 56% |
| Zn–Cu | 2.645 | 2 | 0.0040 | 0.0058 | 0.0099 | 0.0143 | 0.0211 | 0.0280 | 55% |
| Zn–Cu | 2.646 | 2 | 0.0034 | 0.0047 | 0.0077 | 0.0111 | 0.0163 | 0.0216 | 37% |
| Zn–Cu | 2.655 | 2 | 0.0039 | 0.0058 | 0.0098 | 0.0142 | 0.0210 | 0.0278 | 44% |
| Zn–Cu | 2.669 | 2 | 0.0039 | 0.0058 | 0.0098 | 0.0142 | 0.0210 | 0.0279 | 42% |
| Zn–Cu | 2.682 | 2 | 0.0043 | 0.0066 | 0.0114 | 0.0166 | 0.0246 | 0.0327 | 47% |
| Zn–Cu | 2.720 | 2 | 0.0046 | 0.0073 | 0.0129 | 0.0188 | 0.0279 | 0.0370 | 41% |
| Zn–Cu | 2.744 | 2 | 0.0046 | 0.0074 | 0.0130 | 0.0190 | 0.0282 | 0.0375 | 37% |
| Zn–Cu | 2.811 | 2 | 0.0050 | 0.0084 | 0.0151 | 0.0221 | 0.0328 | 0.0436 | 30% |
| Zn–Zn | 2.704 | 2 | 0.0035 | 0.0051 | 0.0086 | 0.0125 | 0.0183 | 0.0243 | 36% |
| Zn–Zn | 2.721 | 2 | 0.0036 | 0.0053 | 0.0089 | 0.0128 | 0.0189 | 0.0250 | 35% |
| Zn–Zn | 2.746 | 2 | 0.0037 | 0.0057 | 0.0097 | 0.0141 | 0.0208 | 0.0275 | 32% |
| Zn–Zn | 2.759 | 2 | 0.0037 | 0.0056 | 0.0096 | 0.0138 | 0.0204 | 0.0271 | 28% |
| Zn–Zn | 2.814 | 2 | 0.0043 | 0.0072 | 0.0126 | 0.0185 | 0.0273 | 0.0363 | 16% |
| Zn–Zn | 2.963 | 2 | 0.0042 | 0.0072 | 0.0127 | 0.0186 | 0.0276 | 0.0366 | 4% |
| Zn–Zn | 3.012 | 1 | 0.0056 | 0.0106 | 0.0195 | 0.0287 | 0.0427 | 0.0568 | 20% |
| Zn–Zn | 3.049 | 2 | 0.0044 | 0.0076 | 0.0136 | 0.0199 | 0.0294 | 0.0391 | 4% |
| Zn–Zn | 3.076 | 2 | 0.0042 | 0.0073 | 0.0129 | 0.0189 | 0.0279 | 0.0371 | 4% |
| Zn–Zn | 3.092 | 2 | 0.0042 | 0.0072 | 0.0127 | 0.0186 | 0.0275 | 0.0365 | 4% |
| Zn–Zn | 3.172 | 2 | 0.0056 | 0.0108 | 0.0199 | 0.0293 | 0.0436 | 0.0580 | 10% |
| Zn–Zn | 3.225 | 2 | 0.0048 | 0.0091 | 0.0166 | 0.0244 | 0.0363 | 0.0482 | −5% |
| Zn–Zn | 3.265 | 1 | 0.0056 | 0.0107 | 0.0195 | 0.0288 | 0.0429 | 0.0570 | 11% |
| Zn–Zn | 3.313 | 2 | 0.0049 | 0.0093 | 0.0169 | 0.0249 | 0.0370 | 0.0492 | −4% |
| Zn–Zn | 3.352 | 2 | 0.0045 | 0.0082 | 0.0147 | 0.0215 | 0.0320 | 0.0425 | −2% |

Where a shell is narrow, a measurement sees its thermal σ² and the static variance of its lengths added together. By kind, and split at any gap of over 0.2 Å, these are:

| Pair | Contacts in the primitive cell | Mean length (Å) | Static variance (Å²) | Thermal σ² at 20 K (Å²) | At 300 K | Range of lengths (Å) | Range of σ² at 300 K |
| --- | --- | --- | --- | --- | --- | --- | --- |
| Si–Cu | 48 | 2.465 | 0.0027 | 0.0037 | 0.0089 | 2.372 to 2.563 | 0.0059 to 0.0140 |
| Zn–Si | 44 | 2.803 | 0.0453 | 0.0045 | 0.0155 | 2.485 to 3.194 | 0.0073 to 0.0224 |
| Cu–Cu | 50 | 2.863 | 0.0292 | 0.0046 | 0.0213 | 2.532 to 3.159 | 0.0077 to 0.0386 |
| Zn–Cu | 112 | 2.582 | 0.0037 | 0.0034 | 0.0106 | 2.496 to 2.811 | 0.0076 to 0.0221 |
| Zn–Zn | 28 | 3.009 | 0.0483 | 0.0044 | 0.0197 | 2.704 to 3.352 | 0.0125 to 0.0293 |

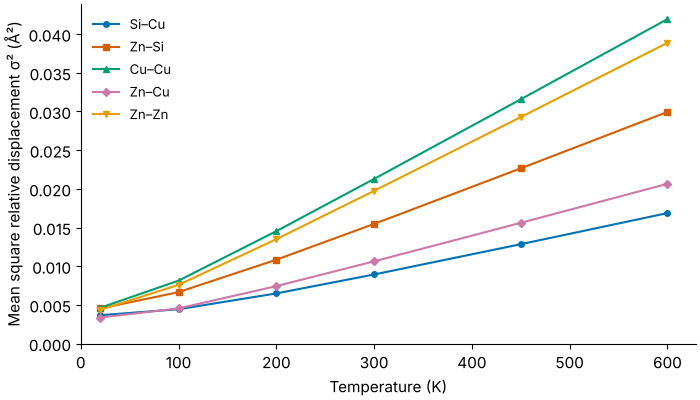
The mean σ² of each kind of near contact in F2. A stiff bond has a small value that rises slowly.

#### Pair distribution

Every pair within 13.5 Å adds a Gaussian of variance σ² at its distance. With ρᵢⱼ(r) the pairs of two elements per Å and per atom, each counted from both of its atoms, ρ the atoms per Å³ and w an element's weight, G(r) = Σ wᵢ·wⱼ·ρᵢⱼ(r)/(⟨w⟩²·r) − 4πr·ρ. Here ρ = 1/13.014. For X-rays w is taken as the atomic number, and for neutrons it is the natural element's scattering length in pymatgen's table. At 300 K, in 1/Å²:

| r (Å) | X-rays | neutrons |
| --- | --- | --- |
| 1.20 | −1.16 | −1.16 |
| 1.30 | −1.26 | −1.26 |
| 1.40 | −1.35 | −1.35 |
| 1.50 | −1.45 | −1.45 |
| 1.60 | −1.54 | −1.54 |
| 1.70 | −1.64 | −1.64 |
| 1.80 | −1.74 | −1.74 |
| 1.90 | −1.83 | −1.83 |
| 2.00 | −1.93 | −1.93 |
| 2.10 | −2.03 | −2.02 |
| 2.20 | −2.04 | −2.01 |
| 2.30 | −1.20 | −0.98 |
| 2.40 | 2.41 | 2.85 |
| 2.50 | 7.93 | 7.91 |
| 2.60 | 8.50 | 8.10 |
| 2.70 | 4.46 | 4.24 |
| 2.80 | 1.52 | 1.53 |
| 2.90 | 0.12 | 0.20 |
| 3.00 | −0.59 | −0.55 |
| 3.10 | −1.10 | −1.13 |
| 3.20 | −1.65 | −1.73 |
| 3.30 | −2.17 | −2.27 |
| 3.40 | −2.53 | −2.64 |
| 3.50 | −2.74 | −2.86 |
| 3.60 | −2.76 | −2.91 |
| 3.70 | −2.53 | −2.65 |
| 3.80 | −1.93 | −1.94 |
| 3.90 | −0.89 | −0.70 |
| 4.00 | 0.30 | 0.65 |
| 4.10 | 0.87 | 1.17 |
| 4.20 | 0.63 | 0.67 |
| 4.30 | 0.37 | 0.17 |
| 4.40 | 0.44 | 0.19 |
| 4.50 | 1.00 | 0.85 |
| 4.60 | 2.26 | 2.23 |
| 4.70 | 3.43 | 3.48 |
| 4.80 | 3.64 | 3.75 |
| 4.90 | 3.28 | 3.40 |
| 5.00 | 2.57 | 2.67 |
| 5.10 | 0.92 | 0.97 |
| 5.20 | −1.17 | −1.21 |
| 5.30 | −2.68 | −2.83 |
| 5.40 | −3.43 | −3.62 |
| 5.50 | −3.67 | −3.82 |
| 5.60 | −3.52 | −3.62 |
| 5.70 | −3.07 | −3.14 |
| 5.80 | −2.54 | −2.58 |
| 5.90 | −2.00 | −1.99 |
| 6.00 | −1.06 | −1.02 |
| 6.10 | 0.66 | 0.75 |
| 6.20 | 2.94 | 3.14 |
| 6.30 | 4.64 | 4.96 |
| 6.40 | 4.54 | 4.88 |
| 6.50 | 2.76 | 2.97 |
| 6.60 | 0.65 | 0.69 |
| 6.70 | −0.62 | −0.73 |
| 6.80 | −0.73 | −0.90 |
| 6.90 | −0.12 | −0.21 |
| 7.00 | 0.33 | 0.41 |
| 7.10 | 0.09 | 0.28 |
| 7.20 | −0.43 | −0.30 |
| 7.30 | −0.44 | −0.43 |
| 7.40 | 0.28 | 0.24 |
| 7.50 | 0.80 | 0.73 |
| 7.60 | −0.04 | −0.15 |
| 7.70 | −1.99 | −2.16 |
| 7.80 | −3.81 | −4.00 |
| 7.90 | −4.64 | −4.84 |
| 8.00 | −4.24 | −4.45 |

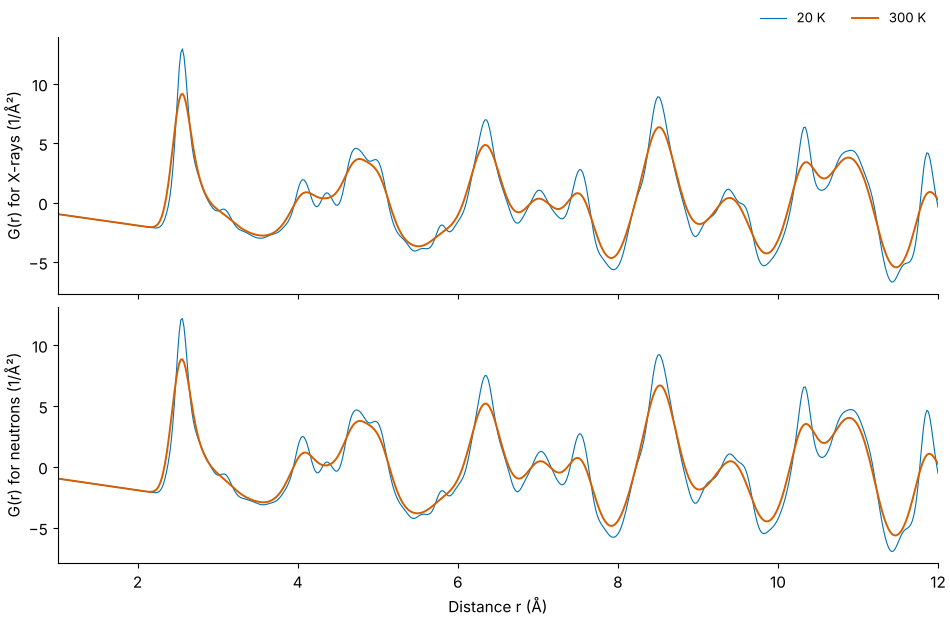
The reduced pair distribution function of F2 at 20 and 300 K, weighted for X-rays and for neutrons. The peaks' widths come from harmonic vibration alone, with no instrument's blur.

#### Kinetic energies and isotopes

An atom's kinetic energy K is half of its share of every mode's energy, and its mean force constant is its mass times its mean square angular frequency. K exceeds the classical 3kT/2 by an amount that, when hot, goes as the force constant over the mass, so among one element's sites the stiffest draws the heavy isotopes most. Modes too soft to count elsewhere are given their classical energy here. For a nominal isotope one unit heavier than the element's mean mass m, whether or not it has one, ln β = (K/kT − 3/2)/(m + 1), to first order in the mass. For the first site below at 300 K that is (44.654/25.852 − 1.5)/(28.09 + 1) = 7.82×10⁻³. Between two phases at equilibrium the difference of their 1000 ln β is the vibrational part of the fractionation, per thousand. In the heaviest elements the nucleus's size matters more.

| Element | Atoms | Nearest neighbour (Å) | K at 20 K (meV) | K at 300 K | K at 600 K | Force constant (N/m) | 1000 ln β at 300 K | At 600 K |
| --- | --- | --- | --- | --- | --- | --- | --- | --- |
| Si | 2 | 2.372 | 25.710 | 44.654 | 80.572 | 135 | 7.82 | 2.01 |
| Si | 2 | 2.395 | 24.839 | 44.243 | 80.355 | 126 | 7.27 | 1.86 |
| Si | 2 | 2.382 | 25.847 | 44.703 | 80.598 | 137 | 7.88 | 2.02 |
| Si | 2 | 2.418 | 24.097 | 43.921 | 80.186 | 118 | 6.84 | 1.75 |
| Cu | 1 | 2.491 | 13.658 | 40.559 | 78.456 | 91 | 1.07 | 0.27 |
| Cu | 1 | 2.480 | 13.295 | 40.524 | 78.439 | 89 | 1.05 | 0.26 |
| Cu | 2 | 2.408 | 13.037 | 40.482 | 78.418 | 87 | 1.02 | 0.26 |
| Cu | 2 | 2.372 | 13.065 | 40.501 | 78.429 | 88 | 1.03 | 0.26 |
| Cu | 2 | 2.395 | 13.818 | 40.689 | 78.524 | 98 | 1.15 | 0.29 |
| Cu | 2 | 2.435 | 13.144 | 40.475 | 78.414 | 87 | 1.02 | 0.26 |
| Cu | 2 | 2.500 | 12.843 | 40.360 | 78.355 | 81 | 0.95 | 0.24 |
| Cu | 2 | 2.418 | 12.879 | 40.425 | 78.389 | 84 | 0.99 | 0.25 |
| Cu | 2 | 2.407 | 13.273 | 40.513 | 78.434 | 89 | 1.04 | 0.26 |
| Cu | 2 | 2.483 | 13.857 | 40.646 | 78.500 | 95 | 1.12 | 0.28 |
| Cu | 1 | 2.532 | 12.026 | 40.249 | 78.299 | 75 | 0.88 | 0.22 |
| Cu | 1 | 2.507 | 12.874 | 40.423 | 78.387 | 84 | 0.99 | 0.25 |
| Zn | 2 | 2.503 | 12.527 | 40.442 | 78.399 | 88 | 0.97 | 0.25 |
| Zn | 2 | 2.496 | 13.272 | 40.536 | 78.444 | 92 | 1.02 | 0.26 |
| Zn | 2 | 2.502 | 12.467 | 40.395 | 78.374 | 85 | 0.94 | 0.24 |
| Zn | 2 | 2.485 | 11.844 | 40.230 | 78.290 | 76 | 0.85 | 0.21 |
| Zn | 2 | 2.537 | 14.090 | 40.648 | 78.500 | 98 | 1.09 | 0.28 |
| Zn | 2 | 2.520 | 14.306 | 40.717 | 78.536 | 102 | 1.13 | 0.29 |
| Zn | 2 | 2.572 | 13.342 | 40.430 | 78.389 | 87 | 0.96 | 0.24 |
| Zn | 2 | 2.514 | 14.177 | 40.678 | 78.516 | 100 | 1.11 | 0.28 |

### Limits

As a test, six supercells were drawn from the harmonic phonons' own distribution of displacements, with zero-point motion. This is the rms force that the harmonic constants miss in them, as a share of the whole, at the first of 100, 300 and 600 K where it passes 40%. The test's supercell is smaller than the phonons', and has harmonic constants of its own. A large share need not shift an element's mean frequency much.

| T (K) | All atoms of F2 | Si | Cu | Zn |
| --- | --- | --- | --- | --- |
| 600 | 47% | 36% | 53% | 43% |

The motion is harmonic, so the peaks are symmetric. These values have no error bar of their own. In F2 47% of the rms force at 600 K isn't harmonic, so its values at that temperature and above are rough.

## Optical properties of Zn4Cu5Si2 in polymorph F2

Values are for ordering F2-1 (C2) alone. It stands for 100% of this polymorph's weight at 300 K, which includes any orderings that have no DFT of their own.

#### Set-up

The cell has 44 atoms, and these vectors in Å, which fix the axes x, y and z and all fractional coordinates: a₁ = (0.0011, 0.0000, 5.6791); a₂ = (8.5545, -5.7531, 0.0030); a₃ = (8.5545, 5.7531, 0.0030). The ground state is that of r²SCAN+rVV10 in VASP, at 600 eV on a 6×4×4 mesh, with 444 valence electrons.

```
       N       E                     dE             d eps       ncg     rms          rms(c)
DAV:   1    -0.420423549302E+03   -0.42042E+03   -0.21418E+01 26704   0.353E+01    0.164E+01
DAV:   2    -0.419269187612E+03    0.11544E+01   -0.22011E+01 24840   0.453E+01    0.113E+01
DAV:   3    -0.418506316932E+03    0.76287E+00   -0.44375E+00 25904   0.253E+01    0.298E+00
DAV:   4    -0.418531474202E+03   -0.25157E-01   -0.47755E-01 25856   0.931E+00    0.248E+00
DAV:   5    -0.418532994369E+03   -0.15202E-02   -0.11751E-01 26000   0.492E+00    0.118E+00
DAV:   6    -0.418533072843E+03   -0.78474E-04   -0.46915E-02 27856   0.245E+00    0.432E-01
DAV:   7    -0.418533332558E+03   -0.25971E-03   -0.11884E-02 25416   0.142E+00    0.267E-01
DAV:   8    -0.418533586195E+03   -0.25364E-03   -0.39416E-03 26312   0.554E-01    0.156E-01
DAV:   9    -0.418533617963E+03   -0.31769E-04   -0.10123E-03 28296   0.316E-01    0.748E-02
DAV:  10    -0.418533658419E+03   -0.40455E-04   -0.18834E-04 26000   0.146E-01    0.397E-02
DAV:  11    -0.418533673613E+03   -0.15194E-04   -0.53996E-05 15808   0.954E-02    0.226E-02
DAV:  12    -0.418533680202E+03   -0.65895E-05   -0.11307E-05 10680   0.611E-02
   1 F= -.41853368E+03 E0= -.41851468E+03  d E =-.379942E-01
```

Its density was then held while many empty bands were found on other meshes. ε₂ is the sum of the squared dipoles of all the vertical transitions at each energy, broadened by Gaussians of 0.2 eV, and ε₁ follows from it by the Kramers–Kronig relation. This treats electrons and holes as independent, so it has no excitons, no local fields and no transitions that need a phonon. These are the optical run's main settings.

```
ENCUT = 600
NBANDS = 387
ISMEAR = 0
SIGMA = 0.2
METAGGA = R2SCAN
LUSE_VDW = True
BPARAM = 11.95
CPARAM = 0.0093
ICHARG = 11
LOPTICS = True
OMEGAMAX = 120
NEDOS = 12001
CSHIFT = 0.01
```

#### Convergence

Bands cross the Fermi level, so there is no gap, and the free electrons screen light with a plasma energy ωp, which their velocities at the Fermi level set. The run has no spin. Magnetic order or a larger cell, which it doesn't allow, could open a gap. A run is complete up to its top band's lowest level, measured from the Fermi level, and VASP rounds the number of bands up to suit its processors.

On the 4×3×3 mesh VASP gives this tensor of ωp², in eV²:

```
 plasma frequency squared (from intraband transitions)
      18.012      -0.000      -0.575
      -0.000      14.033       0.000
      -0.575       0.000      11.709
```

On the 5×3×3 mesh VASP gives this tensor of ωp², in eV²:

```
 plasma frequency squared (from intraband transitions)
      12.852      -0.000      -0.337
      -0.000      14.705       0.000
      -0.337       0.000      41.991
```

On the 6×3×3 mesh VASP gives this tensor of ωp², in eV²:

```
 plasma frequency squared (from intraband transitions)
      14.999      -0.000       0.143
      -0.000      10.112      -0.000
       0.143      -0.000      14.799
```

| Mesh | Distinct points | Bands | Complete to (eV) | ωp² along x (eV²) | Along y | Along z |
| --- | --- | --- | --- | --- | --- | --- |
| 4×3×3 | 14 | 400 | 21.03 | 18.01 | 14.03 | 11.71 |
| 5×3×3 | 16 | 400 | 20.87 | 12.85 | 14.71 | 41.99 |
| 6×3×3 | 20 | 400 | 21.06 | 15.00 | 10.11 | 14.80 |

A metal's sums are rough, so the meshes are averaged. The free electrons add −ωp² / (ω (ω + iγ)) to the tensor, with an assumed damping γ of 0.1 eV. VASP's mean ωp² is 17.024 eV², whose root is 4.13 eV. That is rough, and its filling is smeared by 0.2 eV. The calculation of the carriers, which interpolates the bands to a far denser mesh, gave principal plasma energies of 3.375, 3.867 and 4.118 eV. Those are used from here on, along their own axes: 3.375 eV along (1.00, 0.00, 0.06), 3.867 eV along (-0.06, 0.00, 1.00) and 4.118 eV along (0.00, 1.00, 0.00).

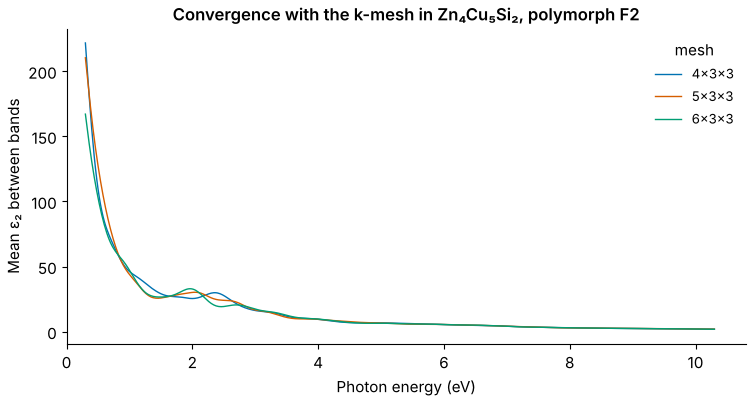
The mean ε₂ of transitions between bands on each k-mesh, as calculated, with no shift and no further smoothing.

#### The spectrum

 These are rows of VASP's imaginary part, every 0.1 eV and then every 0.5, on the 6×3×3 mesh, which has only the transitions between bands.

```
  frequency dependent IMAGINARY DIELECTRIC FUNCTION (independent particle, no local field effects) density-density
     E(ev)      X         Y         Z
    0.100000   94.317452  124.378030  226.974511
    0.200000  112.659030  179.876433  290.119197
    0.300000   80.297430  186.588221  234.341155
    0.400000   51.135470  180.693352  160.901692
    0.500000   40.129824  160.567678  108.294742
    0.600000   40.706012  125.852234   79.907499
    0.700000   45.609027   93.935671   65.247029
    0.800000   50.448411   74.212630   55.943917
    0.900000   53.216786   60.591678   49.159530
    1.000000   52.711704   47.276517   41.708939
    1.100000   48.594926   35.378031   33.877823
    1.200000   42.297857   27.157402   28.351825
    1.300000   36.532143   23.231343   25.750661
    1.400000   33.003393   22.818120   24.752917
    1.500000   31.592375   24.080091   24.012498
    1.600000   31.886884   25.418513   23.469735
    1.700000   33.436532   26.730807   24.000966
    1.800000   35.072461   29.046077   26.399348
    1.900000   35.514760   32.066747   29.613118
    2.000000   34.120523   33.479411   30.680560
    2.100000   30.899389   31.566835   28.122292
    2.200000   26.458274   27.159387   23.689890
    2.300000   22.048270   22.684933   20.270667
    2.400000   19.242124   19.896618   19.256554
    2.500000   18.811255   19.047524   19.993520
    2.600000   19.861038   19.342919   21.024955
    2.700000   20.584486   19.580978   21.417310
    2.800000   19.973307   18.944050   21.116513
    2.900000   18.376356   17.561064   20.286910
    3.000000   16.725531   16.309188   18.856577
    3.100000   15.620608   15.758971   17.140947
    3.200000   14.889537   15.559645   15.950483
    3.300000   14.026634   15.039559   15.370636
    3.400000   12.871864   13.957289   14.604743
    3.500000   11.650260   12.617718   13.346294
    3.600000   10.662539   11.431968   12.080302
    3.700000   10.197676   10.552487   11.119022
    3.800000   10.311932    9.959269   10.387637
    3.900000   10.481829    9.601960    9.871241
    4.000000   10.093122    9.351568    9.578055
    4.100000    9.183379    9.032514    9.331688
    4.200000    8.204319    8.569560    8.925233
    4.300000    7.487767    8.003273    8.334241
    4.400000    7.126012    7.425603    7.685550
    4.500000    7.015357    6.913778    7.123324
    4.600000    6.925940    6.511787    6.724010
    4.700000    6.709946    6.293803    6.505699
    4.800000    6.454343    6.319240    6.446481
    4.900000    6.339962    6.482473    6.448764
    5.000000    6.404792    6.578280    6.385382
    5.100000    6.466867    6.513657    6.231652
    5.200000    6.324757    6.354586    6.087807
    5.300000    6.012664    6.204626    6.063194
    5.400000    5.738399    6.084432    6.159249
    5.500000    5.656929    5.961199    6.259558
    5.600000    5.763120    5.824243    6.230075
    5.700000    5.918600    5.685392    6.025949
    5.800000    5.972549    5.556495    5.735468
    5.900000    5.863332    5.432720    5.497301
    6.000000    5.658935    5.281990    5.356647
    6.100000    5.509115    5.116516    5.261788
    6.200000    5.481574    5.018501    5.170871
    6.300000    5.492624    5.015556    5.090925
    6.400000    5.427214    5.014083    5.022786
    6.500000    5.257799    4.917797    4.951227
    6.600000    5.031776    4.755293    4.875999
    6.700000    4.805260    4.605215    4.786494
    6.800000    4.590851    4.465626    4.649559
    6.900000    4.361048    4.281689    4.446516
    7.000000    4.111781    4.049421    4.197074
    7.100000    3.871610    3.838324    3.944807
    7.200000    3.668090    3.697428    3.725783
    7.300000    3.522258    3.598667    3.555483
    7.400000    3.425373    3.506400    3.433318
    7.500000    3.328003    3.422749    3.338121
    7.600000    3.203618    3.345338    3.239955
    7.700000    3.080864    3.260766    3.136649
    7.800000    2.994131    3.174241    3.049387
    7.900000    2.951733    3.090618    2.977829
    8.000000    2.944647    2.999455    2.901343
    8.100000    2.936840    2.899593    2.823448
    8.200000    2.877610    2.807556    2.762943
    8.300000    2.765679    2.731560    2.706724
    8.400000    2.655259    2.653643    2.634949
    8.500000    2.586660    2.555620    2.570911
    8.600000    2.553306    2.457736    2.542326
    8.700000    2.534310    2.402403    2.539804
    8.800000    2.517670    2.395709    2.542704
    8.900000    2.492648    2.403518    2.534622
    9.000000    2.446611    2.393614    2.499425
    9.100000    2.381401    2.349216    2.431756
    9.200000    2.323289    2.280513    2.348887
    9.300000    2.292706    2.226195    2.283850
    9.400000    2.278924    2.207463    2.253407
    9.500000    2.260870    2.203545    2.242236
    9.600000    2.230472    2.186899    2.225037
    9.700000    2.195632    2.148185    2.191081
    9.800000    2.167339    2.094451    2.141503
    9.900000    2.140166    2.041643    2.072906
   10.000000    2.097963    1.986661    1.983095
   10.100000    2.034225    1.914672    1.890629
   10.200000    1.956241    1.835967    1.823012
   10.300000    1.879273    1.772636    1.790124
   10.500000    1.771000    1.717429    1.780536
   11.000000    1.640583    1.615607    1.619967
   11.500000    1.533573    1.474480    1.444677
   12.000000    1.328589    1.318407    1.266128
   12.500000    1.175726    1.178331    1.171755
   13.000000    1.135787    1.079920    1.147682
   13.500000    1.096271    1.033071    1.031722
   14.000000    0.959534    0.980426    1.000963
   14.500000    0.962179    0.922919    0.904997
   15.000000    0.858875    0.922692    0.884365
   15.500000    0.875080    0.839205    0.828097
   16.000000    0.763920    0.800057    0.828315
   16.500000    0.756990    0.740503    0.763119
   17.000000    0.693900    0.717672    0.696418
   17.500000    0.697826    0.743626    0.720253
   18.000000    0.707523    0.684148    0.698023
   18.500000    0.665548    0.640905    0.654235
   19.000000    0.564430    0.568921    0.566708
   19.500000    0.523909    0.554500    0.522657
   20.000000    0.550266    0.566129    0.564825
   20.500000    0.569928    0.544112    0.564158
```

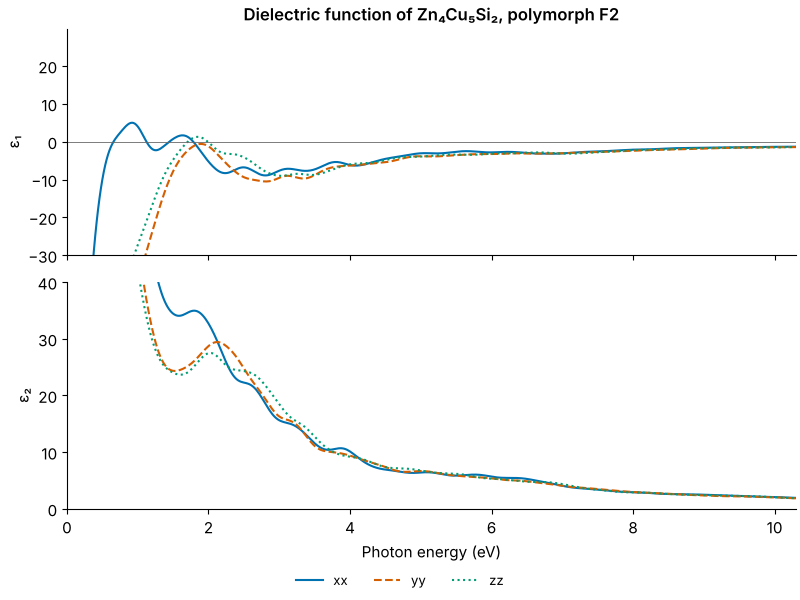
The real (top) and imaginary (bottom) diagonal parts of the dielectric tensor from independent transitions in r²SCAN+rVV10, with the free electrons' term. It is drawn from 0.1 eV, with the scales cut.

The table gives the tensor that results, in the axes above, each value as a mean over 0.02 eV. The complex index is n + ik = √ε, the absorption coefficient is α = 4πk/λ, and the reflectance face on is |(√ε − 1)/(√ε + 1)|². In the table n, k and α are those of the mean of the tensor's diagonal, and R is the mean over its three principal polarisations.

| Energy (eV) | ε₁ xx | ε₁ yy | ε₁ zz | ε₂ xx | ε₂ yy | ε₂ zz | n | k | α (1/µm) | R (%) |
| --- | --- | --- | --- | --- | --- | --- | --- | --- | --- | --- |
| 0.2 | -114.88 | -138.53 | -130.01 | 234.87 | 434.35 | 465.00 | 11.647 | 16.231 | 32.90 | 89.0 |
| 0.3 | -50.92 | -84.91 | -122.78 | 143.61 | 298.14 | 301.74 | 9.386 | 13.202 | 40.14 | 86.2 |
| 0.4 | -24.80 | -77.60 | -111.02 | 101.77 | 222.44 | 190.85 | 7.573 | 11.335 | 45.96 | 84.0 |
| 0.5 | -10.04 | -77.33 | -84.03 | 80.72 | 167.58 | 125.69 | 6.325 | 9.856 | 49.95 | 82.0 |
| 0.6 | -2.36 | -71.57 | -61.05 | 69.42 | 123.29 | 93.73 | 5.503 | 8.676 | 52.76 | 80.0 |
| 0.7 | 1.16 | -60.16 | -48.36 | 61.92 | 93.26 | 75.37 | 4.949 | 7.764 | 55.08 | 78.3 |
| 0.8 | 3.41 | -50.98 | -39.83 | 56.29 | 74.45 | 61.04 | 4.534 | 7.049 | 57.16 | 76.8 |
| 0.9 | 4.93 | -44.35 | -32.76 | 53.25 | 59.59 | 50.48 | 4.210 | 6.464 | 58.97 | 75.6 |
| 1.0 | 4.00 | -37.44 | -27.33 | 51.95 | 47.46 | 42.23 | 3.945 | 5.985 | 60.66 | 74.5 |
| 1.1 | 0.78 | -30.57 | -22.26 | 49.48 | 38.56 | 35.24 | 3.692 | 5.566 | 62.05 | 73.2 |
| 1.2 | -1.88 | -24.14 | -17.05 | 44.68 | 31.99 | 29.98 | 3.463 | 5.133 | 62.43 | 71.2 |
| 1.3 | -2.07 | -17.91 | -12.09 | 39.56 | 27.49 | 26.62 | 3.340 | 4.674 | 61.59 | 68.2 |
| 1.4 | -0.72 | -12.31 | -7.95 | 36.12 | 25.12 | 24.87 | 3.358 | 4.274 | 60.65 | 64.8 |
| 1.5 | 0.71 | -7.85 | -4.80 | 34.44 | 24.34 | 24.00 | 3.457 | 3.991 | 60.68 | 61.9 |
| 1.6 | 1.58 | -4.65 | -2.25 | 34.07 | 24.50 | 23.66 | 3.584 | 3.823 | 62.00 | 60.0 |
| 1.7 | 1.33 | -2.46 | -0.15 | 34.57 | 25.11 | 24.02 | 3.706 | 3.764 | 64.85 | 59.1 |
| 1.8 | -0.35 | -1.08 | 1.10 | 34.96 | 26.10 | 25.15 | 3.783 | 3.798 | 69.29 | 59.2 |
| 1.9 | -2.83 | -0.62 | 1.07 | 34.35 | 27.42 | 26.58 | 3.786 | 3.889 | 74.90 | 60.0 |
| 2.0 | -5.26 | -1.25 | -0.18 | 32.70 | 28.70 | 27.45 | 3.706 | 3.996 | 81.00 | 61.0 |
| 2.1 | -7.20 | -2.85 | -1.90 | 30.25 | 29.40 | 27.14 | 3.551 | 4.073 | 86.70 | 61.9 |
| 2.2 | -8.24 | -4.82 | -3.00 | 27.30 | 29.14 | 25.90 | 3.363 | 4.082 | 91.01 | 62.3 |
| 2.3 | -8.09 | -6.66 | -3.24 | 24.54 | 28.17 | 24.85 | 3.205 | 4.034 | 94.03 | 62.3 |
| 2.4 | -7.24 | -8.26 | -3.45 | 22.84 | 26.68 | 24.47 | 3.094 | 3.986 | 96.96 | 62.1 |
| 2.5 | -6.79 | -9.39 | -4.13 | 22.27 | 24.78 | 24.30 | 2.996 | 3.968 | 100.56 | 62.2 |
| 2.6 | -7.38 | -9.95 | -5.24 | 21.83 | 22.88 | 23.97 | 2.879 | 3.976 | 104.78 | 62.7 |
| 2.7 | -8.41 | -10.29 | -6.62 | 20.59 | 21.18 | 23.17 | 2.720 | 3.979 | 108.90 | 63.4 |
| 2.8 | -8.92 | -10.52 | -7.83 | 18.62 | 19.42 | 21.81 | 2.533 | 3.938 | 111.76 | 63.9 |
| 2.9 | -8.52 | -10.29 | -8.63 | 16.73 | 17.60 | 20.17 | 2.366 | 3.840 | 112.86 | 63.8 |
| 3.0 | -7.68 | -9.54 | -9.01 | 15.61 | 16.29 | 18.45 | 2.256 | 3.719 | 113.09 | 63.1 |
| 3.1 | -7.18 | -9.03 | -8.91 | 15.18 | 15.74 | 16.87 | 2.194 | 3.631 | 114.09 | 62.4 |
| 3.2 | -7.29 | -9.24 | -8.58 | 14.78 | 15.24 | 15.76 | 2.125 | 3.590 | 116.42 | 62.4 |
| 3.3 | -7.61 | -9.68 | -8.52 | 13.96 | 14.11 | 14.99 | 2.016 | 3.559 | 119.05 | 62.9 |
| 3.4 | -7.70 | -9.61 | -8.74 | 12.78 | 12.50 | 14.02 | 1.875 | 3.493 | 120.38 | 63.4 |
| 3.5 | -7.33 | -8.84 | -8.77 | 11.56 | 11.09 | 12.72 | 1.748 | 3.372 | 119.62 | 63.0 |
| 3.6 | -6.55 | -7.81 | -8.37 | 10.68 | 10.32 | 11.46 | 1.678 | 3.224 | 117.64 | 61.8 |
| 3.7 | -5.73 | -7.04 | -7.74 | 10.40 | 10.06 | 10.49 | 1.664 | 3.099 | 116.23 | 60.1 |
| 3.8 | -5.37 | -6.63 | -7.06 | 10.58 | 9.92 | 9.81 | 1.671 | 3.024 | 116.47 | 59.0 |
| 3.9 | -5.67 | -6.44 | -6.44 | 10.64 | 9.70 | 9.41 | 1.659 | 2.989 | 118.15 | 58.6 |
| 4.0 | -6.18 | -6.32 | -6.00 | 10.10 | 9.37 | 9.19 | 1.613 | 2.961 | 120.05 | 58.6 |
| 4.1 | -6.32 | -6.19 | -5.79 | 9.16 | 8.97 | 8.99 | 1.550 | 2.916 | 121.16 | 58.7 |
| 4.2 | -6.05 | -6.01 | -5.70 | 8.25 | 8.55 | 8.67 | 1.489 | 2.852 | 121.40 | 58.4 |
| 4.3 | -5.55 | -5.81 | -5.58 | 7.57 | 8.17 | 8.21 | 1.438 | 2.777 | 121.02 | 57.9 |
| 4.4 | -5.01 | -5.64 | -5.29 | 7.15 | 7.79 | 7.71 | 1.400 | 2.697 | 120.27 | 57.0 |
| 4.5 | -4.55 | -5.45 | -4.88 | 6.91 | 7.36 | 7.35 | 1.376 | 2.618 | 119.39 | 55.9 |
| 4.6 | -4.21 | -5.12 | -4.48 | 6.74 | 6.91 | 7.18 | 1.365 | 2.543 | 118.58 | 54.7 |
| 4.7 | -3.93 | -4.66 | -4.21 | 6.55 | 6.59 | 7.12 | 1.364 | 2.476 | 117.93 | 53.4 |
| 4.8 | -3.62 | -4.20 | -4.08 | 6.37 | 6.51 | 7.07 | 1.374 | 2.419 | 117.71 | 52.2 |
| 4.9 | -3.29 | -3.92 | -4.02 | 6.32 | 6.59 | 6.95 | 1.390 | 2.382 | 118.30 | 51.1 |
| 5.0 | -3.08 | -3.86 | -3.96 | 6.39 | 6.65 | 6.75 | 1.396 | 2.363 | 119.73 | 50.6 |
| 5.1 | -3.06 | -3.90 | -3.83 | 6.44 | 6.58 | 6.54 | 1.387 | 2.350 | 121.46 | 50.5 |
| 5.2 | -3.11 | -3.91 | -3.67 | 6.33 | 6.38 | 6.37 | 1.365 | 2.329 | 122.77 | 50.4 |
| 5.3 | -3.07 | -3.83 | -3.52 | 6.10 | 6.15 | 6.28 | 1.344 | 2.297 | 123.41 | 50.1 |
| 5.4 | -2.89 | -3.69 | -3.43 | 5.90 | 5.97 | 6.23 | 1.333 | 2.262 | 123.83 | 49.5 |
| 5.5 | -2.67 | -3.57 | -3.43 | 5.84 | 5.84 | 6.17 | 1.331 | 2.235 | 124.60 | 48.9 |
| 5.6 | -2.53 | -3.46 | -3.48 | 5.91 | 5.73 | 6.04 | 1.328 | 2.218 | 125.90 | 48.6 |
| 5.7 | -2.54 | -3.37 | -3.50 | 6.00 | 5.63 | 5.82 | 1.318 | 2.207 | 127.52 | 48.6 |
| 5.8 | -2.66 | -3.31 | -3.43 | 6.01 | 5.56 | 5.58 | 1.301 | 2.197 | 129.15 | 48.7 |
| 5.9 | -2.80 | -3.29 | -3.29 | 5.88 | 5.48 | 5.40 | 1.279 | 2.183 | 130.54 | 48.7 |
| 6.0 | -2.84 | -3.29 | -3.17 | 5.67 | 5.35 | 5.30 | 1.258 | 2.164 | 131.58 | 48.6 |
| 6.1 | -2.78 | -3.25 | -3.11 | 5.50 | 5.20 | 5.24 | 1.240 | 2.141 | 132.39 | 48.4 |
| 6.2 | -2.71 | -3.17 | -3.09 | 5.44 | 5.07 | 5.14 | 1.230 | 2.122 | 133.33 | 48.1 |
| 6.3 | -2.73 | -3.10 | -3.06 | 5.44 | 5.01 | 5.01 | 1.221 | 2.111 | 134.78 | 48.0 |
| 6.4 | -2.85 | -3.11 | -3.01 | 5.40 | 4.96 | 4.88 | 1.205 | 2.108 | 136.71 | 48.2 |
| 6.5 | -3.00 | -3.15 | -2.94 | 5.26 | 4.84 | 4.77 | 1.179 | 2.103 | 138.54 | 48.6 |
| 6.6 | -3.11 | -3.17 | -2.87 | 5.04 | 4.68 | 4.73 | 1.152 | 2.092 | 139.92 | 48.9 |
| 6.7 | -3.16 | -3.15 | -2.86 | 4.81 | 4.53 | 4.72 | 1.126 | 2.080 | 141.23 | 49.1 |
| 6.8 | -3.19 | -3.13 | -2.94 | 4.57 | 4.39 | 4.68 | 1.097 | 2.071 | 142.75 | 49.5 |
| 6.9 | -3.18 | -3.12 | -3.05 | 4.31 | 4.23 | 4.55 | 1.060 | 2.060 | 144.05 | 50.1 |
| 7.0 | -3.11 | -3.08 | -3.14 | 4.04 | 4.04 | 4.35 | 1.018 | 2.037 | 144.50 | 50.5 |
| 7.1 | -2.98 | -2.99 | -3.17 | 3.82 | 3.88 | 4.11 | 0.983 | 2.003 | 144.14 | 50.5 |
| 7.2 | -2.84 | -2.89 | -3.13 | 3.67 | 3.77 | 3.86 | 0.958 | 1.967 | 143.56 | 50.3 |
| 7.3 | -2.72 | -2.83 | -3.03 | 3.57 | 3.69 | 3.64 | 0.938 | 1.935 | 143.15 | 49.9 |
| 7.4 | -2.64 | -2.80 | -2.90 | 3.48 | 3.58 | 3.47 | 0.921 | 1.905 | 142.90 | 49.7 |
| 7.5 | -2.59 | -2.75 | -2.80 | 3.37 | 3.46 | 3.36 | 0.904 | 1.878 | 142.77 | 49.4 |
| 7.6 | -2.52 | -2.69 | -2.72 | 3.24 | 3.35 | 3.23 | 0.885 | 1.851 | 142.56 | 49.3 |
| 7.7 | -2.43 | -2.63 | -2.63 | 3.12 | 3.24 | 3.09 | 0.866 | 1.819 | 141.97 | 49.0 |
| 7.8 | -2.32 | -2.56 | -2.49 | 3.02 | 3.13 | 2.97 | 0.853 | 1.784 | 141.01 | 48.4 |
| 7.9 | -2.21 | -2.48 | -2.34 | 2.96 | 3.03 | 2.91 | 0.848 | 1.751 | 140.16 | 47.6 |
| 8.0 | -2.13 | -2.40 | -2.24 | 2.92 | 2.95 | 2.89 | 0.847 | 1.725 | 139.86 | 47.0 |
| 8.1 | -2.08 | -2.33 | -2.19 | 2.88 | 2.87 | 2.87 | 0.843 | 1.706 | 140.04 | 46.5 |
| 8.2 | -2.05 | -2.25 | -2.16 | 2.81 | 2.82 | 2.83 | 0.835 | 1.688 | 140.32 | 46.3 |
| 8.3 | -1.99 | -2.20 | -2.13 | 2.71 | 2.77 | 2.76 | 0.823 | 1.669 | 140.38 | 46.1 |
| 8.4 | -1.90 | -2.16 | -2.08 | 2.63 | 2.71 | 2.67 | 0.812 | 1.645 | 140.06 | 45.8 |
| 8.5 | -1.81 | -2.12 | -2.01 | 2.60 | 2.64 | 2.59 | 0.805 | 1.620 | 139.59 | 45.2 |
| 8.6 | -1.74 | -2.07 | -1.93 | 2.58 | 2.56 | 2.54 | 0.802 | 1.598 | 139.28 | 44.7 |
| 8.7 | -1.69 | -2.01 | -1.86 | 2.57 | 2.50 | 2.50 | 0.799 | 1.579 | 139.21 | 44.2 |
| 8.8 | -1.67 | -1.95 | -1.80 | 2.55 | 2.44 | 2.47 | 0.796 | 1.562 | 139.28 | 43.8 |
| 8.9 | -1.65 | -1.89 | -1.74 | 2.52 | 2.39 | 2.44 | 0.792 | 1.546 | 139.45 | 43.5 |
| 9.0 | -1.63 | -1.84 | -1.71 | 2.47 | 2.34 | 2.42 | 0.787 | 1.532 | 139.72 | 43.2 |
| 9.1 | -1.61 | -1.79 | -1.68 | 2.42 | 2.29 | 2.39 | 0.781 | 1.518 | 139.97 | 43.0 |
| 9.2 | -1.58 | -1.73 | -1.66 | 2.37 | 2.25 | 2.36 | 0.774 | 1.501 | 140.00 | 42.7 |
| 9.3 | -1.54 | -1.67 | -1.62 | 2.33 | 2.21 | 2.31 | 0.770 | 1.484 | 139.89 | 42.3 |
| 9.4 | -1.51 | -1.62 | -1.59 | 2.30 | 2.20 | 2.28 | 0.769 | 1.471 | 140.11 | 41.9 |
| 9.5 | -1.49 | -1.60 | -1.56 | 2.26 | 2.19 | 2.26 | 0.765 | 1.462 | 140.79 | 41.7 |
| 9.6 | -1.48 | -1.59 | -1.55 | 2.21 | 2.15 | 2.24 | 0.757 | 1.454 | 141.50 | 41.8 |
| 9.7 | -1.45 | -1.57 | -1.55 | 2.16 | 2.10 | 2.20 | 0.747 | 1.443 | 141.88 | 41.8 |
| 9.8 | -1.42 | -1.54 | -1.55 | 2.12 | 2.06 | 2.16 | 0.738 | 1.430 | 142.06 | 41.7 |
| 9.9 | -1.39 | -1.50 | -1.55 | 2.09 | 2.03 | 2.10 | 0.730 | 1.419 | 142.38 | 41.7 |
| 10.0 | -1.38 | -1.49 | -1.54 | 2.06 | 2.00 | 2.02 | 0.720 | 1.409 | 142.81 | 41.8 |
| 10.1 | -1.37 | -1.49 | -1.50 | 2.02 | 1.96 | 1.95 | 0.707 | 1.397 | 142.98 | 41.9 |
| 10.2 | -1.36 | -1.48 | -1.44 | 1.97 | 1.90 | 1.90 | 0.695 | 1.382 | 142.87 | 41.9 |
| 10.5 | -1.28 | -1.36 | -1.34 | 1.81 | 1.71 | 1.81 | 0.666 | 1.331 | 141.61 | 41.4 |
| 11.0 | -1.13 | -1.11 | -1.22 | 1.61 | 1.61 | 1.58 | 0.640 | 1.249 | 139.24 | 39.7 |
| 11.5 | -0.97 | -1.11 | -1.09 | 1.51 | 1.49 | 1.41 | 0.613 | 1.197 | 139.55 | 39.2 |
| 12.0 | -0.87 | -0.97 | -0.89 | 1.33 | 1.31 | 1.28 | 0.584 | 1.119 | 136.15 | 37.9 |
| 12.5 | -0.74 | -0.79 | -0.74 | 1.22 | 1.17 | 1.17 | 0.571 | 1.041 | 131.93 | 35.7 |
| 13.0 | -0.62 | -0.67 | -0.61 | 1.14 | 1.10 | 1.20 | 0.581 | 0.985 | 129.77 | 33.1 |
| 13.5 | -0.57 | -0.56 | -0.61 | 1.07 | 1.02 | 1.03 | 0.552 | 0.942 | 128.83 | 33.0 |
| 14.0 | -0.41 | -0.47 | -0.46 | 0.96 | 0.97 | 0.96 | 0.555 | 0.869 | 123.37 | 30.1 |
| 14.5 | -0.37 | -0.39 | -0.37 | 0.99 | 0.95 | 0.92 | 0.569 | 0.836 | 122.87 | 28.0 |
| 15.0 | -0.32 | -0.32 | -0.31 | 0.88 | 0.91 | 0.91 | 0.564 | 0.798 | 121.32 | 26.8 |
| 15.5 | -0.27 | -0.31 | -0.28 | 0.85 | 0.84 | 0.81 | 0.546 | 0.763 | 119.90 | 26.6 |
| 16.0 | -0.19 | -0.22 | -0.19 | 0.75 | 0.77 | 0.80 | 0.548 | 0.707 | 114.63 | 24.3 |
| 16.5 | -0.12 | -0.14 | -0.13 | 0.77 | 0.76 | 0.77 | 0.569 | 0.675 | 112.94 | 22.0 |
| 17.0 | -0.09 | -0.11 | -0.11 | 0.71 | 0.73 | 0.72 | 0.557 | 0.644 | 111.01 | 21.5 |
| 17.5 | -0.03 | -0.08 | -0.05 | 0.70 | 0.74 | 0.72 | 0.579 | 0.621 | 110.11 | 19.5 |
| 18.0 | -0.01 | -0.07 | -0.06 | 0.70 | 0.67 | 0.69 | 0.566 | 0.606 | 110.61 | 19.7 |
| 18.5 | -0.02 | -0.03 | -0.04 | 0.65 | 0.64 | 0.64 | 0.553 | 0.579 | 108.63 | 19.5 |
| 19.0 | 0.01 | 0.00 | -0.02 | 0.58 | 0.59 | 0.58 | 0.537 | 0.544 | 104.71 | 19.2 |
| 19.5 | 0.09 | 0.05 | 0.07 | 0.53 | 0.57 | 0.53 | 0.556 | 0.489 | 96.69 | 16.4 |
| 20.0 | 0.13 | 0.06 | 0.11 | 0.54 | 0.55 | 0.55 | 0.575 | 0.478 | 96.81 | 15.1 |
| 20.5 | 0.16 | 0.11 | 0.12 | 0.55 | 0.52 | 0.55 | 0.586 | 0.462 | 96.06 | 14.1 |

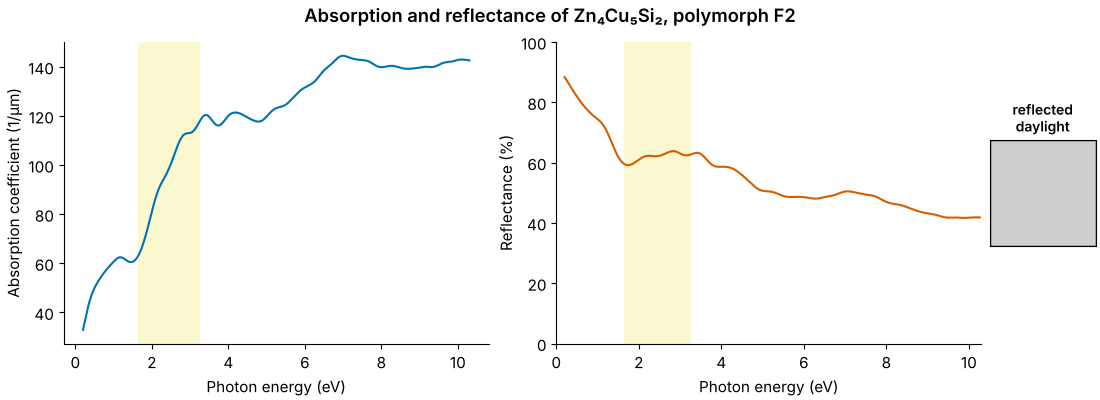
The absorption coefficient of the mean permittivity (left), and the reflectance face on as a mean over polarisations, smoothed by 0.05 eV (middle). Yellow marks the visible range. The square is the colour of reflected daylight.

Reflected daylight has the CIELAB coordinates L* 83, a* 0, b* -1, which is light grey.

#### Energy loss and films

A fast electron loses energy in proportion to −Im(1/ε), which peaks at a plasmon, where ε₁ passes through zero. A peak at which ε₁ stays far from zero comes from transitions between bands, and the main plasmon can lie above the range shown. Local fields, which are left out, move such peaks. The curve is highest near the end of its range, and isn't reliable there, since local fields can damp such a rise strongly and the calculated bands are running out.

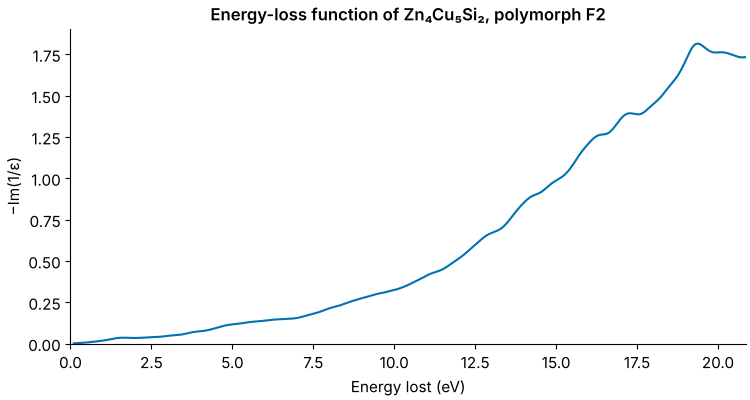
The loss function of the mean permittivity, as fast electrons would see it at small angles, smoothed by 0.1 eV.

A free-standing film of thickness d passes the share |(1 − r²) e^(iδ) / (1 − r² e^(2iδ))|² of the light, with r = (√ε − 1)/(√ε + 1) and δ = 2π √ε d/λ. The table gives it in %, for the mean permittivity.

| Wavelength (nm) | 5 nm | 20 nm | 50 nm |
| --- | --- | --- | --- |
| 193 | 46.8 | 6.6 | 0.1 |
| 248 | 47.1 | 7.9 | 0.2 |
| 355 | 39.4 | 5.5 | 0.2 |
| 405 | 35.4 | 5.0 | 0.2 |
| 486 | 31.5 | 4.7 | 0.2 |
| 589 | 31.6 | 5.3 | 0.4 |
| 656 | 34.4 | 6.5 | 0.8 |
| 1064 | 40.4 | 8.2 | 1.1 |
| 1550 | 35.5 | 6.5 | 0.9 |
| 2500 | 29.8 | 4.9 | 0.8 |

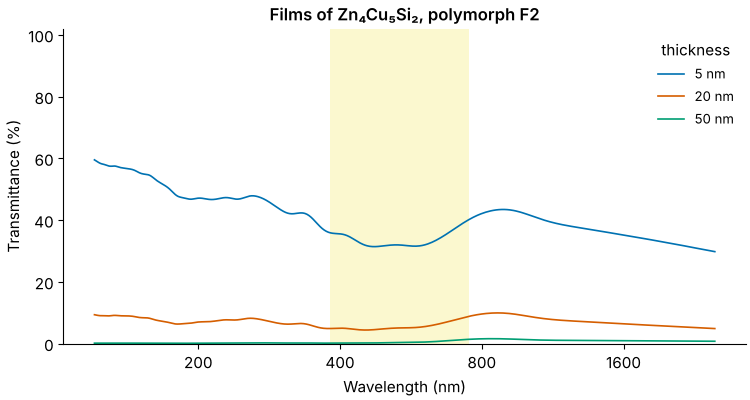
The transmittance of free-standing films of fine grains. Yellow marks the visible range.

#### Error bars

Each value was found again on each mesh alone. Its error bar is their standard deviation. The meshes are close to each other, and all have the same count along a₂ and a₃, so that covers only part of the sampling's error, and not the smearing, the functional or the assumed damping. Every mesh has the carriers' plasma energies, whose own error is left out.

|  | Value | 4×3×3 | 5×3×3 | 6×3×3 | ± |
| --- | --- | --- | --- | --- | --- |
| Plasma edge along x, where ε₁ first rises through zero (eV) | 0.66 | 0.88 | 0.38 | 0.54 | 0.25 |
| Plasma edge along y, where ε₁ first rises through zero (eV) | 19.03 | 1.87 | 19.24 | 1.70 | 10.08 |
| Plasma edge along z, where ε₁ first rises through zero (eV) | 1.71 | 2.09 | 1.43 | 1.66 | 0.33 |
| Reflectance at 193 nm (%) | 48.3 | 48.7 | 48.7 | 47.5 | 0.7 |
| Reflectance at 450 nm (%) | 63.7 | 66.3 | 64.7 | 60.1 | 3.2 |
| Reflectance at 589 nm (%) | 61.9 | 58.0 | 62.5 | 65.1 | 3.6 |
| Reflectance at 1550 nm (%) | 76.8 | 76.3 | 78.9 | 75.0 | 2.0 |

#### Limits

n, k, α, the loss function and the films use the plain mean of ε, which is rough wherever ε₁ has unlike signs along the axes.

## Fermi surface and conduction of Zn4Cu5Si2 (F2)

The bands are VASP's, in r²SCAN, with a Hubbard U where the polymorph has one.

The values are those of state F2-1, which stands for the polymorph.

The cell, in Å, is the one relaxed in r²SCAN+rVV10, with 44 atoms. Tensors are in its Cartesian frame.

```
    0.0011     0.0000     5.6791
    8.5545    -5.7531     0.0030
    8.5545     5.7531     0.0030
```

The density was found in r²SCAN without spin polarisation or U, in VASP, with plane waves to 500 eV on a 6×4×4 mesh. The levels were then calculated on a 12×8×8 mesh, at 222 distinct points, and BoltzTraP2's Fourier series carried them to a 99×55×55 one. These are the levels of the 8 bands that come nearest to the Fermi level, in eV from VASP's value of it, at the 120 points where one is nearest.

| k | Band 217 | Band 218 | Band 219 | Band 220 | Band 221 | Band 222 | Band 223 | Band 224 |
| --- | --- | --- | --- | --- | --- | --- | --- | --- |
| (−0.083, 0.375, 0) | −1.605 | −1.473 | −0.938 | −0.817 | −0.730 | −0.613 | 0.000 | 0.339 |
| (0.333, 0.25, 0) | −0.901 | −0.806 | −0.685 | −0.502 | −0.428 | −0.164 | 0.001 | 0.141 |
| (−0.333, 0.25, 0) | −0.901 | −0.839 | −0.743 | −0.469 | −0.400 | −0.168 | 0.001 | 0.134 |
| (0.417, 0.5, 0.125) | −0.803 | −0.574 | −0.256 | −0.106 | 0.001 | 0.215 | 0.349 | 0.687 |
| (0.167, −0.25, 0.125) | −1.387 | −1.267 | −1.204 | −0.909 | −0.794 | −0.557 | −0.120 | −0.002 |
| (−0.25, 0.375, 0.375) | −0.832 | −0.588 | −0.413 | −0.249 | 0.002 | 0.302 | 0.354 | 0.657 |
| (−0.417, −0.25, 0.125) | −0.756 | −0.706 | −0.595 | −0.378 | −0.280 | −0.003 | 0.118 | 0.335 |
| (−0.333, 0.25, 0.25) | −0.783 | −0.691 | −0.575 | −0.463 | −0.185 | −0.003 | 0.443 | 0.681 |
| (0, 0.125, 0) | −1.055 | −0.912 | −0.708 | −0.488 | −0.473 | −0.248 | −0.004 | 0.245 |
| (0.5, 0.5, 0) | −0.661 | −0.605 | −0.504 | −0.410 | 0.004 | 0.304 | 0.531 | 0.802 |
| (0.417, −0.125, 0.125) | −0.821 | −0.676 | −0.444 | −0.396 | −0.198 | −0.079 | −0.004 | 0.434 |
| (0.417, 0.5, 0.5) | −0.268 | −0.172 | −0.109 | −0.004 | 0.202 | 0.233 | 0.300 | 0.510 |
| (0.333, 0.375, 0) | −0.945 | −0.627 | −0.418 | −0.348 | −0.288 | −0.182 | −0.052 | −0.005 |
| (0.5, 0.5, 0.5) | −0.182 | −0.178 | 0.005 | 0.079 | 0.151 | 0.186 | 0.382 | 0.628 |
| (0.417, 0.125, 0.125) | −0.845 | −0.484 | −0.193 | −0.129 | −0.081 | 0.006 | 0.268 | 1.165 |
| (−0.167, 0.5, 0.375) | −1.238 | −0.935 | −0.838 | −0.586 | −0.335 | −0.008 | 0.075 | 0.213 |
| (0.25, 0.5, 0.125) | −1.184 | −0.883 | −0.728 | −0.652 | −0.428 | −0.062 | −0.009 | 0.310 |
| (0.25, −0.375, 0.125) | −1.147 | −0.947 | −0.818 | −0.705 | −0.587 | −0.386 | 0.009 | 0.104 |
| (0, 0.25, 0.25) | −1.160 | −0.960 | −0.957 | −0.921 | −0.672 | −0.585 | 0.009 | 0.284 |
| (0.25, −0.375, 0.375) | −0.973 | −0.850 | −0.683 | −0.055 | −0.031 | 0.009 | 0.068 | 0.431 |
| (0.083, 0.375, 0) | −1.628 | −1.496 | −0.932 | −0.832 | −0.702 | −0.617 | −0.010 | 0.383 |
| (−0.417, 0.25, 0) | −0.720 | −0.628 | −0.477 | −0.415 | 0.012 | 0.100 | 0.210 | 0.493 |
| (−0.167, −0.25, 0.125) | −1.408 | −1.246 | −1.197 | −0.901 | −0.801 | −0.577 | −0.114 | 0.012 |
| (−0.333, 0.375, 0.125) | −1.082 | −0.903 | −0.507 | −0.311 | 0.013 | 0.163 | 0.187 | 0.344 |
| (0.25, 0, 0) | −1.184 | −1.170 | −1.103 | −1.040 | −0.980 | −0.488 | −0.167 | 0.014 |
| (0, −0.125, 0.125) | −1.367 | −1.344 | −0.646 | −0.638 | −0.412 | −0.345 | 0.014 | 0.268 |
| (0.333, 0.25, 0.25) | −0.761 | −0.633 | −0.602 | −0.451 | −0.200 | −0.014 | 0.456 | 0.686 |
| (0.25, 0.375, 0.375) | −0.814 | −0.599 | −0.474 | −0.181 | 0.014 | 0.223 | 0.392 | 0.750 |
| (0.5, 0.125, 0) | −0.548 | −0.433 | −0.288 | −0.118 | 0.016 | 0.315 | 0.429 | 0.591 |
| (−0.25, 0.5, 0.125) | −1.149 | −0.904 | −0.709 | −0.670 | −0.434 | −0.067 | −0.016 | 0.316 |
| (0.5, −0.375, 0.25) | −0.502 | −0.386 | −0.207 | −0.150 | −0.019 | 0.383 | 0.569 | 0.748 |
| (−0.417, 0.5, 0.125) | −0.817 | −0.605 | −0.222 | −0.130 | −0.020 | 0.203 | 0.386 | 0.617 |
| (0, −0.375, 0.125) | −1.496 | −1.395 | −1.335 | −1.222 | −0.959 | −0.216 | 0.022 | 0.141 |
| (0.167, 0.5, 0.5) | −1.102 | −1.045 | −0.836 | −0.630 | −0.197 | −0.023 | 0.153 | 0.257 |
| (0.5, 0.25, 0) | −0.661 | −0.610 | −0.340 | −0.131 | −0.066 | 0.025 | 0.604 | 0.709 |
| (−0.25, −0.375, 0.125) | −1.142 | −0.962 | −0.772 | −0.717 | −0.613 | −0.424 | 0.025 | 0.098 |
| (0.417, −0.25, 0.125) | −0.802 | −0.724 | −0.554 | −0.377 | −0.273 | −0.027 | 0.120 | 0.359 |
| (−0.417, 0.125, 0.125) | −0.889 | −0.414 | −0.246 | −0.114 | −0.105 | 0.031 | 0.286 | 1.189 |
| (0.083, 0.125, 0) | −1.146 | −0.884 | −0.834 | −0.807 | −0.400 | −0.338 | −0.032 | 0.247 |
| (0.5, 0.5, 0.375) | −0.376 | −0.303 | −0.116 | 0.032 | 0.213 | 0.381 | 0.452 | 0.763 |
| (0.333, 0.375, 0.125) | −1.080 | −0.853 | −0.528 | −0.295 | 0.033 | 0.126 | 0.192 | 0.350 |
| (0.333, 0.5, 0.125) | −1.058 | −0.867 | −0.474 | −0.211 | −0.050 | 0.033 | 0.200 | 0.262 |
| (−0.25, 0.375, 0) | −1.208 | −0.987 | −0.903 | −0.655 | −0.401 | −0.297 | −0.146 | 0.034 |
| (−0.167, 0.375, 0.125) | −1.207 | −1.080 | −0.911 | −0.750 | −0.571 | −0.184 | 0.034 | 0.280 |
| (0.083, −0.375, 0.375) | −1.606 | −1.216 | −1.115 | −1.044 | −0.644 | −0.537 | −0.278 | −0.034 |
| (0, 0.5, 0.5) | −1.741 | −1.570 | −1.357 | −0.915 | −0.762 | −0.412 | −0.394 | −0.034 |
| (0.5, −0.25, 0.125) | −0.717 | −0.624 | −0.570 | −0.457 | −0.053 | 0.035 | 0.395 | 0.640 |
| (0.083, 0.5, 0.5) | −1.585 | −1.273 | −1.206 | −0.730 | −0.700 | −0.319 | −0.218 | 0.035 |
| (0.25, 0.125, 0.125) | −1.111 | −1.047 | −0.956 | −0.920 | −0.898 | −0.173 | 0.036 | 0.050 |
| (0.333, −0.375, 0.125) | −0.922 | −0.656 | −0.516 | −0.406 | −0.267 | −0.205 | −0.089 | 0.036 |
| (−0.25, 0.125, 0.125) | −1.106 | −1.032 | −0.998 | −0.925 | −0.876 | −0.196 | 0.037 | 0.058 |
| (0.167, 0.5, 0.375) | −1.238 | −0.939 | −0.841 | −0.568 | −0.345 | −0.037 | 0.088 | 0.246 |
| (0.167, −0.375, 0.375) | −1.234 | −1.066 | −0.959 | −0.570 | −0.375 | −0.345 | −0.037 | 0.387 |
| (0.083, −0.125, 0.125) | −1.494 | −1.253 | −1.074 | −0.506 | −0.422 | −0.258 | −0.216 | −0.038 |
| (0.5, 0.5, 0.25) | −0.445 | −0.423 | −0.245 | −0.038 | 0.125 | 0.412 | 0.625 | 0.899 |
| (0.333, 0.5, 0.5) | −0.426 | −0.380 | −0.263 | −0.069 | −0.038 | 0.415 | 0.546 | 0.666 |
| (−0.25, 0.25, 0.125) | −1.102 | −1.076 | −0.783 | −0.678 | −0.501 | −0.257 | −0.039 | 0.496 |
| (−0.083, 0.125, 0) | −1.158 | −0.888 | −0.831 | −0.789 | −0.418 | −0.337 | −0.040 | 0.238 |
| (0.167, 0.375, 0.125) | −1.207 | −1.069 | −0.938 | −0.743 | −0.566 | −0.179 | 0.041 | 0.308 |
| (−0.333, −0.375, 0.125) | −0.916 | −0.628 | −0.499 | −0.415 | −0.303 | −0.222 | −0.114 | 0.041 |
| (0.333, −0.125, 0.125) | −1.060 | −0.768 | −0.673 | −0.587 | −0.522 | −0.280 | −0.082 | 0.042 |
| (0, −0.375, 0.375) | −1.703 | −1.590 | −1.150 | −0.960 | −0.865 | −0.593 | −0.551 | −0.042 |
| (0.083, 0, 0) | −1.031 | −0.922 | −0.745 | −0.524 | −0.489 | −0.465 | −0.043 | 0.265 |
| (0.417, 0.25, 0) | −0.760 | −0.603 | −0.489 | −0.395 | 0.043 | 0.107 | 0.157 | 0.492 |
| (0.25, 0.375, 0.125) | −1.153 | −0.914 | −0.775 | −0.565 | −0.343 | −0.060 | 0.044 | 0.228 |
| (0.167, 0.5, 0) | −1.338 | −1.145 | −1.004 | −0.940 | −0.623 | −0.589 | 0.045 | 0.221 |
| (0.25, 0.25, 0.25) | −0.901 | −0.773 | −0.657 | −0.457 | −0.443 | 0.045 | 0.450 | 0.506 |
| (0, 0.375, 0.25) | −1.302 | −1.246 | −1.232 | −0.900 | −0.797 | −0.450 | 0.046 | 0.132 |
| (−0.333, 0.5, 0.125) | −1.110 | −0.873 | −0.459 | −0.217 | −0.092 | 0.048 | 0.189 | 0.264 |
| (−0.25, 0.5, 0.375) | −0.989 | −0.597 | −0.423 | −0.298 | 0.048 | 0.155 | 0.357 | 0.659 |
| (0.417, 0, 0) | −0.887 | −0.507 | −0.469 | −0.256 | −0.142 | −0.049 | 0.255 | 1.119 |
| (−0.083, 0.125, 0.125) | −1.128 | −0.848 | −0.700 | −0.671 | −0.616 | −0.527 | 0.050 | 0.250 |
| (−0.333, 0.375, 0) | −0.978 | −0.610 | −0.445 | −0.342 | −0.312 | −0.174 | −0.065 | 0.051 |
| (0, 0.125, 0.125) | −1.049 | −0.869 | −0.658 | −0.603 | −0.536 | −0.523 | −0.052 | 0.193 |
| (0.25, 0.25, 0.125) | −1.119 | −1.041 | −0.781 | −0.684 | −0.480 | −0.247 | −0.052 | 0.512 |
| (−0.083, 0.5, 0.25) | −1.408 | −1.311 | −1.250 | −1.047 | −0.520 | −0.352 | −0.217 | 0.052 |
| (0.5, 0.5, 0.125) | −0.572 | −0.478 | −0.376 | −0.256 | −0.054 | 0.447 | 0.608 | 0.783 |
| (0.333, 0.375, 0.25) | −0.752 | −0.665 | −0.569 | −0.251 | 0.055 | 0.260 | 0.486 | 0.687 |
| (0.25, 0.375, 0) | −1.167 | −1.016 | −0.880 | −0.678 | −0.385 | −0.310 | −0.169 | 0.056 |
| (0.5, −0.375, 0.375) | −0.410 | −0.306 | −0.144 | −0.056 | 0.140 | 0.375 | 0.490 | 0.748 |
| (−0.083, −0.375, 0.25) | −1.518 | −1.389 | −1.178 | −0.914 | −0.798 | −0.731 | −0.057 | 0.175 |
| (−0.167, 0.375, 0.375) | −1.253 | −1.149 | −0.669 | −0.457 | −0.204 | −0.058 | 0.109 | 0.509 |
| (0.417, 0.5, 0.375) | −0.437 | −0.328 | −0.201 | −0.058 | 0.162 | 0.356 | 0.444 | 0.689 |
| (0.417, −0.375, 0.125) | −0.721 | −0.628 | −0.392 | −0.296 | −0.150 | −0.059 | 0.331 | 0.521 |
| (0.5, 0.375, 0.25) | −0.638 | −0.346 | −0.249 | 0.059 | 0.235 | 0.436 | 0.935 | 1.045 |
| (0, 0, 0) | −0.933 | −0.737 | −0.623 | −0.510 | −0.335 | −0.322 | −0.060 | 0.113 |
| (0, 0.25, 0) | −1.382 | −1.110 | −0.849 | −0.812 | −0.524 | −0.402 | 0.060 | 0.162 |
| (−0.333, 0.375, 0.25) | −0.744 | −0.674 | −0.557 | −0.275 | 0.060 | 0.276 | 0.464 | 0.746 |
| (−0.333, −0.375, 0.25) | −0.848 | −0.767 | −0.573 | −0.475 | −0.232 | 0.060 | 0.156 | 0.387 |
| (0.5, 0, 0) | −0.755 | −0.411 | −0.302 | 0.061 | 0.064 | 0.431 | 0.514 | 0.586 |
| (−0.417, 0.375, 0) | −0.857 | −0.629 | −0.516 | −0.227 | −0.095 | 0.061 | 0.365 | 0.573 |
| (0.25, 0.375, 0.25) | −1.084 | −0.703 | −0.484 | −0.319 | −0.149 | −0.061 | 0.448 | 0.657 |
| (−0.25, −0.25, 0.125) | −1.015 | −0.977 | −0.908 | −0.794 | −0.783 | −0.623 | −0.428 | −0.062 |
| (0.083, −0.375, 0.25) | −1.519 | −1.389 | −1.160 | −0.948 | −0.792 | −0.720 | −0.062 | 0.189 |
| (0.25, 0.5, 0.375) | −0.999 | −0.637 | −0.376 | −0.303 | 0.062 | 0.135 | 0.350 | 0.666 |
| (0.167, 0.25, 0) | −1.286 | −1.166 | −1.099 | −0.974 | −0.416 | −0.374 | −0.285 | −0.063 |
| (0.25, −0.25, 0.125) | −1.028 | −0.985 | −0.915 | −0.786 | −0.731 | −0.615 | −0.438 | −0.063 |
| (0, 0.25, 0.125) | −1.026 | −0.927 | −0.864 | −0.807 | −0.763 | −0.497 | 0.064 | 0.218 |
| (0.5, 0.375, 0.125) | −0.655 | −0.524 | −0.389 | −0.080 | 0.064 | 0.336 | 0.892 | 0.981 |
| (0.333, 0.25, 0.125) | −0.938 | −0.767 | −0.639 | −0.590 | −0.212 | −0.065 | 0.237 | 0.388 |
| (0.083, −0.25, 0.25) | −1.556 | −1.522 | −1.293 | −1.128 | −0.803 | −0.618 | 0.066 | 0.352 |
| (0.083, 0.125, 0.125) | −1.128 | −0.842 | −0.711 | −0.681 | −0.579 | −0.534 | 0.067 | 0.267 |
| (−0.333, 0.25, 0.125) | −0.930 | −0.821 | −0.681 | −0.552 | −0.188 | −0.067 | 0.201 | 0.426 |
| (0, 0.5, 0.25) | −1.613 | −1.553 | −1.195 | −1.137 | −0.688 | −0.419 | −0.281 | −0.067 |
| (−0.25, 0.375, 0.25) | −1.093 | −0.692 | −0.492 | −0.323 | −0.152 | −0.069 | 0.522 | 0.544 |
| (0.5, 0.125, 0.125) | −0.598 | −0.191 | −0.136 | 0.070 | 0.159 | 0.493 | 0.557 | 0.644 |
| (−0.167, 0.125, 0.125) | −1.109 | −0.993 | −0.972 | −0.889 | −0.754 | −0.342 | 0.070 | 0.423 |
| (0.083, 0.5, 0.25) | −1.430 | −1.274 | −1.256 | −1.064 | −0.507 | −0.359 | −0.221 | 0.070 |
| (0.333, −0.375, 0.25) | −0.833 | −0.768 | −0.590 | −0.440 | −0.223 | 0.070 | 0.159 | 0.389 |
| (−0.25, 0.375, 0.125) | −1.121 | −0.936 | −0.776 | −0.592 | −0.319 | −0.074 | 0.071 | 0.200 |
| (0.5, 0.25, 0.25) | −0.671 | −0.159 | −0.072 | 0.151 | 0.263 | 0.473 | 0.853 | 0.941 |
| (0.167, 0.375, 0.375) | −1.256 | −1.140 | −0.691 | −0.419 | −0.232 | −0.072 | 0.143 | 0.586 |
| (−0.083, 0.25, 0) | −1.313 | −1.275 | −1.066 | −0.732 | −0.486 | −0.367 | −0.074 | 0.115 |
| (0.417, 0.125, 0) | −0.724 | −0.589 | −0.403 | −0.307 | −0.159 | −0.076 | 0.238 | 0.943 |
| (−0.417, −0.375, 0.125) | −0.734 | −0.596 | −0.434 | −0.281 | −0.161 | −0.077 | 0.373 | 0.467 |
| (0.5, 0.25, 0.125) | −0.673 | −0.295 | −0.189 | 0.078 | 0.128 | 0.377 | 0.740 | 0.807 |
| (−0.25, 0.5, 0.25) | −1.205 | −0.861 | −0.412 | −0.314 | −0.209 | −0.079 | 0.147 | 0.538 |
| (0.5, −0.375, 0.125) | −0.764 | −0.593 | −0.426 | −0.227 | 0.080 | 0.316 | 0.382 | 0.717 |
| (0.5, −0.125, 0.125) | −0.699 | −0.575 | −0.460 | −0.260 | −0.210 | −0.080 | 0.343 | 0.610 |
| (0.333, 0.375, 0.375) | −0.493 | −0.402 | −0.271 | −0.143 | −0.082 | 0.340 | 0.530 | 0.765 |

For the density VASP printed:

```
       N       E                     dE             d eps       ncg     rms          rms(c)
DAV:   1    -0.434524738049E+03   -0.43452E+03   -0.26372E+01 26264   0.387E+01    0.214E+01
DAV:   2    -0.432694158102E+03    0.18306E+01   -0.29062E+01 25240   0.527E+01    0.137E+01
DAV:   3    -0.431573836480E+03    0.11203E+01   -0.66328E+00 26568   0.327E+01    0.416E+00
DAV:   4    -0.431576900894E+03   -0.30644E-02   -0.81391E-01 25128   0.106E+01    0.269E+00
DAV:   5    -0.431584406752E+03   -0.75059E-02   -0.17031E-01 29552   0.386E+00    0.189E+00
DAV:   6    -0.431589472139E+03   -0.50654E-02   -0.42351E-02 31056   0.248E+00    0.601E-01
DAV:   7    -0.431586381010E+03    0.30911E-02   -0.33159E-02 28408   0.293E+00    0.405E-01
DAV:   8    -0.431586243340E+03    0.13767E-03   -0.63931E-03 29216   0.846E-01    0.298E-01
DAV:   9    -0.431586283858E+03   -0.40518E-04   -0.14103E-03 22160   0.282E-01    0.241E-01
DAV:  10    -0.431586200089E+03    0.83768E-04   -0.33472E-04 13312   0.242E-01    0.121E-01
DAV:  11    -0.431586183920E+03    0.16170E-04   -0.18631E-04 11376   0.228E-01    0.533E-02
DAV:  12    -0.431586194601E+03   -0.10681E-04   -0.14136E-04 10800   0.106E-01    0.392E-02
DAV:  13    -0.431586191618E+03    0.29823E-05   -0.62858E-05 10720   0.797E-02
   1 F= -.43158619E+03 E0= -.43156724E+03  d E =-.378939E-01
```

### The Fermi surface

Counting the electrons on the fine mesh at 300 K puts the Fermi level +9 meV from VASP's. The sheets are:

| Band | Share of the zone filled | States per eV and cell | Speed (10⁶ m/s) | Width (eV) |
| --- | --- | --- | --- | --- |
| 220 | 0.977 | 0.580 | 0.41 | 1.44 |
| 221 | 0.808 | 1.63 | 0.58 | 1.36 |
| 222 | 0.685 | 1.44 | 0.66 | 1.22 |
| 223 | 0.437 | 2.84 | 0.63 | 1.49 |
| 224 | 0.092 | 1.11 | 0.79 | 1.46 |

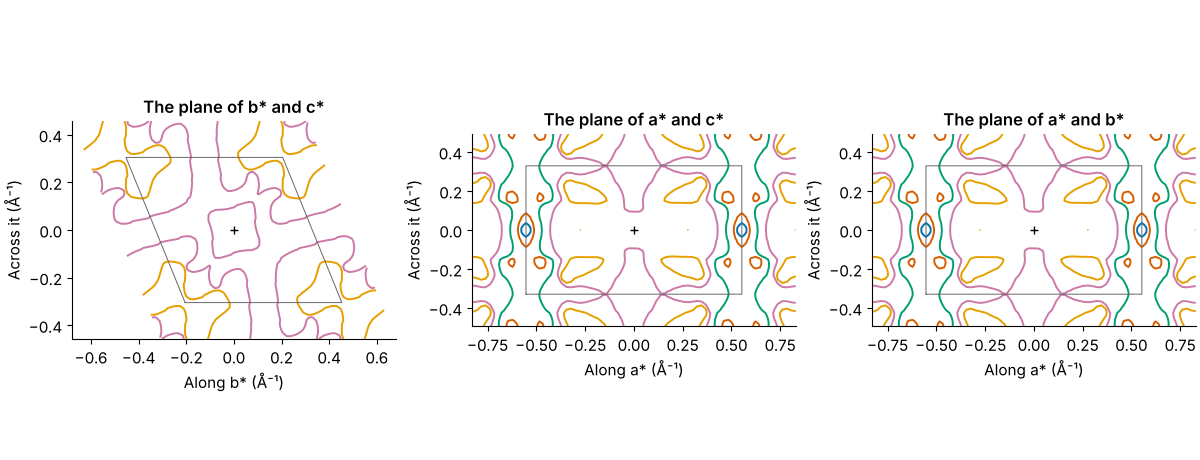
The Fermi surface of Zn4Cu5Si2 (F2), cut by three planes through Γ, which the cross marks. The grey outline is one cell of the reciprocal lattice, whose a*, b* and c* lie along the Cartesian directions (0.00, 0.00, 1.00), (0.56, −0.83, 0.00) and (0.56, 0.83, 0.00). Colours tell the bands apart.

### Conduction

With one time τ between collisions, σ/τ = e² ∑ vv (−∂f/∂E) over a unit volume. At 300 K, in 10¹⁹ S/(m s), it is:

```
   23.297     0.000    -0.402
    0.000    34.657     0.000
   -0.402     0.000    30.546
```

Each principal value gives a plasma energy ħ√(σ/τε₀). With one free path λ instead, σ/λ is the same sum with each term over its speed. In 10¹⁴ S/m² it is:

```
    3.385     0.000    -0.031
    0.000     4.961     0.000
   -0.031     0.000     4.528
```

5 bands cross the Fermi level, with 0.17 states per eV and atom and a root mean square speed of 0.64×10⁶ m/s. The unscreened plasma energies along the principal axes are 3.4, 3.9 and 4.1 eV. The product of the resistivity and the free path is 23×10⁻¹⁶ Ω m², the inverse of the mean σ/λ, which is for grains side by side.

| T (K) | Fermi level (meV) | States per eV and atom | σ/τ (S/(m s)) | σ/τ on the coarser mesh | S (μV/K) | S on the coarser mesh |
| --- | --- | --- | --- | --- | --- | --- |
| 300 | +9 | 0.173 | 2.95×10²⁰ | 1.97×10²⁰ | +1.8 | +0.1 |
| 600 | +12 | 0.173 | 2.88×10²⁰ | 1.93×10²⁰ | +3.3 | +1.1 |
| 900 | +17 | 0.174 | 2.80×10²⁰ | 1.88×10²⁰ | +6.6 | +4.1 |

### Limits

Two bands touch within 0.1 eV of the Fermi level. The Fourier series rounds that crossing, which tends to make the density of states too high and the speeds too low. A mesh twice as coarse, on the same density, changes the mean σ/τ by 33%, and a Fourier series smooths the places where bands cross. Spin–orbit coupling is left out. The time between collisions wasn't calculated, since that needs the coupling to phonons, so no resistivity is predicted. One time for all carriers often gives a metal's Seebeck coefficient the wrong sign.

## Electron–phonon coupling and superconductivity of Zn4Cu5Si2 in polymorph F2

Structure: F2-1 (C2), 44 atoms; these results are for that ordering alone

Phonons scatter a metal's electrons between states at the Fermi level, and the strength λ of that scattering sets their extra mass and whether they pair. It is λ = N Σ ⟨|∂H/∂q|²⟩/ω², summed over the modes of a supercell, where N is its density of states for one spin, q is a mode's mass-weighted amplitude, and the mean is over pairs of states at the Fermi level.

The modes are sorted by frequency into groups. A group's modes are displaced together, each by A/ω with a random sign, so that the mean square change ΔH of the Hamiltonian is A² times the group's sum, apart from cross terms that average out over patterns of signs. A is set so that no atom moves by more than 0.04 Å. VASP calculates each arrangement forward and reversed. Its Hamiltonian is rebuilt among the states at rest within 2 eV of the Fermi level, from its levels and the overlaps of the smooth orbitals, and ΔH is half the difference of the two.

Gaussians stand for the Fermi surface, and their width is their standard deviation. S is the weighted sum of |ΔH|² over pairs of different states, and P their weight. Pairs that lie too close in wave vector for the supercell to tell apart have the rest of the weight, n² − P, where n is the mesh's own density of states. They take D, the variance of the states' own shifts. So the mean square is [S + (n² − P) D]/n², or S/P where P exceeds n².

The modes are those of the learned potential PET-MAD. The same runs correct their stiffness: r is DFT's restoring work on a group, −Σ F·u over the atoms' forces and displacements, over the potential's, which is A² for each mode. A group's coupling is then λ = N × mean square/(A² r), and its frequency is the potential's times √r.

### The density of states

The electron density of the primitive cell of 44 atoms was converged on a mesh of 5×3×3, in r²SCAN+rVV10:

```
ENCUT = 500
EDIFF = 4.4e-06
NBANDS = 262
ISMEAR = 0
SIGMA = 0.15
METAGGA = R2SCAN
LUSE_VDW = True
BPARAM = 11.95
CPARAM = 0.0093
ISYM = -1
```

```
       N       E                     dE             d eps       ncg     rms          rms(c)
DAV:   1    -0.420963020476E+03   -0.42096E+03   -0.22681E+01 17310   0.309E+01    0.190E+01
DAV:   2    -0.419721511986E+03    0.12415E+01   -0.25664E+01 16220   0.418E+01    0.124E+01
DAV:   3    -0.418714889408E+03    0.10066E+01   -0.52708E+00 18090   0.234E+01    0.267E+00
DAV:   4    -0.418745250611E+03   -0.30361E-01   -0.50640E-01 17450   0.781E+00    0.215E+00
DAV:   5    -0.418749962980E+03   -0.47124E-02   -0.93273E-02 16560   0.378E+00    0.127E+00
DAV:   6    -0.418749029739E+03    0.93324E-03   -0.36416E-02 16100   0.241E+00    0.441E-01
DAV:   7    -0.418749585738E+03   -0.55600E-03   -0.20384E-02 19770   0.135E+00    0.135E-01
DAV:   8    -0.418749640786E+03   -0.55049E-04   -0.18066E-03 19680   0.375E-01    0.107E-01
DAV:   9    -0.418749633049E+03    0.77377E-05   -0.32906E-04 20390   0.189E-01    0.409E-02
DAV:  10    -0.418749692152E+03   -0.59104E-04   -0.10075E-04 17880   0.104E-01    0.266E-02
DAV:  11    -0.418749702274E+03   -0.10122E-04   -0.23185E-05 11260   0.519E-02    0.145E-02
DAV:  12    -0.418749710305E+03   -0.80309E-05   -0.63670E-06  7220   0.391E-02    0.433E-03
DAV:  13    -0.418749712158E+03   -0.18529E-05   -0.53797E-06  7160   0.268E-02
   1 F= -.41874971E+03 E0= -.41870752E+03  d E =-.843854E-01
 E-fermi :   7.4232
```

With that density and the kinetic-energy density held, the levels were found again on a mesh of 9×5×5, where the electrons fill them to 7.4119 eV. That mesh gives:

| Gaussians' width (eV) | States per eV, spin and cell at the Fermi level |
| --- | --- |
| 0.05 | 3.6312 |
| 0.1 | 3.8714 |
| 0.15 | 3.8823 |
| 0.2 | 3.9213 |
| 0.3 | 4.0201 |

With Gaussians of 0.1 eV, from −1 to +1 eV about the Fermi level in steps of 0.05 eV, it is:

```
6.382 6.224 5.912 5.564 5.328 5.268 5.342 5.470 5.579 5.624 5.580 5.451 5.253 5.006 4.757 4.586 4.548 4.581 4.527 4.275 3.871 3.477 3.226 3.159 3.238 3.382 3.480 3.448 3.313 3.186 3.153 3.212 3.312 3.417 3.512 3.595 3.673 3.786 3.999 4.339 4.752
```

λ and the Sommerfeld coefficient take the density of states at 0.05 eV, 0.165 per eV and atom, the narrowest width that agrees within a tenth with the 0.173 of the carriers' calculation, which interpolates the bands and smears them as at 300 K. Their difference is taken as its error, which that choice keeps under a tenth.

### The main supercell, of 88 atoms

Its vectors are 11.36, 11.51 and 11.77 Å long. The potential's phonons, in THz, are:

```
1.17 1.18 1.33 1.37 1.40 1.46 1.51 1.53 1.57 1.58 1.70 1.76 1.79 1.90 1.99 1.99
2.01 2.02 2.10 2.17 2.21 2.21 2.23 2.30 2.39 2.40 2.40 2.47 2.50 2.50 2.54 2.54
2.57 2.59 2.60 2.64 2.66 2.66 2.68 2.73 2.81 2.82 2.83 2.84 2.90 2.91 2.92 2.94
2.95 3.00 3.00 3.01 3.02 3.03 3.05 3.11 3.13 3.15 3.18 3.18 3.20 3.21 3.22 3.25
3.25 3.30 3.32 3.35 3.36 3.40 3.41 3.43 3.44 3.45 3.55 3.55 3.58 3.62 3.63 3.66
3.67 3.67 3.73 3.75 3.77 3.77 3.80 3.86 3.88 3.89 3.92 3.94 3.96 3.98 3.99 4.05
4.06 4.06 4.07 4.11 4.11 4.14 4.16 4.17 4.19 4.21 4.23 4.24 4.25 4.28 4.28 4.33
4.37 4.38 4.41 4.42 4.43 4.46 4.47 4.48 4.49 4.49 4.51 4.59 4.59 4.62 4.65 4.66
4.66 4.66 4.70 4.71 4.72 4.72 4.73 4.77 4.81 4.84 4.87 4.89 4.91 4.93 4.94 4.99
5.00 5.06 5.11 5.12 5.15 5.16 5.18 5.22 5.24 5.25 5.26 5.26 5.33 5.37 5.44 5.46
5.48 5.50 5.52 5.55 5.58 5.61 5.62 5.63 5.65 5.67 5.68 5.69 5.72 5.73 5.79 5.81
5.84 5.85 5.87 5.87 5.90 5.93 5.97 5.99 6.02 6.07 6.07 6.07 6.16 6.23 6.24 6.24
6.25 6.33 6.33 6.37 6.41 6.44 6.48 6.51 6.58 6.59 6.64 6.67 6.71 6.72 6.74 6.79
6.79 6.83 6.83 6.93 7.04 8.04 8.14 8.21 8.35 8.46 8.49 8.51 8.58 8.59 8.62 8.66
8.69 8.70 8.80 8.81 8.81 8.89 8.99 9.00 9.11 9.16 9.20 9.26 9.29 9.32 9.33 9.42
9.49 9.55 9.58 9.58 9.60 9.65 9.68 9.72 9.74 9.81 9.86 9.92 9.96 10.15 10.15 10.26
10.33 10.34 10.44 10.48 10.70
```

| Group | Modes | From (THz) | To (THz) | Geometric mean (THz) | Share on Si | Share on Cu | Share on Zn |
| --- | --- | --- | --- | --- | --- | --- | --- |
| 1 | 23 | 1.17 | 2.23 | 1.71 | 0.04 | 0.50 | 0.46 |
| 2 | 51 | 2.30 | 3.45 | 2.91 | 0.03 | 0.52 | 0.45 |
| 3 | 71 | 3.55 | 5.00 | 4.26 | 0.04 | 0.62 | 0.34 |
| 4 | 68 | 5.06 | 7.04 | 5.92 | 0.05 | 0.44 | 0.51 |
| 5 | 48 | 8.04 | 10.70 | 9.28 | 0.81 | 0.14 | 0.05 |

At rest, on a 3×3×3 mesh of 14 distinct wave vectors, VASP gave the lines below. Each batch of displaced runs had its own run at rest, so n and P can differ in their last digits from those shown.

```
       N       E                     dE             d eps       ncg     rms          rms(c)
DAV:   1    -0.838306040387E+03   -0.83831E+03   -0.20313E+01 24990   0.276E+01    0.939E+00
DAV:   2    -0.837549553870E+03    0.75649E+00   -0.63486E+00 22365   0.295E+01    0.557E+00
DAV:   3    -0.837572134373E+03   -0.22581E-01   -0.16833E+00 21150   0.158E+01    0.357E+00
DAV:   4    -0.837560290364E+03    0.11844E-01   -0.25701E-01 18150   0.639E+00    0.217E+00
DAV:   5    -0.837563754387E+03   -0.34640E-02   -0.10408E-01 22035   0.425E+00    0.596E-01
DAV:   6    -0.837560862161E+03    0.28922E-02   -0.40823E-02 21120   0.235E+00    0.264E-01
DAV:   7    -0.837560743136E+03    0.11903E-03   -0.95036E-03 21090   0.780E-01    0.184E-01
DAV:   8    -0.837560808714E+03   -0.65578E-04   -0.27062E-03 19485   0.319E-01    0.846E-02
DAV:   9    -0.837560669722E+03    0.13899E-03   -0.57970E-04 21150   0.271E-01    0.712E-02
DAV:  10    -0.837560670093E+03   -0.37110E-06   -0.20797E-04 21855   0.104E-01    0.412E-02
DAV:  11    -0.837560656345E+03    0.13748E-04   -0.60888E-05 13230   0.659E-02    0.246E-02
DAV:  12    -0.837560626018E+03    0.30327E-04   -0.10545E-05  9225   0.396E-02    0.998E-03
DAV:  13    -0.837560635849E+03   -0.98307E-05   -0.62456E-06  8610   0.304E-02    0.468E-03
DAV:  14    -0.837560633820E+03    0.20284E-05   -0.40940E-06  8610   0.157E-02
   1 F= -.83756063E+03 E0= -.83748386E+03  d E =-.153538E+00
 E-fermi :   7.3715
```

The root mean square force is 0.011 eV/Å. The levels within 0.45 eV of the Fermi level, measured from it, are:

```
Γ: −0.309 −0.299 −0.286 −0.262 −0.148 −0.143 −0.027 0.038 0.115 0.147 0.186 0.215 0.418
(0, 0, 0.333): −0.111 −0.056 −0.043 0.152 0.218 0.447
(0, 0.333, −0.333): −0.425 −0.383 −0.305 −0.088 −0.014 0.227 0.312
(0, 0.333, 0): −0.425 −0.383 −0.305 −0.088 −0.014 0.227 0.312
(0, 0.333, 0.333): −0.368 −0.197 −0.008 0.178 0.382
(0.333, −0.333, −0.333): −0.429 −0.365 −0.345 −0.245 −0.172 −0.153 −0.105 0.082
(0.333, −0.333, 0): −0.412 −0.275 −0.269 −0.012 0.226 0.312
(0.333, −0.333, 0.333): −0.423 −0.362 −0.359 −0.245 −0.160 −0.152 −0.099 0.054
(0.333, 0, −0.333): −0.419 −0.366 −0.305 −0.303 −0.070 0.212 0.290
(0.333, 0, 0): −0.423 −0.348 −0.315 −0.256 −0.078 0.268 0.269 0.447
(0.333, 0, 0.333): −0.300 −0.165 0.009 0.186 0.284
(0.333, 0.333, −0.333): −0.412 −0.275 −0.269 −0.012 0.226 0.312
(0.333, 0.333, 0): −0.423 −0.362 −0.359 −0.245 −0.160 −0.152 −0.099 0.054
(0.333, 0.333, 0.333): −0.429 −0.365 −0.345 −0.245 −0.172 −0.153 −0.105 0.082
```

With Gaussians of 0.15 eV this mesh has n = 7.1187 states per eV and spin, and its pairs of different states have the weight P = 43.9408 per eV².

As an example of the elements, these are the sizes in meV of pattern 1's ΔH among the levels nearest the Fermi level at Γ, which lie at −0.148, −0.143, −0.027, 0.038, 0.115 and 0.147 eV:

```
Group 1
   5.57   11.72    2.39   12.09    2.21    2.95
  11.72    2.90    2.16    0.15    6.37    1.44
   2.39    2.16    2.01    2.56    4.05    2.58
  12.09    0.15    2.56    4.67    0.89    4.10
   2.21    6.37    4.05    0.89    1.22    4.14
   2.95    1.44    2.58    4.10    4.14    0.45
Group 2
   4.23    1.02    1.49    4.20    4.09    3.00
   1.02    2.34    5.09    0.16    2.78    1.75
   1.49    5.09    2.36    3.59    3.49    0.84
   4.20    0.16    3.59    0.56    2.06    0.23
   4.09    2.78    3.49    2.06    2.58    1.50
   3.00    1.75    0.84    0.23    1.50    0.76
Group 3
   0.30    0.06    2.41    1.36    1.41    1.52
   0.06    3.11    0.05    2.05    1.73    2.10
   2.41    0.05    0.71    3.02    4.62    1.56
   1.36    2.05    3.02    4.23    1.22    0.76
   1.41    1.73    4.62    1.22    9.89    2.66
   1.52    2.10    1.56    0.76    2.66    1.38
Group 4
   2.42    2.81    3.73    8.12    1.02    1.01
   2.81    5.93    4.44    1.62    2.38    1.64
   3.73    4.44    0.73    1.85    0.83    1.91
   8.12    1.62    1.85    3.40    0.27    4.52
   1.02    2.38    0.83    0.27    5.87    4.93
   1.01    1.64    1.91    4.52    4.93    1.09
Group 5
   4.40    2.24    1.88    0.74    0.03    1.87
   2.24    8.22    7.49    2.08    3.12    0.35
   1.88    7.49    6.05    0.24    3.63    1.25
   0.74    2.08    0.24    2.38    2.62    3.04
   0.03    3.12    3.63    2.62    3.66    3.85
   1.87    0.35    1.25    3.04    3.85    4.15
```

Pattern 1. VASP's last line for each group, forward and then reversed:

```
   1 F= -.83754871E+03 E0= -.83747187E+03  d E =-.153679E+00
   1 F= -.83754778E+03 E0= -.83747116E+03  d E =-.153238E+00
   1 F= -.83753433E+03 E0= -.83745679E+03  d E =-.155093E+00
   1 F= -.83753208E+03 E0= -.83745606E+03  d E =-.152035E+00
   1 F= -.83750487E+03 E0= -.83742818E+03  d E =-.153373E+00
   1 F= -.83749864E+03 E0= -.83742170E+03  d E =-.153878E+00
   1 F= -.83745712E+03 E0= -.83738096E+03  d E =-.152310E+00
   1 F= -.83745287E+03 E0= -.83737525E+03  d E =-.155236E+00
   1 F= -.83752523E+03 E0= -.83744826E+03  d E =-.153935E+00
   1 F= -.83752485E+03 E0= -.83744829E+03  d E =-.153128E+00
```

| Group | A² (meV) | DFT's work (meV) | S (meV²/eV²) | D (meV²) | Mean square (meV²) | Its λ |
| --- | --- | --- | --- | --- | --- | --- |
| 1 | 1.0140 | 24.01 | 740.776 | 11.702 | 16.173 | 0.1121 |
| 2 | 1.0464 | 54.85 | 334.162 | 12.038 | 8.194 | 0.0556 |
| 3 | 1.6124 | 117.85 | 434.321 | 11.169 | 10.055 | 0.0444 |
| 4 | 3.0087 | 211.50 | 607.093 | 14.172 | 13.863 | 0.0325 |
| 5 | 1.4816 | 71.40 | 389.249 | 13.577 | 9.486 | 0.0462 |

Pattern 2. VASP's last line for each group, forward and then reversed:

```
   1 F= -.83754912E+03 E0= -.83747248E+03  d E =-.153264E+00
   1 F= -.83754796E+03 E0= -.83747100E+03  d E =-.153904E+00
   1 F= -.83753083E+03 E0= -.83745327E+03  d E =-.155117E+00
   1 F= -.83752986E+03 E0= -.83745379E+03  d E =-.152138E+00
   1 F= -.83745901E+03 E0= -.83738207E+03  d E =-.153876E+00
   1 F= -.83745665E+03 E0= -.83737990E+03  d E =-.153496E+00
   1 F= -.83741611E+03 E0= -.83733969E+03  d E =-.152847E+00
   1 F= -.83742218E+03 E0= -.83734490E+03  d E =-.154551E+00
   1 F= -.83749593E+03 E0= -.83741892E+03  d E =-.154019E+00
   1 F= -.83749864E+03 E0= -.83742222E+03  d E =-.152830E+00
```

| Group | A² (meV) | DFT's work (meV) | S (meV²/eV²) | D (meV²) | Mean square (meV²) | Its λ |
| --- | --- | --- | --- | --- | --- | --- |
| 1 | 0.9322 | 24.19 | 365.794 | 6.006 | 8.017 | 0.0604 |
| 2 | 1.1499 | 60.25 | 391.776 | 9.282 | 8.965 | 0.0553 |
| 3 | 2.8292 | 204.93 | 656.780 | 15.989 | 15.085 | 0.0379 |
| 4 | 4.0476 | 283.00 | 699.372 | 15.123 | 15.811 | 0.0276 |
| 5 | 2.6303 | 127.17 | 840.663 | 19.843 | 19.226 | 0.0527 |

Pattern 3. VASP's last line for each group, forward and then reversed:

```
   1 F= -.83755020E+03 E0= -.83747345E+03  d E =-.153500E+00
   1 F= -.83754755E+03 E0= -.83747073E+03  d E =-.153653E+00
   1 F= -.83753453E+03 E0= -.83745774E+03  d E =-.153591E+00
   1 F= -.83753249E+03 E0= -.83745572E+03  d E =-.153537E+00
   1 F= -.83749982E+03 E0= -.83742308E+03  d E =-.153489E+00
   1 F= -.83750152E+03 E0= -.83742465E+03  d E =-.153740E+00
   1 F= -.83748263E+03 E0= -.83740571E+03  d E =-.153823E+00
   1 F= -.83748327E+03 E0= -.83740656E+03  d E =-.153418E+00
   1 F= -.83752234E+03 E0= -.83744605E+03  d E =-.152575E+00
   1 F= -.83752330E+03 E0= -.83744607E+03  d E =-.154477E+00
```

| Group | A² (meV) | DFT's work (meV) | S (meV²/eV²) | D (meV²) | Mean square (meV²) | Its λ |
| --- | --- | --- | --- | --- | --- | --- |
| 1 | 1.0303 | 22.35 | 307.994 | 7.071 | 7.018 | 0.0479 |
| 2 | 1.0369 | 53.69 | 331.021 | 10.901 | 7.981 | 0.0546 |
| 3 | 1.6741 | 120.39 | 417.020 | 5.561 | 8.968 | 0.0381 |
| 4 | 2.2290 | 155.58 | 459.850 | 9.347 | 10.317 | 0.0327 |
| 5 | 1.5657 | 75.90 | 400.453 | 8.570 | 9.041 | 0.0416 |

Here N = 2 × 3.6312 = 7.2624 per eV, which is kept at every width. Averaged over the patterns:

| Group | r | Frequency times √r (THz) | λ at 0.05 eV | λ at 0.1 eV | λ at 0.15 eV | λ at 0.2 eV | λ at 0.3 eV |
| --- | --- | --- | --- | --- | --- | --- | --- |
| 1 | 1.034 | 1.74 | 0.0768 | 0.0799 | 0.0734 | 0.0679 | 0.0644 |
| 2 | 1.023 | 2.95 | 0.0817 | 0.0615 | 0.0552 | 0.0548 | 0.0565 |
| 3 | 1.021 | 4.31 | 0.0354 | 0.0371 | 0.0401 | 0.0428 | 0.0448 |
| 4 | 1.029 | 6.00 | 0.0198 | 0.0283 | 0.0309 | 0.0314 | 0.0314 |
| 5 | 1.007 | 9.31 | 0.0538 | 0.0486 | 0.0468 | 0.0451 | 0.0441 |
| Sum |  |  | 0.2675 | 0.2554 | 0.2465 | 0.2420 | 0.2412 |

### The small supercell, of 44 atoms

Its vectors are 5.68, 10.31 and 10.31 Å long. The potential's phonons, in THz, are:

```
1.18 1.46 1.53 1.58 1.70 1.79 1.99 2.02 2.10 2.21 2.30 2.40 2.47 2.50 2.54 2.60
2.66 2.73 2.82 2.83 2.90 2.94 2.95 3.00 3.02 3.11 3.18 3.20 3.25 3.30 3.35 3.40
3.43 3.44 3.55 3.58 3.66 3.67 3.73 3.77 3.86 3.89 3.94 3.96 3.98 3.99 4.06 4.07
4.11 4.17 4.19 4.23 4.28 4.33 4.38 4.41 4.42 4.46 4.47 4.49 4.59 4.62 4.65 4.66
4.66 4.70 4.77 4.81 4.87 4.89 4.91 4.93 5.06 5.12 5.15 5.16 5.24 5.26 5.33 5.44
5.46 5.50 5.55 5.61 5.63 5.68 5.85 5.87 5.90 5.93 5.97 6.07 6.16 6.24 6.25 6.33
6.37 6.44 6.51 6.58 6.71 6.74 6.79 6.79 7.04 8.04 8.21 8.49 8.59 8.62 8.66 8.81
8.81 8.89 9.11 9.16 9.29 9.32 9.42 9.55 9.58 9.68 9.72 9.86 9.96 10.15 10.33 10.34
10.70
```

| Group | Modes | From (THz) | To (THz) | Geometric mean (THz) | Share on Si | Share on Cu | Share on Zn |
| --- | --- | --- | --- | --- | --- | --- | --- |
| 1 | 10 | 1.18 | 2.21 | 1.73 | 0.04 | 0.50 | 0.47 |
| 2 | 24 | 2.30 | 3.44 | 2.91 | 0.03 | 0.50 | 0.46 |
| 3 | 38 | 3.55 | 4.93 | 4.26 | 0.04 | 0.62 | 0.34 |
| 4 | 33 | 5.06 | 7.04 | 5.90 | 0.06 | 0.44 | 0.51 |
| 5 | 24 | 8.04 | 10.70 | 9.28 | 0.81 | 0.14 | 0.06 |

At rest, on a 5×3×3 mesh of 23 distinct wave vectors, VASP gave the lines below. Each batch of displaced runs had its own run at rest, so n and P can differ in their last digits from those shown.

```
       N       E                     dE             d eps       ncg     rms          rms(c)
DAV:   1    -0.420945889895E+03   -0.42095E+03   -0.22540E+01 17310   0.308E+01    0.189E+01
DAV:   2    -0.419714594936E+03    0.12313E+01   -0.25484E+01 16220   0.417E+01    0.123E+01
DAV:   3    -0.418714687970E+03    0.99991E+00   -0.52177E+00 18100   0.232E+01    0.269E+00
DAV:   4    -0.418745433322E+03   -0.30745E-01   -0.51018E-01 17420   0.776E+00    0.216E+00
DAV:   5    -0.418749787529E+03   -0.43542E-02   -0.92565E-02 16800   0.377E+00    0.127E+00
DAV:   6    -0.418749092889E+03    0.69464E-03   -0.36097E-02 16110   0.241E+00    0.451E-01
DAV:   7    -0.418749582697E+03   -0.48981E-03   -0.20072E-02 19750   0.138E+00    0.135E-01
DAV:   8    -0.418749643686E+03   -0.60989E-04   -0.18515E-03 19620   0.382E-01    0.107E-01
DAV:   9    -0.418749635765E+03    0.79211E-05   -0.32230E-04 20310   0.186E-01    0.450E-02
DAV:  10    -0.418749693713E+03   -0.57948E-04   -0.10081E-04 18290   0.103E-01    0.282E-02
DAV:  11    -0.418749703402E+03   -0.96885E-05   -0.24278E-05 11450   0.532E-02    0.154E-02
DAV:  12    -0.418749710068E+03   -0.66661E-05   -0.63300E-06  7220   0.395E-02    0.432E-03
DAV:  13    -0.418749712290E+03   -0.22222E-05   -0.58606E-06  7160   0.253E-02
   1 F= -.41874971E+03 E0= -.41870752E+03  d E =-.843856E-01
 E-fermi :   7.4232
```

The root mean square force is 0.020 eV/Å. The levels within 0.45 eV of the Fermi level, measured from it, are:

```
Γ: −0.351 −0.337 −0.067 0.099
(0, 0, 0.333): −0.434 0.173 0.265
(0, 0.333, −0.333): 0.140
(0, 0.333, 0): −0.434 0.173 0.265
(0, 0.333, 0.333): −0.101 0.395
(0.2, −0.333, −0.333): −0.353 −0.169 −0.043 0.238
(0.2, −0.333, 0): −0.358 −0.320 0.064
(0.2, −0.333, 0.333): −0.434 −0.178 −0.113 0.434
(0.2, 0, −0.333): −0.358 −0.320 0.064
(0.2, 0, 0): −0.376 −0.169 0.109
(0.2, 0, 0.333): −0.345 −0.335 0.090
(0.2, 0.333, −0.333): −0.434 −0.178 −0.113 0.434
(0.2, 0.333, 0): −0.345 −0.335 0.090
(0.2, 0.333, 0.333): −0.304 −0.145 −0.119 0.308
(0.4, −0.333, −0.333): −0.436 −0.281 −0.211 0.016 0.233
(0.4, −0.333, 0): −0.199 −0.128 0.084 0.170 0.419
(0.4, −0.333, 0.333): −0.359 0.007 0.324 0.354
(0.4, 0, −0.333): −0.199 −0.128 0.084 0.170 0.419
(0.4, 0, 0): −0.360 −0.258 −0.148 0.134
(0.4, 0, 0.333): −0.235 −0.105 0.086 0.166 0.408
(0.4, 0.333, −0.333): −0.359 0.007 0.324 0.354
(0.4, 0.333, 0): −0.235 −0.105 0.086 0.166 0.408
(0.4, 0.333, 0.333): −0.385 −0.237 −0.221 −0.040 0.224
```

With Gaussians of 0.15 eV this mesh has n = 3.9282 states per eV and spin, and its pairs of different states have the weight P = 10.8936 per eV².

As an example of the elements, these are the sizes in meV of pattern 1's ΔH among the levels nearest the Fermi level at (0.4, −0.333, 0), which lie at −0.199, −0.128, 0.084, 0.170, 0.419 and 0.590 eV:

```
Group 1
   1.85    4.05    2.49    3.39    4.61    9.07
   4.05    1.74    6.58    2.32    1.62    1.92
   2.49    6.58    0.68    3.66    2.66    1.86
   3.39    2.32    3.66    1.57    3.31    4.71
   4.61    1.62    2.66    3.31    8.54    5.13
   9.07    1.92    1.86    4.71    5.13    5.83
Group 2
   9.08   10.85    7.91    2.25    6.56    2.50
  10.85    7.75    6.58    6.66    4.07    6.03
   7.91    6.58    3.35    6.21    5.80    1.29
   2.25    6.66    6.21    9.05    4.79    6.80
   6.56    4.07    5.80    4.79    1.72    7.43
   2.50    6.03    1.29    6.80    7.43    0.30
Group 3
   1.79    3.82    3.88    5.47    4.99    3.13
   3.82    0.24    9.74    2.47    6.38   10.70
   3.88    9.74    2.46    7.56    2.88    6.87
   5.47    2.47    7.56   12.00    2.14    2.38
   4.99    6.38    2.88    2.14    3.11    0.64
   3.13   10.70    6.87    2.38    0.64    2.10
Group 4
  12.29    4.08    7.20    3.72    8.59    8.64
   4.08    2.72    7.63   10.74    3.60    4.92
   7.20    7.63    1.85    2.41    0.79    4.68
   3.72   10.74    2.41    0.34    7.14    2.92
   8.59    3.60    0.79    7.14    5.54    0.69
   8.64    4.92    4.68    2.92    0.69    1.27
Group 5
   3.68    5.24    2.27    5.23    3.60    0.80
   5.24    9.01    5.54   11.20    4.97    4.41
   2.27    5.54    7.68    5.88    4.94    4.16
   5.23   11.20    5.88    0.65    6.27    1.80
   3.60    4.97    4.94    6.27    4.03    7.05
   0.80    4.41    4.16    1.80    7.05    2.60
```

Pattern 1. VASP's last line for each group, forward and then reversed:

```
   1 F= -.41874344E+03 E0= -.41870151E+03  d E =-.838655E-01
   1 F= -.41874129E+03 E0= -.41869881E+03  d E =-.849568E-01
   1 F= -.41872532E+03 E0= -.41868311E+03  d E =-.844232E-01
   1 F= -.41872931E+03 E0= -.41868704E+03  d E =-.845338E-01
   1 F= -.41870730E+03 E0= -.41866498E+03  d E =-.846310E-01
   1 F= -.41870525E+03 E0= -.41866310E+03  d E =-.843037E-01
   1 F= -.41866039E+03 E0= -.41861797E+03  d E =-.848322E-01
   1 F= -.41865226E+03 E0= -.41861026E+03  d E =-.840096E-01
   1 F= -.41870777E+03 E0= -.41866493E+03  d E =-.856913E-01
   1 F= -.41870845E+03 E0= -.41866678E+03  d E =-.833385E-01
```

| Group | A² (meV) | DFT's work (meV) | S (meV²/eV²) | D (meV²) | Mean square (meV²) | Its λ |
| --- | --- | --- | --- | --- | --- | --- |
| 1 | 1.3512 | 14.45 | 219.025 | 12.341 | 17.823 | 0.0433 |
| 2 | 1.6840 | 43.79 | 308.350 | 24.155 | 27.085 | 0.0565 |
| 3 | 2.2453 | 86.33 | 303.302 | 16.190 | 24.416 | 0.0383 |
| 4 | 5.4683 | 186.26 | 580.468 | 38.080 | 48.815 | 0.0317 |
| 5 | 3.4281 | 83.49 | 336.378 | 32.005 | 31.210 | 0.0324 |

Pattern 2. VASP's last line for each group, forward and then reversed:

```
   1 F= -.41874343E+03 E0= -.41870137E+03  d E =-.841148E-01
   1 F= -.41874395E+03 E0= -.41870161E+03  d E =-.846756E-01
   1 F= -.41873150E+03 E0= -.41868933E+03  d E =-.843475E-01
   1 F= -.41873084E+03 E0= -.41868859E+03  d E =-.845090E-01
   1 F= -.41869631E+03 E0= -.41865445E+03  d E =-.837246E-01
   1 F= -.41869449E+03 E0= -.41865185E+03  d E =-.852836E-01
   1 F= -.41867794E+03 E0= -.41863559E+03  d E =-.846920E-01
   1 F= -.41867708E+03 E0= -.41863501E+03  d E =-.841515E-01
   1 F= -.41871581E+03 E0= -.41867401E+03  d E =-.836010E-01
   1 F= -.41871655E+03 E0= -.41867390E+03  d E =-.853010E-01
```

| Group | A² (meV) | DFT's work (meV) | S (meV²/eV²) | D (meV²) | Mean square (meV²) | Its λ |
| --- | --- | --- | --- | --- | --- | --- |
| 1 | 1.1866 | 11.88 | 189.905 | 8.998 | 14.953 | 0.0414 |
| 2 | 1.5030 | 36.58 | 218.248 | 17.101 | 19.172 | 0.0448 |
| 3 | 2.7571 | 108.53 | 333.442 | 31.950 | 31.003 | 0.0396 |
| 4 | 4.3273 | 144.06 | 405.312 | 24.419 | 33.447 | 0.0274 |
| 5 | 2.7387 | 67.15 | 284.874 | 25.081 | 25.836 | 0.0336 |

Pattern 3. VASP's last line for each group, forward and then reversed:

```
   1 F= -.41874454E+03 E0= -.41870211E+03  d E =-.848694E-01
   1 F= -.41874577E+03 E0= -.41870381E+03  d E =-.839171E-01
   1 F= -.41873910E+03 E0= -.41869634E+03  d E =-.855163E-01
   1 F= -.41874081E+03 E0= -.41869912E+03  d E =-.833701E-01
   1 F= -.41872298E+03 E0= -.41868051E+03  d E =-.849518E-01
   1 F= -.41872320E+03 E0= -.41868120E+03  d E =-.839911E-01
   1 F= -.41869571E+03 E0= -.41865368E+03  d E =-.840712E-01
   1 F= -.41869305E+03 E0= -.41865059E+03  d E =-.849245E-01
   1 F= -.41871919E+03 E0= -.41867728E+03  d E =-.838129E-01
   1 F= -.41871831E+03 E0= -.41867572E+03  d E =-.851711E-01
```

| Group | A² (meV) | DFT's work (meV) | S (meV²/eV²) | D (meV²) | Mean square (meV²) | Its λ |
| --- | --- | --- | --- | --- | --- | --- |
| 1 | 0.7449 | 9.30 | 111.250 | 9.245 | 9.928 | 0.0438 |
| 2 | 0.8128 | 19.58 | 158.466 | 25.934 | 17.895 | 0.0773 |
| 3 | 1.3528 | 53.57 | 189.585 | 10.979 | 15.514 | 0.0404 |
| 4 | 3.2580 | 110.68 | 248.673 | 31.987 | 25.521 | 0.0278 |
| 5 | 2.5290 | 61.96 | 306.262 | 17.486 | 24.989 | 0.0352 |

Here N = 1 × 3.6312 = 3.6312 per eV, which is kept at every width. Averaged over the patterns:

| Group | r | Frequency times √r (THz) | λ at 0.05 eV | λ at 0.1 eV | λ at 0.15 eV | λ at 0.2 eV | λ at 0.3 eV |
| --- | --- | --- | --- | --- | --- | --- | --- |
| 1 | 1.106 | 1.82 | 0.0291 | 0.0411 | 0.0428 | 0.0443 | 0.0471 |
| 2 | 1.034 | 2.96 | 0.0602 | 0.0640 | 0.0595 | 0.0571 | 0.0544 |
| 3 | 1.030 | 4.33 | 0.0252 | 0.0376 | 0.0395 | 0.0402 | 0.0421 |
| 4 | 1.023 | 5.97 | 0.0210 | 0.0269 | 0.0290 | 0.0300 | 0.0312 |
| 5 | 1.019 | 9.37 | 0.0233 | 0.0329 | 0.0338 | 0.0342 | 0.0355 |
| Sum |  |  | 0.1587 | 0.2025 | 0.2045 | 0.2058 | 0.2102 |

### The coupling and the temperature

| Gaussians' width (eV) | States per eV and atom at the Fermi level | λ in 88 atoms, at a fixed density of states | λ in 44 atoms, at a fixed density of states |
| --- | --- | --- | --- |
| 0.05 | 0.1651 | 0.267 | 0.159 |
| 0.1 | 0.1760 | 0.255 | 0.203 |
| 0.15 | 0.1765 | 0.247 | 0.205 |
| 0.2 | 0.1782 | 0.242 | 0.206 |
| 0.3 | 0.1827 | 0.241 | 0.210 |

The main supercell's patterns give 0.291, 0.234 and 0.215 at 0.15 eV, and their mean is λ = 0.247. Each group's standard deviation over the patterns, as a share of its mean and pooled over the supercells, is 0.33, 0.20, 0.07, 0.09 and 0.09. Times its part of λ and over √3, these give 0.0139, 0.0062, 0.0016, 0.0016 and 0.0024, which in quadrature are the sampling error. The other errors are the difference from the smaller supercell, the average's largest change over the widths at which its mesh keeps half its density of states, and the density of states' error, given above:

| Sampling | Difference from the smaller cell, its sampling included | Gaussians' width in the average | In the density of states | In quadrature |
| --- | --- | --- | --- | --- |
| 0.016 | 0.042 | 0.021 | 0.012 | 0.051 |

At 47.99 K for each THz the groups' frequencies are 84, 141, 207, 288 and 447 K. Weighted by their parts of λ, their logarithmic mean is ω_log = 175 K and their root mean square is ω₂ = 249 K.

Allen and Dynes's formula is Tc = f₁ f₂ (ω_log/1.2) exp[−1.04 (1 + λ)/(λ − μ* (1 + 0.62 λ))], with f₁ = [1 + (λ/(2.46 (1 + 3.8 μ*)))^(3/2)]^(1/3) and f₂ = 1 + (ω₂/ω_log − 1) λ²/(λ² + (1.82 (1 + 6.3 μ*) ω₂/ω_log)²). It is zero where the denominator isn't positive. For μ* = 0.1 the denominator is 0.131, f₁ = 1.006 and f₂ = 1.001. In K, at λ and at the two ends of its bar:

| Coulomb repulsion μ*, a setting | At λ = 0.25 | At λ = 0.20 | At λ = 0.30 |
| --- | --- | --- | --- |
| 0 | 0.77 | 0.26 | 1.6 |
| 0.1 | under 0.01 | under 0.01 | 0.08 |
| 0.13 | under 0.01 | under 0.01 | 0.01 |
| 0.16 | under 0.01 | under 0.01 | under 0.01 |

The electrons' heat capacity is γT, with γ = (π²k²/3) × 0.1651 per eV and atom × (1 + λ) = 0.485 mJ/K² for a mole of atoms.

The density's relative error, 0.050, moves both factors, and λ's other errors come to 0.049, so γ's bar is 0.389 × √(0.049² + [0.050 × (1 + 2λ)]²) = 0.035 mJ/K². The smaller supercell has ω_log = 184 K.

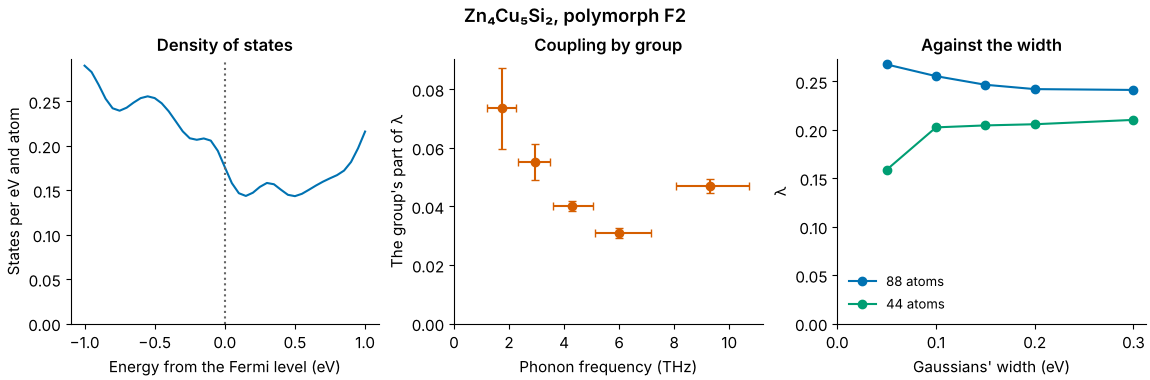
The density of states of both spins, with Gaussians of 0.1 eV (left). Each group of phonons' part of the coupling λ in the main supercell, with its range of frequencies and its sampling error (middle). The whole of λ against the width of the Gaussians that stand for the Fermi surface, at a fixed density of states (right).

### Limits

The main supercell holds 2 of the phonons' wave vectors, and the smaller one Γ alone. In the smaller one, pairs of different states have 71% of the weight, against 87% in the main one, and the states' own shifts stand in for the rest.

The Coulomb repulsion μ* wasn't calculated, so the temperature is given for several settings, and always with the same mean phonon.

Every mode takes its group's mean correction to the stiffness, though the coupling itself softens the modes that couple most. Using the mean therefore tends to underestimate λ, which no bar covers.

The theory is isotropic and harmonic. Spin polarisation, spin fluctuations and spin–orbit coupling are left out, and no bar covers those or the functional's error.

### Wall time and hardware

Phonons by finite displacements in PET-MAD, supercells of 88 and 44 atoms: 176 s of wall time on 16 virtual x86-64 CPUs (AMD EPYC), loading included

## Molecular dynamics of Zn4Cu5Si2, polymorph F2

Classical molecular dynamics in a learned interatomic potential, by velocity Verlet with stochastic rescaling of the velocities and of the cell, which sample the constant-temperature, constant-pressure ensemble. It asks whether the structure survives heat, where it melts, and how its atoms move. The nuclei are classical, which overstates the heat capacity and the expansion of light or stiffly bound atoms near room temperature, and understates their motion. The potential has no explicit electrons. The runs last tens of picoseconds in small boxes, so surviving them shows that nothing happens quickly, and says nothing of slow decomposition.

Polymorph F2 has several orderings. Only F2-1 was run, and it stands for orderings that have 100% of the weight at 300 K. No run is long enough for the orderings to come to equilibrium, so each keeps the one that it began with unless atoms are seen to move.

### The box

Relaxed again in the learned potential, the cell has 44 atoms, with a = 5.793, b = 10.338 and c = 10.338 Å, α = 67.7°, β = 90.0° and γ = 90.0°. Its volume is 13.014 Å³ per atom, 2.4% more than in r²SCAN+rVV10. This is the smallest cell with its shortest edges, and all directions below refer to it.

| Atom | Element | x | y | z |
| --- | --- | --- | --- | --- |
| 1 | Si | 0.2598 | 0.5806 | 0.5826 |
| 2 | Si | 0.7495 | 0.8241 | 0.3411 |
| 3 | Si | 0.2563 | 0.1678 | 0.6626 |
| 4 | Si | 0.7394 | 0.9268 | 0.9123 |
| 5 | Si | 0.2606 | 0.0877 | 0.0732 |
| 6 | Si | 0.7437 | 0.3374 | 0.8322 |
| 7 | Si | 0.2505 | 0.6589 | 0.1759 |
| 8 | Si | 0.7402 | 0.4174 | 0.4194 |
| 9 | Cu | 0.0000 | 0.3769 | 0.6231 |
| 10 | Cu | 0.0000 | 0.1354 | 0.8646 |
| 11 | Cu | 0.9811 | 0.9812 | 0.7077 |
| 12 | Cu | 0.0026 | 0.2288 | 0.4671 |
| 13 | Cu | 0.0139 | 0.0163 | 0.2782 |
| 14 | Cu | 0.9954 | 0.7772 | 0.5449 |
| 15 | Cu | 0.5031 | 0.7924 | 0.5495 |
| 16 | Cu | 0.4865 | 0.0189 | 0.2903 |
| 17 | Cu | 0.4959 | 0.2187 | 0.4537 |
| 18 | Cu | 0.5139 | 0.9641 | 0.6968 |
| 19 | Cu | 0.0000 | 0.8773 | 0.1227 |
| 20 | Cu | 0.5000 | 0.8698 | 0.1302 |
| 21 | Cu | 0.0046 | 0.4551 | 0.2228 |
| 22 | Cu | 0.9861 | 0.7218 | 0.9837 |
| 23 | Cu | 0.9974 | 0.5329 | 0.7712 |
| 24 | Cu | 0.0189 | 0.2923 | 0.0188 |
| 25 | Cu | 0.4861 | 0.3032 | 0.0359 |
| 26 | Cu | 0.5041 | 0.5463 | 0.7813 |
| 27 | Cu | 0.5135 | 0.7097 | 0.9811 |
| 28 | Cu | 0.4969 | 0.4505 | 0.2076 |
| 29 | Zn | 0.6832 | 0.1925 | 0.6826 |
| 30 | Zn | 0.2736 | 0.9353 | 0.9063 |
| 31 | Zn | 0.2499 | 0.7804 | 0.3481 |
| 32 | Zn | 0.7123 | 0.5786 | 0.5459 |
| 33 | Zn | 0.2337 | 0.0035 | 0.4968 |
| 34 | Zn | 0.7644 | 0.7493 | 0.7632 |
| 35 | Zn | 0.2380 | 0.7540 | 0.7615 |
| 36 | Zn | 0.7643 | 0.0083 | 0.4856 |
| 37 | Zn | 0.7501 | 0.6519 | 0.2196 |
| 38 | Zn | 0.2877 | 0.4541 | 0.4214 |
| 39 | Zn | 0.3168 | 0.3174 | 0.8075 |
| 40 | Zn | 0.7264 | 0.0937 | 0.0647 |
| 41 | Zn | 0.2357 | 0.5144 | 0.9917 |
| 42 | Zn | 0.7620 | 0.2385 | 0.2460 |
| 43 | Zn | 0.2356 | 0.2368 | 0.2507 |
| 44 | Zn | 0.7663 | 0.5032 | 0.9965 |

It was repeated 2×2×2 times, which gives 352 atoms and a box 11.6 Å wide at its narrowest. The time step was 3 fs, set by the lightest atom.

### Heating until it flows

Three independent runs began at 100 K and were heated at 20 K/ps at zero pressure, with the cell free to change size and shape. The first run's table has every element. Each row is a mean over 2 ps. An element's order is the projection of its 20 strongest Bragg amplitudes on those of the crystal at rest, Re Σ F(hkl) F₀(hkl)* / Σ |F₀(hkl)|². Vibration lowers it gently, and melting takes it to 0. Its move is the mean squared shift, in Å², of its atoms' mean positions since two rows before. The order counts as lost from where its mean over the atoms stays under 0.25, which sliding layers or turning groups can bring about too. The box flows from where every element's move stays over 1.5 Å².

| T (K) | Enthalpy (meV/atom) | V (Å³/atom) | Si order | Cu order | Zn order | Mean order | Si move | Cu move | Zn move |
| --- | --- | --- | --- | --- | --- | --- | --- | --- | --- |
| 120 | 0.0 | 13.096 | 0.99 | 0.98 | 0.98 | 0.98 | 0.00 | 0.00 | 0.00 |
| 160 | 10.9 | 13.146 | 0.99 | 0.97 | 0.98 | 0.97 | 0.00 | 0.00 | 0.00 |
| 199 | 20.0 | 13.168 | 0.99 | 0.96 | 0.97 | 0.97 | 0.00 | 0.00 | 0.00 |
| 239 | 31.2 | 13.202 | 0.98 | 0.95 | 0.96 | 0.96 | 0.00 | 0.00 | 0.00 |
| 279 | 43.1 | 13.250 | 0.98 | 0.94 | 0.96 | 0.95 | 0.00 | 0.00 | 0.00 |
| 319 | 50.9 | 13.249 | 0.98 | 0.93 | 0.95 | 0.95 | 0.00 | 0.00 | 0.00 |
| 358 | 62.9 | 13.288 | 0.97 | 0.92 | 0.95 | 0.94 | 0.00 | 0.00 | 0.00 |
| 398 | 74.6 | 13.342 | 0.97 | 0.91 | 0.94 | 0.93 | 0.00 | 0.00 | 0.00 |
| 438 | 82.8 | 13.350 | 0.97 | 0.90 | 0.93 | 0.92 | 0.00 | 0.00 | 0.00 |
| 478 | 93.6 | 13.367 | 0.96 | 0.90 | 0.93 | 0.92 | 0.00 | 0.00 | 0.00 |
| 518 | 103.1 | 13.432 | 0.96 | 0.89 | 0.92 | 0.92 | 0.00 | 0.00 | 0.00 |
| 557 | 117.6 | 13.450 | 0.96 | 0.88 | 0.91 | 0.90 | 0.00 | 0.00 | 0.00 |
| 597 | 133.0 | 13.551 | 0.95 | 0.86 | 0.89 | 0.89 | 0.00 | 0.00 | 0.00 |
| 637 | 145.8 | 13.602 | 0.94 | 0.84 | 0.88 | 0.88 | 0.00 | 0.00 | 0.00 |
| 677 | 150.1 | 13.568 | 0.94 | 0.85 | 0.89 | 0.88 | 0.00 | 0.00 | 0.00 |
| 716 | 160.0 | 13.590 | 0.95 | 0.84 | 0.88 | 0.88 | 0.00 | 0.00 | 0.00 |
| 756 | 181.4 | 13.717 | 0.94 | 0.81 | 0.86 | 0.85 | 0.00 | 0.00 | 0.01 |
| 796 | 185.6 | 13.688 | 0.94 | 0.81 | 0.86 | 0.85 | 0.00 | 0.00 | 0.01 |
| 836 | 207.6 | 13.759 | 0.93 | 0.78 | 0.85 | 0.83 | 0.00 | 0.02 | 0.03 |
| 876 | 206.9 | 13.722 | 0.92 | 0.79 | 0.84 | 0.83 | 0.00 | 0.04 | 0.05 |
| 915 | 217.4 | 13.766 | 0.92 | 0.78 | 0.84 | 0.82 | 0.00 | 0.02 | 0.03 |
| 955 | 221.8 | 13.803 | 0.92 | 0.77 | 0.83 | 0.82 | 0.00 | 0.04 | 0.05 |
| 995 | 244.9 | 13.928 | 0.90 | 0.75 | 0.81 | 0.80 | 0.01 | 0.04 | 0.04 |
| 1035 | 260.5 | 13.948 | 0.90 | 0.74 | 0.80 | 0.79 | 0.01 | 0.03 | 0.06 |
| 1074 | 269.6 | 14.090 | 0.90 | 0.71 | 0.78 | 0.77 | 0.01 | 0.06 | 0.09 |
| 1114 | 286.4 | 14.093 | 0.88 | 0.69 | 0.76 | 0.75 | 0.01 | 0.07 | 0.10 |
| 1154 | 295.2 | 14.155 | 0.89 | 0.69 | 0.75 | 0.75 | 0.01 | 0.10 | 0.10 |
| 1194 | 328.5 | 14.325 | 0.85 | 0.63 | 0.71 | 0.70 | 0.02 | 0.15 | 0.19 |
| 1234 | 339.4 | 14.326 | 0.85 | 0.62 | 0.69 | 0.68 | 0.02 | 0.31 | 0.32 |
| 1273 | 354.5 | 14.410 | 0.81 | 0.52 | 0.60 | 0.60 | 0.05 | 0.55 | 0.88 |
| 1313 | 393.5 | 14.540 | 0.69 | 0.42 | 0.49 | 0.49 | 0.37 | 1.10 | 1.33 |
| 1353 | 444.6 | 14.870 | 0.34 | 0.14 | 0.19 | 0.19 | 1.64 | 2.89 | 3.56 |
| 1393 | 488.1 | 15.222 | 0.03 | 0.00 | 0.00 | 0.00 | 6.85 | 6.85 | 8.59 |
| 1433 | 499.1 | 15.329 | -0.03 | 0.00 | 0.00 | 0.00 | 11.26 | 10.26 | 11.53 |
| 1472 | 518.5 | 15.423 | 0.01 | 0.01 | 0.01 | 0.01 | 14.64 | 12.14 | 15.41 |
| 1512 | 528.3 | 15.416 | 0.01 | 0.00 | -0.01 | 0.00 | 14.65 | 12.88 | 15.14 |
| 1552 | 557.8 | 15.523 | 0.01 | 0.00 | 0.00 | 0.00 | 15.07 | 12.15 | 12.59 |

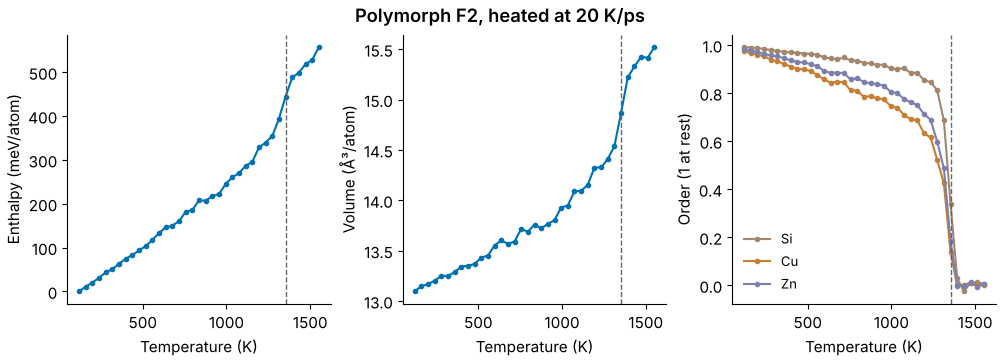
The enthalpy (from the first point), volume and each element's order as polymorph F2 is heated at 20 K/ps in the learned potential. The dashed line, at 1353 K, is where the order's mean over the atoms falls under 0.25 for good.

Heated at 20 K/ps, the crystal lost its order at about 1353 K and flowed from there. A perfect crystal with no surface superheats at this rate, so it would melt below where it flowed.

Another run, with the order's mean over the atoms, and the least move among the elements:

| T (K) | Enthalpy (meV/atom) | V (Å³/atom) | Mean order | Move |
| --- | --- | --- | --- | --- |
| 120 | 0.0 | 13.105 | 0.98 | 0.00 |
| 160 | 10.4 | 13.134 | 0.98 | 0.00 |
| 199 | 21.0 | 13.183 | 0.97 | 0.00 |
| 239 | 32.1 | 13.181 | 0.96 | 0.00 |
| 279 | 41.8 | 13.257 | 0.96 | 0.00 |
| 319 | 52.1 | 13.257 | 0.95 | 0.00 |
| 358 | 64.8 | 13.290 | 0.94 | 0.00 |
| 398 | 74.4 | 13.319 | 0.94 | 0.00 |
| 438 | 88.5 | 13.359 | 0.92 | 0.00 |
| 478 | 94.1 | 13.429 | 0.91 | 0.00 |
| 518 | 106.0 | 13.412 | 0.91 | 0.00 |
| 557 | 119.0 | 13.493 | 0.90 | 0.00 |
| 597 | 128.6 | 13.506 | 0.90 | 0.00 |
| 637 | 140.2 | 13.569 | 0.89 | 0.00 |
| 677 | 156.9 | 13.636 | 0.87 | 0.00 |
| 716 | 163.7 | 13.634 | 0.86 | 0.00 |
| 756 | 169.3 | 13.613 | 0.86 | 0.00 |
| 796 | 182.9 | 13.672 | 0.86 | 0.00 |
| 836 | 197.2 | 13.756 | 0.84 | 0.00 |
| 876 | 206.1 | 13.780 | 0.84 | 0.00 |
| 915 | 220.0 | 13.849 | 0.83 | 0.00 |
| 955 | 234.8 | 13.912 | 0.81 | 0.00 |
| 995 | 240.9 | 13.926 | 0.80 | 0.00 |
| 1035 | 256.0 | 13.968 | 0.80 | 0.01 |
| 1074 | 277.5 | 14.079 | 0.76 | 0.01 |
| 1114 | 286.0 | 14.134 | 0.76 | 0.01 |
| 1154 | 296.9 | 14.140 | 0.74 | 0.01 |
| 1194 | 314.0 | 14.248 | 0.71 | 0.01 |
| 1234 | 345.6 | 14.376 | 0.62 | 0.03 |
| 1273 | 372.9 | 14.511 | 0.55 | 0.06 |
| 1313 | 416.5 | 14.793 | 0.33 | 0.62 |
| 1353 | 462.5 | 14.963 | 0.06 | 3.13 |
| 1393 | 490.9 | 15.211 | 0.01 | 8.01 |
| 1433 | 488.5 | 15.200 | -0.01 | 10.63 |
| 1472 | 528.0 | 15.343 | 0.00 | 11.04 |
| 1512 | 521.8 | 15.403 | 0.00 | 11.89 |

Another run, with the order's mean over the atoms, and the least move among the elements:

| T (K) | Enthalpy (meV/atom) | V (Å³/atom) | Mean order | Move |
| --- | --- | --- | --- | --- |
| 120 | 0.0 | 13.097 | 0.98 | 0.00 |
| 160 | 9.7 | 13.131 | 0.97 | 0.00 |
| 199 | 21.0 | 13.153 | 0.97 | 0.00 |
| 239 | 30.6 | 13.202 | 0.96 | 0.00 |
| 279 | 41.4 | 13.214 | 0.95 | 0.00 |
| 319 | 54.9 | 13.254 | 0.95 | 0.00 |
| 358 | 64.9 | 13.329 | 0.94 | 0.00 |
| 398 | 76.8 | 13.350 | 0.93 | 0.00 |
| 438 | 84.9 | 13.367 | 0.93 | 0.00 |
| 478 | 93.3 | 13.393 | 0.92 | 0.00 |
| 518 | 108.2 | 13.466 | 0.91 | 0.00 |
| 557 | 117.8 | 13.488 | 0.90 | 0.00 |
| 597 | 128.3 | 13.524 | 0.89 | 0.00 |
| 637 | 136.9 | 13.492 | 0.89 | 0.00 |
| 677 | 154.4 | 13.577 | 0.87 | 0.00 |
| 716 | 160.9 | 13.639 | 0.87 | 0.00 |
| 756 | 171.1 | 13.628 | 0.86 | 0.00 |
| 796 | 185.2 | 13.656 | 0.85 | 0.00 |
| 836 | 202.0 | 13.734 | 0.84 | 0.00 |
| 876 | 205.4 | 13.799 | 0.84 | 0.00 |
| 915 | 214.7 | 13.810 | 0.83 | 0.00 |
| 955 | 238.7 | 13.916 | 0.80 | 0.00 |
| 995 | 250.9 | 13.973 | 0.79 | 0.00 |
| 1035 | 258.1 | 13.922 | 0.79 | 0.01 |
| 1074 | 280.8 | 14.060 | 0.77 | 0.01 |
| 1114 | 292.6 | 14.142 | 0.75 | 0.01 |
| 1154 | 303.6 | 14.152 | 0.73 | 0.01 |
| 1194 | 324.0 | 14.233 | 0.71 | 0.02 |
| 1234 | 338.8 | 14.343 | 0.69 | 0.02 |
| 1273 | 347.0 | 14.316 | 0.65 | 0.03 |
| 1313 | 374.8 | 14.513 | 0.60 | 0.04 |
| 1353 | 429.2 | 14.826 | 0.37 | 0.32 |
| 1393 | 469.1 | 15.120 | 0.09 | 3.07 |
| 1433 | 504.7 | 15.277 | 0.01 | 7.37 |
| 1472 | 530.0 | 15.458 | 0.00 | 10.37 |
| 1512 | 533.5 | 15.373 | 0.00 | 13.43 |
| 1552 | 559.2 | 15.584 | 0.00 | 12.39 |

Read in the same way, the runs give:

| Run | Order lost (K) | Flows (K) |
| --- | --- | --- |
| 1 | 1353 | 1353 |
| 2 | 1353 | 1353 |
| 3 | 1393 | 1393 |

Over 3 independent heating runs the order was lost at 1366 ± 20 K. That error is the runs' scatter, and leaves out the potential's own. It is the standard error of the mean, or half the step between rows if that is larger.

### The crystal beside its own melt

A second copy of the box was melted, and cooled to 960 K. That melt and the crystal were each followed there for 8 ps at zero pressure. The enthalpy is from the crystal at rest. Errors are from five blocks, and are doubled, since blocks so short are correlated.

|  | Enthalpy (meV/atom) | V (Å³/atom) |
| --- | --- | --- |
| Crystal | 269.5 ± 9.8 | 13.899 ± 0.049 |
| Melt | 370.5 ± 3.2 | 14.566 ± 0.041 |

So the heat of melting at that temperature is 370.5 − 269.5 = 101 ± 10 meV per atom, and the volume changes by 14.566/13.899 − 1 = 5%. A melt that is thick at that temperature may not have had time to settle, which those errors leave out.

A surface takes away the barrier to melting, so such a melt was stacked on a slab of the crystal 23.7 Å thick, cut across the a axis where that leaves the least dipole. That gave 1056 atoms, 37.5 Å long, with two interfaces of 409 Å². Copies settled for 4 ps at each temperature and then ran for 40 ps at zero pressure. Melting takes up heat and freezing gives it out, so the enthalpy shows which side grows. The table has it in meV per atom, from the mean of each run's first three values.

| Time (ps) | 780 K | 880 K | 970 K | 1070 K | 1170 K | 1270 K |
| --- | --- | --- | --- | --- | --- | --- |
| 1 | 0.4 | 1.4 | -1.4 | -6.1 | -12.7 | -6.3 |
| 3 | -1.2 | -0.9 | 0.2 | 1.8 | 1.1 | 2.2 |
| 5 | 0.8 | -0.4 | 1.2 | 4.3 | 11.6 | 4.1 |
| 7 | 1.2 | -3.8 | -0.1 | 12.0 | 22.4 | 9.1 |
| 9 | 1.7 | -3.4 | 1.9 | 12.2 | 18.4 | -4.4 |
| 11 | -6.3 | -1.4 | 5.0 | 15.4 | 19.2 | 3.9 |
| 13 | -2.6 | -1.3 | 9.8 | 32.3 | 19.4 | 2.7 |
| 15 | -3.4 | -0.7 | 8.5 | 49.2 | 19.5 | 1.4 |
| 17 | -2.7 | 1.4 | 15.5 | 47.0 | 15.1 | -2.8 |
| 19 | -3.7 | -6.1 | 20.3 | 40.1 | 10.2 | 0.0 |
| 21 | -1.4 | -1.8 | 20.0 | 42.1 | 20.1 | 1.1 |
| 23 | 0.4 | -0.8 | 18.8 | 42.8 | 21.8 | 2.6 |
| 25 | -5.5 | -0.2 | 17.4 | 45.8 | 25.2 | 2.9 |
| 27 | -4.3 | 0.1 | 15.2 | 38.8 | 19.8 | 1.6 |
| 29 | -0.7 | -1.3 | 18.0 | 41.5 | 22.2 | -4.8 |
| 31 | -1.4 | -2.9 | 23.0 | 45.7 | 23.4 | -2.1 |
| 33 | 0.2 | -3.2 | 23.8 | 49.9 | 20.1 | 5.1 |
| 35 | -9.0 | -1.5 | 26.6 | 40.3 | 26.0 | 8.8 |
| 37 | -3.9 | 0.6 | 32.1 | 48.5 | 26.6 | -1.0 |
| 39 | -8.3 | 3.4 | 34.4 | 44.1 | 21.9 | -0.3 |

The mean of the last three values, over the heat of melting of 101 meV per atom, is the run's rise, which is about the share of the box that melted between those times. It misses what melted sooner, so it can be small in a hot run whose slab has gone. Its error is from the scatter between successive values, taken 1.6 times since they are correlated. The table also gives the share of each element's atoms in the slab that ended within 1.5 Å of where they began, and the share of the melt's atoms within 0.7 Å of the crystal's lattice, carried on beyond its faces, at the start and at the end. A run melts if its rise is over 6% and over twice its error. If instead no element kept 30% of its places, its slab counts as gone, by melting while it settled, provided that a colder run melted. Otherwise it has only left its places, as sliding would do too. It grows if half the melt ends on the lattice, or if the enthalpy fell by 6% and the share on the lattice rose by 10 points, since a cold melt also gives out heat by relaxing.

| T (K) | Rise (%) | Si kept (%) | Cu kept (%) | Zn kept (%) | Melt on the lattice (%) | Verdict |
| --- | --- | --- | --- | --- | --- | --- |
| 780 | -7 ± 3 | 100 | 92 | 93 | 16 to 26 | grows |
| 880 | 1 ± 2 | 98 | 88 | 86 | 22 to 22 | steady |
| 970 | 31 ± 2 | 62 | 43 | 38 | 13 to 7 | melts |
| 1070 | 44 ± 6 | 1 | 1 | 4 | 9 to 4 | melts |
| 1170 | 25 ± 5 | 1 | 1 | 1 | 5 to 3 | melts |
| 1270 | 2 ± 5 | 0 | 1 | 0 | 6 to 3 | slab gone |

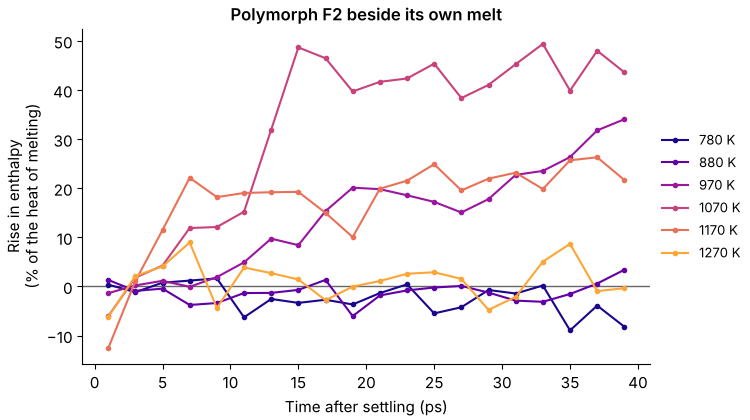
The enthalpy of a box of polymorph F2 and its melt against time, at 6 temperatures, from each run's start and as a share of the heat of melting. A rising line is melting, and a falling one is growth or a relaxing melt. A level line is a slab that neither melts nor grows, or one that has already gone. At 1270 K the slab had gone, but any rise from the run's start to its end is too small or too uncertain to show by itself that it melted.

Beside its own melt it grew at 780 K and melted from 970 K, so the potential's melting point lies between the two. A complex crystal grows far more slowly than it melts, and a slab this thin can melt a little below the bulk. This is melting to a liquid of the same composition, and a real sample may first split into other compounds, which takes longer than any of these runs.

### Runs at fixed temperatures

Independent runs began from the crystal at rest. Each settled for 10 ps and was measured for 20 ps at zero pressure, and then ran for 20 ps in its mean cell with a weak thermostat, so that the vibrations are undisturbed. The temperatures were chosen from the runs above. The enthalpy is measured from the crystal at rest, and errors are from five blocks.

| T set (K) | T found (K) | Enthalpy (meV/atom) | V (Å³/atom) | a (Å) | b (Å) | c (Å) | α (°) | β (°) | γ (°) |
| --- | --- | --- | --- | --- | --- | --- | --- | --- | --- |
| 300 | 299 | 78.7 ± 0.4 | 13.254 ± 0.003 | 5.837 ± 0.005 | 10.396 ± 0.004 | 10.386 ± 0.004 | 67.72 ± 0.04 | 90.07 ± 0.02 | 90.03 ± 0.02 |
| 450 | 454 | 120.8 ± 0.6 | 13.382 ± 0.002 | 5.838 ± 0.009 | 10.426 ± 0.011 | 10.423 ± 0.009 | 68.16 ± 0.12 | 90.13 ± 0.07 | 90.01 ± 0.07 |
| 600 | 594 | 159.6 ± 1.9 | 13.517 ± 0.014 | 5.854 ± 0.009 | 10.458 ± 0.011 | 10.463 ± 0.005 | 68.20 ± 0.21 | 90.07 ± 0.04 | 89.97 ± 0.03 |
| 750 | 759 | 207.5 ± 2.3 | 13.689 ± 0.008 | 5.896 ± 0.011 | 10.493 ± 0.013 | 10.496 ± 0.015 | 68.09 ± 0.04 | 90.08 ± 0.10 | 90.06 ± 0.04 |
| 900 | 906 | 252.0 ± 2.5 | 13.848 ± 0.013 | 5.939 ± 0.018 | 10.520 ± 0.020 | 10.518 ± 0.015 | 68.02 ± 0.18 | 89.96 ± 0.09 | 89.88 ± 0.07 |

A run that is still changing shows a drift. These are successive tenths of each measured stretch, as the enthalpy in meV per atom and V in Å³ per atom.

| Tenth | 300 K | 450 K | 600 K | 750 K | 900 K |
| --- | --- | --- | --- | --- | --- |
| 1 | 79.3, 13.246 | 121.2, 13.364 | 159.1, 13.509 | 216.8, 13.719 | 259.2, 13.908 |
| 2 | 79.1, 13.246 | 123.1, 13.407 | 158.4, 13.529 | 205.2, 13.668 | 253.4, 13.851 |
| 3 | 80.4, 13.279 | 121.0, 13.365 | 163.3, 13.552 | 207.1, 13.736 | 239.5, 13.759 |
| 4 | 77.9, 13.245 | 119.2, 13.395 | 168.9, 13.578 | 201.5, 13.689 | 247.9, 13.838 |
| 5 | 77.7, 13.253 | 121.1, 13.380 | 158.8, 13.489 | 198.9, 13.651 | 256.5, 13.861 |
| 6 | 80.2, 13.258 | 119.0, 13.369 | 153.0, 13.460 | 202.2, 13.675 | 258.7, 13.851 |
| 7 | 80.7, 13.258 | 120.2, 13.388 | 156.0, 13.509 | 205.3, 13.682 | 250.9, 13.870 |
| 8 | 77.7, 13.260 | 118.5, 13.382 | 156.7, 13.527 | 210.7, 13.688 | 247.4, 13.849 |
| 9 | 77.2, 13.247 | 122.7, 13.378 | 158.5, 13.497 | 211.6, 13.679 | 250.7, 13.836 |
| 10 | 76.7, 13.245 | 121.7, 13.396 | 163.2, 13.522 | 215.6, 13.705 | 255.5, 13.859 |

Straight lines were put through the runs at 300, 450, 600, 750 and 900 K. They take the two coldest runs, and further ones for as long as the framework stands, no element diffuses and the relaxed frame stays within 3 meV per atom of the coldest's (below). A line's slope is Σ (T − T̄) y / Σ (T − T̄)², where T is the temperature found and Σ (T − T̄)² = 230841 K². With y = ln V, the volume's expansion is 16.785/230841 = 73 ± 2 × 10⁻⁶/K. The same for a, b and c gives 29 ± 6, 20 ± 3 and 21 ± 2 × 10⁻⁶/K. With y the enthalpy in meV, the heat capacity is 65852/230841 = 0.2853 meV/K per atom, or 3.31 ± 0.04 k. The errors are from the blocks' errors, or from the points' scatter about the line where that is larger. These are means over that range with classical nuclei, and a classical harmonic crystal has exactly 3 k.

### Whether it survives

The last frame of each run was relaxed at 0 K, cell and all. A crystal that only vibrated returns to its starting energy, one that gathered defects ends above it, and an end below it is a lower structure or distortion that this box can hold. The framework counts as standing if the order's mean over the atoms is over 0.2 and some element's is over 0.3.

| T (K) | Si order | Cu order | Zn order | Mean order | Relaxed energy (meV/atom) | Relaxed V (Å³/atom) | Atoms off their sites |
| --- | --- | --- | --- | --- | --- | --- | --- |
| 300 | 0.98 | 0.93 | 0.95 | 0.95 | 0.0 | 13.015 | 0 |
| 450 | 0.96 | 0.89 | 0.93 | 0.92 | 0.0 | 13.015 | 0 |
| 600 | 0.95 | 0.87 | 0.91 | 0.90 | 0.0 | 13.015 | 0 |
| 750 | 0.93 | 0.83 | 0.87 | 0.87 | 0.0 | 13.014 | 0 |
| 900 | 0.92 | 0.76 | 0.82 | 0.81 | 0.0 | 13.015 | 0 |

The framework stood for 50 ps at 300, 450, 600, 750 and 900 K. Relaxed at 0 K, the last frame from 300, 450, 600, 750 and 900 K returned to the starting structure. No element's own diffusion was resolved while the framework stood.

### Thermal motion

The atoms' paths were followed over the last 40 ps of each run.

The mean squared displacement of Si, in Å²:

| Time (ps) | 300 K | 450 K | 600 K | 750 K | 900 K |
| --- | --- | --- | --- | --- | --- |
| 0.05 | 0.038 | 0.059 | 0.079 | 0.101 | 0.123 |
| 0.10 | 0.035 | 0.058 | 0.082 | 0.112 | 0.146 |
| 0.15 | 0.054 | 0.084 | 0.112 | 0.146 | 0.186 |
| 0.26 | 0.050 | 0.078 | 0.105 | 0.141 | 0.184 |
| 0.46 | 0.044 | 0.073 | 0.100 | 0.137 | 0.182 |
| 0.77 | 0.043 | 0.071 | 0.097 | 0.132 | 0.174 |
| 1.33 | 0.042 | 0.067 | 0.094 | 0.130 | 0.173 |
| 2.29 | 0.042 | 0.069 | 0.092 | 0.130 | 0.172 |
| 3.98 | 0.044 | 0.072 | 0.099 | 0.133 | 0.175 |
| 6.02 | 0.042 | 0.070 | 0.097 | 0.134 | 0.173 |
| 8.01 | 0.043 | 0.072 | 0.097 | 0.133 | 0.178 |
| 10.00 | 0.045 | 0.072 | 0.097 | 0.134 | 0.181 |
| 11.98 | 0.043 | 0.071 | 0.096 | 0.135 | 0.184 |
| 13.97 | 0.043 | 0.072 | 0.098 | 0.137 | 0.177 |
| 16.01 | 0.045 | 0.075 | 0.100 | 0.129 | 0.175 |

The mean squared displacement of Cu, in Å²:

| Time (ps) | 300 K | 450 K | 600 K | 750 K | 900 K |
| --- | --- | --- | --- | --- | --- |
| 0.05 | 0.025 | 0.039 | 0.052 | 0.066 | 0.080 |
| 0.10 | 0.065 | 0.102 | 0.135 | 0.173 | 0.212 |
| 0.15 | 0.083 | 0.131 | 0.176 | 0.232 | 0.291 |
| 0.26 | 0.080 | 0.129 | 0.173 | 0.239 | 0.312 |
| 0.46 | 0.065 | 0.109 | 0.150 | 0.211 | 0.288 |
| 0.77 | 0.064 | 0.105 | 0.142 | 0.200 | 0.268 |
| 1.33 | 0.063 | 0.103 | 0.142 | 0.201 | 0.278 |
| 2.29 | 0.063 | 0.102 | 0.138 | 0.198 | 0.284 |
| 3.98 | 0.067 | 0.110 | 0.149 | 0.207 | 0.296 |
| 6.02 | 0.065 | 0.104 | 0.147 | 0.208 | 0.297 |
| 8.01 | 0.064 | 0.108 | 0.146 | 0.208 | 0.300 |
| 10.00 | 0.068 | 0.108 | 0.147 | 0.208 | 0.302 |
| 11.98 | 0.066 | 0.102 | 0.141 | 0.211 | 0.299 |
| 13.97 | 0.066 | 0.109 | 0.143 | 0.213 | 0.299 |
| 16.01 | 0.067 | 0.105 | 0.146 | 0.199 | 0.300 |

The mean squared displacement of Zn, in Å²:

| Time (ps) | 300 K | 450 K | 600 K | 750 K | 900 K |
| --- | --- | --- | --- | --- | --- |
| 0.05 | 0.025 | 0.038 | 0.050 | 0.064 | 0.078 |
| 0.10 | 0.063 | 0.099 | 0.131 | 0.168 | 0.209 |
| 0.15 | 0.081 | 0.129 | 0.174 | 0.230 | 0.291 |
| 0.26 | 0.093 | 0.150 | 0.203 | 0.277 | 0.357 |
| 0.46 | 0.068 | 0.113 | 0.156 | 0.224 | 0.315 |
| 0.77 | 0.067 | 0.112 | 0.153 | 0.216 | 0.295 |
| 1.33 | 0.065 | 0.107 | 0.150 | 0.218 | 0.309 |
| 2.29 | 0.065 | 0.107 | 0.146 | 0.216 | 0.319 |
| 3.98 | 0.070 | 0.115 | 0.158 | 0.224 | 0.341 |
| 6.02 | 0.067 | 0.111 | 0.156 | 0.226 | 0.339 |
| 8.01 | 0.067 | 0.114 | 0.157 | 0.222 | 0.352 |
| 10.00 | 0.069 | 0.112 | 0.154 | 0.232 | 0.356 |
| 11.98 | 0.070 | 0.109 | 0.148 | 0.233 | 0.349 |
| 13.97 | 0.066 | 0.114 | 0.155 | 0.231 | 0.353 |
| 16.01 | 0.070 | 0.114 | 0.157 | 0.218 | 0.344 |

U is the variance of an atom's position along one direction, for the atoms that kept to one site, with their mean position over each picosecond within 1 Å of it, and B = 8π²U is the thermal factor that diffraction would measure. Their errors are from the scatter among copies of one site, and from how far the run was off its temperature, and are doubled, since the copies don't move independently. The counts and the furthest move compare an atom's mean position in the last picosecond with that in the first, so they leave out vibration and fast turning. D is a sixth of the slope of the mean squared displacement, between a tenth and four tenths of the run. It is resolved if it's over three times its error, from resampling the atoms, and ten atoms went beyond 2 Å, or if it's over twice its error and five went beyond 6 Å. The element then diffuses if two went beyond 6 Å, and otherwise D is an upper limit. Short of that, it changes place if any atom went beyond 2 Å, and strays if over a quarter of its atoms didn't keep to one site. Otherwise it vibrates, off its site if half its atoms ended over 0.5 Å from any.

| T (K) | Element | Atoms | Kept one site | Median from a site (Å) | U (Å²) | B (Å²) | Over 2 Å | Over 6 Å | Furthest (Å) | D (cm²/s) | Verdict |
| --- | --- | --- | --- | --- | --- | --- | --- | --- | --- | --- | --- |
| 300 | Si | 64 | 64 | 0.02 | 0.0073 ± 0.0001 | 0.58 ± 0.01 | 0 | 0 | 0.1 | not resolved | vibrates |
| 300 | Cu | 160 | 160 | 0.03 | 0.0109 ± 0.0001 | 0.86 ± 0.01 | 0 | 0 | 0.1 | not resolved | vibrates |
| 300 | Zn | 128 | 128 | 0.03 | 0.0114 ± 0.0001 | 0.90 ± 0.01 | 0 | 0 | 0.1 | not resolved | vibrates |
| 450 | Si | 64 | 64 | 0.03 | 0.0119 ± 0.0003 | 0.94 ± 0.02 | 0 | 0 | 0.1 | not resolved | vibrates |
| 450 | Cu | 160 | 160 | 0.04 | 0.0178 ± 0.0004 | 1.41 ± 0.03 | 0 | 0 | 0.2 | not resolved | vibrates |
| 450 | Zn | 128 | 128 | 0.04 | 0.0188 ± 0.0004 | 1.48 ± 0.03 | 0 | 0 | 0.2 | not resolved | vibrates |
| 600 | Si | 64 | 64 | 0.04 | 0.0162 ± 0.0004 | 1.28 ± 0.03 | 0 | 0 | 0.1 | not resolved | vibrates |
| 600 | Cu | 160 | 160 | 0.05 | 0.0243 ± 0.0005 | 1.92 ± 0.04 | 0 | 0 | 0.2 | not resolved | vibrates |
| 600 | Zn | 128 | 128 | 0.05 | 0.0258 ± 0.0006 | 2.03 ± 0.05 | 0 | 0 | 0.2 | not resolved | vibrates |
| 750 | Si | 64 | 64 | 0.04 | 0.0222 ± 0.0006 | 1.75 ± 0.05 | 0 | 0 | 0.2 | not resolved | vibrates |
| 750 | Cu | 160 | 158 | 0.06 | 0.0336 ± 0.0009 | 2.66 ± 0.07 | 0 | 0 | 0.3 | not resolved | vibrates |
| 750 | Zn | 128 | 126 | 0.07 | 0.0362 ± 0.0010 | 2.86 ± 0.08 | 0 | 0 | 0.3 | not resolved | vibrates |
| 900 | Si | 64 | 64 | 0.06 | 0.0295 ± 0.0005 | 2.33 ± 0.04 | 0 | 0 | 0.2 | not resolved | vibrates |
| 900 | Cu | 160 | 154 | 0.08 | 0.0451 ± 0.0008 | 3.56 ± 0.06 | 0 | 0 | 0.4 | not resolved | vibrates |
| 900 | Zn | 128 | 120 | 0.08 | 0.0491 ± 0.0011 | 3.88 ± 0.09 | 0 | 0 | 0.6 | not resolved | vibrates |

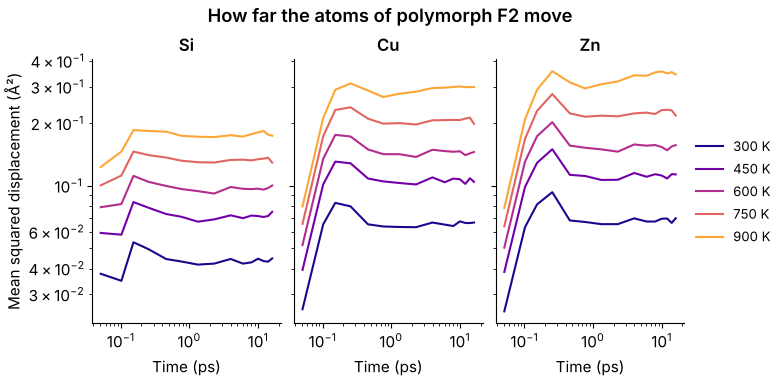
Each element's mean squared displacement against time in polymorph F2, with no defects put in. A level line is bounded motion, such as vibration or a group's turning, and one that keeps rising is hopping, diffusion or the sliding of layers or chains.

### Radial distributions

g(r) is the density of one element's atoms at a distance r from another's, over their mean density. It was gathered in the mean cell in steps of 0.05 Å, and is printed in steps of 0.1 Å from the first that isn't empty.

At 300 K:

| r (Å) | Si–Si | Si–Cu | Si–Zn | Cu–Cu | Cu–Zn | Zn–Zn |
| --- | --- | --- | --- | --- | --- | --- |
| 2.15 | 0 | 0.01 | 0 | 0 | 0 | 0 |
| 2.25 | 0 | 0.73 | 0.01 | 0 | 0.02 | 0 |
| 2.35 | 0 | 5.04 | 0.36 | 0.03 | 0.63 | 0 |
| 2.45 | 0 | 8.24 | 2.04 | 0.37 | 4.39 | 0.02 |
| 2.55 | 0 | 5.79 | 3.10 | 1.23 | 8.37 | 0.34 |
| 2.65 | 0 | 2.24 | 2.86 | 2.14 | 6.53 | 1.17 |
| 2.75 | 0 | 0.51 | 3.06 | 2.51 | 2.83 | 1.60 |
| 2.85 | 0 | 0.09 | 2.65 | 2.36 | 0.92 | 1.51 |
| 2.95 | 0 | 0.02 | 2.26 | 1.88 | 0.26 | 1.39 |
| 3.05 | 0 | 0 | 1.70 | 1.56 | 0.08 | 1.44 |
| 3.15 | 0 | 0 | 1.36 | 1.11 | 0.02 | 1.32 |
| 3.25 | 0 | 0 | 0.97 | 0.65 | 0.01 | 1.08 |
| 3.35 | 0 | 0 | 0.65 | 0.33 | 0 | 0.88 |
| 3.45 | 0 | 0 | 0.43 | 0.22 | 0 | 0.81 |
| 3.55 | 0 | 0 | 0.19 | 0.16 | 0 | 0.83 |
| 3.65 | 0.05 | 0 | 0.06 | 0.24 | 0 | 0.95 |
| 3.75 | 0.37 | 0 | 0.08 | 0.56 | 0 | 0.99 |
| 3.85 | 1.78 | 0 | 0.38 | 1.12 | 0 | 1.09 |
| 3.95 | 4.95 | 0 | 1.09 | 1.93 | 0.01 | 1.33 |
| 4.05 | 7.76 | 0 | 1.90 | 2.52 | 0.08 | 1.64 |
| 4.15 | 7.20 | 0.01 | 2.00 | 2.45 | 0.22 | 1.85 |
| 4.25 | 4.09 | 0.06 | 1.18 | 1.84 | 0.55 | 1.95 |
| 4.35 | 1.27 | 0.30 | 0.54 | 1.28 | 0.94 | 1.80 |
| 4.45 | 0.24 | 1.04 | 0.44 | 0.83 | 1.28 | 1.42 |
| 4.55 | 0.03 | 2.27 | 0.51 | 0.39 | 1.83 | 0.96 |
| 4.65 | 0 | 3.55 | 0.53 | 0.17 | 2.57 | 0.58 |
| 4.75 | 0 | 4.18 | 0.56 | 0.15 | 3.09 | 0.32 |
| 4.85 | 0 | 3.71 | 1.01 | 0.47 | 2.93 | 0.24 |
| 4.95 | 0 | 2.62 | 1.92 | 1.02 | 2.37 | 0.53 |
| 5.05 | 0 | 1.50 | 2.20 | 1.46 | 1.66 | 0.88 |
| 5.15 | 0 | 0.71 | 1.39 | 1.37 | 1.05 | 0.96 |
| 5.25 | 0 | 0.25 | 0.52 | 0.92 | 0.65 | 0.91 |
| 5.35 | 0.01 | 0.07 | 0.17 | 0.52 | 0.44 | 0.77 |
| 5.45 | 0.13 | 0.01 | 0.08 | 0.30 | 0.34 | 0.69 |
| 5.55 | 0.40 | 0 | 0.12 | 0.32 | 0.30 | 0.60 |
| 5.65 | 1.01 | 0 | 0.20 | 0.46 | 0.28 | 0.66 |
| 5.75 | 1.64 | 0.03 | 0.29 | 0.65 | 0.29 | 0.83 |

At 450 K:

| r (Å) | Si–Si | Si–Cu | Si–Zn | Cu–Cu | Cu–Zn | Zn–Zn |
| --- | --- | --- | --- | --- | --- | --- |
| 2.15 | 0 | 0.07 | 0 | 0 | 0 | 0 |
| 2.25 | 0 | 1.28 | 0.05 | 0 | 0.08 | 0 |
| 2.35 | 0 | 5.02 | 0.59 | 0.10 | 1.26 | 0.01 |
| 2.45 | 0 | 7.11 | 2.06 | 0.55 | 4.48 | 0.09 |
| 2.55 | 0 | 5.35 | 2.89 | 1.28 | 6.97 | 0.43 |
| 2.65 | 0 | 2.57 | 2.95 | 2.06 | 5.90 | 1.03 |
| 2.75 | 0 | 0.97 | 2.81 | 2.31 | 3.23 | 1.50 |
| 2.85 | 0 | 0.30 | 2.57 | 2.07 | 1.36 | 1.63 |
| 2.95 | 0 | 0.07 | 2.13 | 1.88 | 0.51 | 1.44 |
| 3.05 | 0 | 0.02 | 1.77 | 1.46 | 0.20 | 1.34 |
| 3.15 | 0 | 0 | 1.32 | 1.13 | 0.08 | 1.21 |
| 3.25 | 0 | 0 | 1.03 | 0.79 | 0.03 | 1.12 |
| 3.35 | 0 | 0 | 0.70 | 0.47 | 0.01 | 0.97 |
| 3.45 | 0.01 | 0 | 0.47 | 0.30 | 0 | 0.85 |
| 3.55 | 0.04 | 0 | 0.29 | 0.25 | 0 | 0.81 |
| 3.65 | 0.16 | 0 | 0.16 | 0.32 | 0 | 0.88 |
| 3.75 | 0.59 | 0 | 0.21 | 0.62 | 0 | 1.01 |
| 3.85 | 1.98 | 0 | 0.52 | 1.14 | 0.01 | 1.11 |
| 3.95 | 4.33 | 0 | 1.05 | 1.73 | 0.04 | 1.33 |
| 4.05 | 6.47 | 0 | 1.59 | 2.18 | 0.13 | 1.59 |
| 4.15 | 6.67 | 0.03 | 1.77 | 2.21 | 0.30 | 1.78 |
| 4.25 | 4.60 | 0.13 | 1.27 | 1.96 | 0.55 | 1.88 |
| 4.35 | 2.11 | 0.44 | 0.78 | 1.43 | 0.91 | 1.75 |
| 4.45 | 0.64 | 1.19 | 0.48 | 0.92 | 1.28 | 1.38 |
| 4.55 | 0.14 | 2.17 | 0.47 | 0.51 | 1.84 | 1.01 |
| 4.65 | 0.04 | 3.14 | 0.51 | 0.28 | 2.33 | 0.64 |
| 4.75 | 0 | 3.72 | 0.65 | 0.28 | 2.79 | 0.44 |
| 4.85 | 0 | 3.49 | 1.12 | 0.55 | 2.75 | 0.39 |
| 4.95 | 0 | 2.64 | 1.67 | 0.93 | 2.31 | 0.59 |
| 5.05 | 0 | 1.76 | 1.87 | 1.20 | 1.75 | 0.80 |
| 5.15 | 0 | 1.00 | 1.40 | 1.22 | 1.23 | 0.92 |
| 5.25 | 0 | 0.44 | 0.77 | 0.98 | 0.82 | 0.86 |
| 5.35 | 0.02 | 0.17 | 0.33 | 0.62 | 0.56 | 0.78 |
| 5.45 | 0.15 | 0.05 | 0.16 | 0.42 | 0.40 | 0.68 |
| 5.55 | 0.45 | 0.01 | 0.16 | 0.39 | 0.34 | 0.70 |
| 5.65 | 0.85 | 0.02 | 0.20 | 0.49 | 0.30 | 0.70 |
| 5.75 | 1.48 | 0.06 | 0.31 | 0.62 | 0.33 | 0.77 |

At 600 K:

| r (Å) | Si–Si | Si–Cu | Si–Zn | Cu–Cu | Cu–Zn | Zn–Zn |
| --- | --- | --- | --- | --- | --- | --- |
| 2.15 | 0 | 0.16 | 0.01 | 0 | 0 | 0 |
| 2.25 | 0 | 1.74 | 0.09 | 0.02 | 0.21 | 0 |
| 2.35 | 0 | 4.81 | 0.80 | 0.16 | 1.56 | 0.03 |
| 2.45 | 0 | 6.43 | 1.92 | 0.69 | 4.42 | 0.17 |
| 2.55 | 0 | 4.91 | 2.83 | 1.44 | 6.19 | 0.55 |
| 2.65 | 0 | 2.80 | 2.91 | 1.93 | 5.42 | 0.99 |
| 2.75 | 0 | 1.27 | 2.75 | 2.13 | 3.32 | 1.31 |
| 2.85 | 0 | 0.49 | 2.54 | 1.94 | 1.71 | 1.54 |
| 2.95 | 0 | 0.16 | 2.09 | 1.72 | 0.74 | 1.47 |
| 3.05 | 0 | 0.05 | 1.68 | 1.46 | 0.35 | 1.33 |
| 3.15 | 0 | 0.02 | 1.34 | 1.10 | 0.14 | 1.22 |
| 3.25 | 0 | 0 | 1.00 | 0.83 | 0.06 | 1.14 |
| 3.35 | 0 | 0 | 0.80 | 0.56 | 0.02 | 1.01 |
| 3.45 | 0 | 0 | 0.52 | 0.41 | 0.01 | 0.88 |
| 3.55 | 0.07 | 0 | 0.34 | 0.37 | 0.01 | 0.83 |
| 3.65 | 0.25 | 0 | 0.26 | 0.44 | 0 | 0.86 |
| 3.75 | 0.78 | 0 | 0.27 | 0.66 | 0.01 | 0.98 |
| 3.85 | 2.08 | 0 | 0.55 | 1.11 | 0.03 | 1.09 |
| 3.95 | 3.93 | 0 | 1.00 | 1.57 | 0.06 | 1.32 |
| 4.05 | 5.73 | 0.01 | 1.45 | 1.95 | 0.16 | 1.56 |
| 4.15 | 5.94 | 0.06 | 1.54 | 2.15 | 0.33 | 1.76 |
| 4.25 | 4.78 | 0.22 | 1.32 | 1.88 | 0.56 | 1.81 |
| 4.35 | 2.71 | 0.57 | 0.91 | 1.43 | 0.91 | 1.68 |
| 4.45 | 1.14 | 1.22 | 0.60 | 1.01 | 1.29 | 1.41 |
| 4.55 | 0.36 | 2.07 | 0.47 | 0.64 | 1.75 | 1.02 |
| 4.65 | 0.07 | 2.85 | 0.52 | 0.42 | 2.26 | 0.72 |
| 4.75 | 0.02 | 3.37 | 0.72 | 0.39 | 2.56 | 0.51 |
| 4.85 | 0 | 3.24 | 1.10 | 0.58 | 2.51 | 0.49 |
| 4.95 | 0 | 2.65 | 1.51 | 0.87 | 2.27 | 0.59 |
| 5.05 | 0 | 1.92 | 1.64 | 1.09 | 1.83 | 0.78 |
| 5.15 | 0 | 1.16 | 1.38 | 1.10 | 1.34 | 0.85 |
| 5.25 | 0.02 | 0.63 | 0.91 | 0.92 | 0.94 | 0.84 |
| 5.35 | 0.06 | 0.31 | 0.47 | 0.74 | 0.67 | 0.81 |
| 5.45 | 0.19 | 0.12 | 0.26 | 0.51 | 0.50 | 0.72 |
| 5.55 | 0.47 | 0.05 | 0.19 | 0.47 | 0.38 | 0.71 |
| 5.65 | 0.79 | 0.03 | 0.22 | 0.49 | 0.34 | 0.70 |
| 5.75 | 1.20 | 0.08 | 0.31 | 0.58 | 0.36 | 0.74 |

At 750 K:

| r (Å) | Si–Si | Si–Cu | Si–Zn | Cu–Cu | Cu–Zn | Zn–Zn |
| --- | --- | --- | --- | --- | --- | --- |
| 2.05 | 0 | 0.01 | 0 | 0 | 0 | 0 |
| 2.15 | 0 | 0.33 | 0.01 | 0 | 0.02 | 0 |
| 2.25 | 0 | 1.96 | 0.14 | 0.05 | 0.36 | 0 |
| 2.35 | 0 | 4.65 | 0.86 | 0.25 | 1.86 | 0.04 |
| 2.45 | 0 | 5.70 | 1.97 | 0.80 | 4.16 | 0.21 |
| 2.55 | 0 | 4.77 | 2.76 | 1.41 | 5.54 | 0.61 |
| 2.65 | 0 | 2.89 | 2.81 | 1.79 | 4.94 | 1.00 |
| 2.75 | 0 | 1.50 | 2.69 | 1.98 | 3.43 | 1.35 |
| 2.85 | 0 | 0.64 | 2.47 | 1.89 | 1.95 | 1.36 |
| 2.95 | 0 | 0.31 | 2.04 | 1.65 | 1.02 | 1.41 |
| 3.05 | 0 | 0.13 | 1.63 | 1.39 | 0.49 | 1.37 |
| 3.15 | 0 | 0.05 | 1.32 | 1.14 | 0.24 | 1.21 |
| 3.25 | 0 | 0.02 | 1.10 | 0.87 | 0.11 | 1.14 |
| 3.35 | 0.01 | 0.01 | 0.79 | 0.65 | 0.06 | 1.06 |
| 3.45 | 0.02 | 0 | 0.57 | 0.51 | 0.02 | 0.90 |
| 3.55 | 0.10 | 0 | 0.42 | 0.46 | 0.01 | 0.83 |
| 3.65 | 0.33 | 0 | 0.34 | 0.51 | 0.02 | 0.92 |
| 3.75 | 0.77 | 0 | 0.38 | 0.73 | 0.02 | 0.95 |
| 3.85 | 1.90 | 0 | 0.60 | 1.04 | 0.05 | 1.08 |
| 3.95 | 3.45 | 0.01 | 0.98 | 1.44 | 0.09 | 1.29 |
| 4.05 | 5.13 | 0.04 | 1.28 | 1.80 | 0.20 | 1.49 |
| 4.15 | 5.72 | 0.09 | 1.41 | 1.87 | 0.36 | 1.60 |
| 4.25 | 4.83 | 0.27 | 1.32 | 1.81 | 0.59 | 1.69 |
| 4.35 | 3.13 | 0.65 | 0.96 | 1.53 | 0.89 | 1.68 |
| 4.45 | 1.59 | 1.19 | 0.70 | 1.15 | 1.26 | 1.41 |
| 4.55 | 0.66 | 1.92 | 0.55 | 0.76 | 1.69 | 1.10 |
| 4.65 | 0.19 | 2.58 | 0.55 | 0.53 | 2.08 | 0.83 |
| 4.75 | 0.06 | 3.08 | 0.72 | 0.50 | 2.34 | 0.61 |
| 4.85 | 0.02 | 3.10 | 1.09 | 0.62 | 2.40 | 0.57 |
| 4.95 | 0 | 2.61 | 1.38 | 0.78 | 2.21 | 0.63 |
| 5.05 | 0 | 2.04 | 1.53 | 0.99 | 1.85 | 0.74 |
| 5.15 | 0.01 | 1.35 | 1.35 | 1.04 | 1.44 | 0.80 |
| 5.25 | 0.03 | 0.84 | 0.94 | 0.91 | 1.06 | 0.83 |
| 5.35 | 0.08 | 0.45 | 0.59 | 0.74 | 0.76 | 0.79 |
| 5.45 | 0.19 | 0.22 | 0.37 | 0.62 | 0.59 | 0.78 |
| 5.55 | 0.44 | 0.10 | 0.27 | 0.52 | 0.46 | 0.74 |
| 5.65 | 0.76 | 0.07 | 0.24 | 0.51 | 0.40 | 0.70 |
| 5.75 | 1.03 | 0.10 | 0.32 | 0.59 | 0.41 | 0.75 |

At 900 K:

| r (Å) | Si–Si | Si–Cu | Si–Zn | Cu–Cu | Cu–Zn | Zn–Zn |
| --- | --- | --- | --- | --- | --- | --- |
| 2.05 | 0 | 0.03 | 0 | 0 | 0 | 0 |
| 2.15 | 0 | 0.51 | 0.03 | 0.01 | 0.06 | 0 |
| 2.25 | 0 | 2.25 | 0.22 | 0.08 | 0.55 | 0.01 |
| 2.35 | 0 | 4.39 | 1.00 | 0.38 | 2.06 | 0.10 |
| 2.45 | 0 | 5.20 | 1.97 | 0.88 | 4.09 | 0.33 |
| 2.55 | 0 | 4.31 | 2.66 | 1.50 | 4.94 | 0.73 |
| 2.65 | 0 | 2.92 | 2.77 | 1.83 | 4.44 | 1.00 |
| 2.75 | 0 | 1.62 | 2.60 | 1.80 | 3.31 | 1.23 |
| 2.85 | 0 | 0.91 | 2.26 | 1.72 | 2.09 | 1.45 |
| 2.95 | 0 | 0.45 | 1.98 | 1.56 | 1.22 | 1.36 |
| 3.05 | 0 | 0.21 | 1.69 | 1.31 | 0.68 | 1.30 |
| 3.15 | 0 | 0.11 | 1.31 | 1.11 | 0.36 | 1.18 |
| 3.25 | 0.01 | 0.05 | 1.07 | 0.91 | 0.21 | 1.09 |
| 3.35 | 0.02 | 0.02 | 0.81 | 0.71 | 0.11 | 0.99 |
| 3.45 | 0.06 | 0.01 | 0.63 | 0.58 | 0.06 | 0.90 |
| 3.55 | 0.18 | 0.01 | 0.47 | 0.56 | 0.04 | 0.87 |
| 3.65 | 0.42 | 0.01 | 0.49 | 0.61 | 0.05 | 0.94 |
| 3.75 | 1.03 | 0.01 | 0.49 | 0.78 | 0.05 | 0.94 |
| 3.85 | 1.94 | 0.02 | 0.69 | 1.02 | 0.08 | 1.06 |
| 3.95 | 3.22 | 0.02 | 0.94 | 1.32 | 0.14 | 1.24 |
| 4.05 | 4.31 | 0.07 | 1.17 | 1.65 | 0.24 | 1.41 |
| 4.15 | 4.92 | 0.18 | 1.29 | 1.69 | 0.40 | 1.50 |
| 4.25 | 4.41 | 0.37 | 1.21 | 1.70 | 0.60 | 1.60 |
| 4.35 | 3.38 | 0.76 | 1.00 | 1.55 | 0.88 | 1.61 |
| 4.45 | 2.13 | 1.21 | 0.75 | 1.18 | 1.26 | 1.41 |
| 4.55 | 1.16 | 1.82 | 0.62 | 0.88 | 1.62 | 1.18 |
| 4.65 | 0.48 | 2.30 | 0.63 | 0.69 | 1.93 | 0.89 |
| 4.75 | 0.22 | 2.74 | 0.82 | 0.61 | 2.18 | 0.73 |
| 4.85 | 0.06 | 2.78 | 1.02 | 0.69 | 2.21 | 0.68 |
| 4.95 | 0.01 | 2.47 | 1.27 | 0.78 | 2.07 | 0.69 |
| 5.05 | 0.01 | 2.06 | 1.37 | 0.91 | 1.80 | 0.75 |
| 5.15 | 0.03 | 1.51 | 1.26 | 0.96 | 1.48 | 0.82 |
| 5.25 | 0.04 | 1.02 | 0.98 | 0.87 | 1.17 | 0.79 |
| 5.35 | 0.13 | 0.62 | 0.71 | 0.77 | 0.89 | 0.78 |
| 5.45 | 0.24 | 0.36 | 0.50 | 0.66 | 0.68 | 0.75 |
| 5.55 | 0.42 | 0.20 | 0.36 | 0.60 | 0.54 | 0.71 |
| 5.65 | 0.66 | 0.14 | 0.32 | 0.56 | 0.47 | 0.76 |
| 5.75 | 0.90 | 0.18 | 0.35 | 0.58 | 0.45 | 0.74 |
| 5.85 | 1.07 | 0.31 | 0.43 | 0.65 | 0.49 | 0.81 |

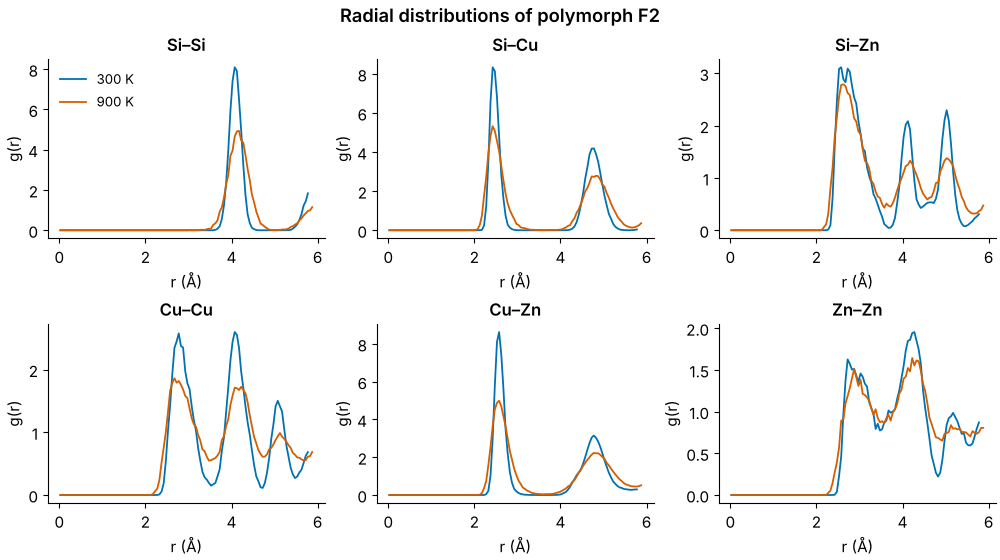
The radial distribution of each pair of elements in polymorph F2, at 300 and 900 K.

The number of neighbours is the integral of 4πr²ρ g(r) out to the minimum after the first peak, on the finer steps. A peak under 0.8 doesn't count, and a pair is left out unless g(r), smoothed, then falls to under 1 and under 0.6 of the peak within the range gathered.

| T (K) | Pair | Peak (Å) | Height | Minimum (Å) | Of the second round the first | Of the first round the second |
| --- | --- | --- | --- | --- | --- | --- |
| 300 | Si–Si | 4.08 | 8.1 | 4.75 | 8.00 | 8.00 |
| 450 | Si–Si | 4.08 | 7.0 | 4.90 | 8.00 | 8.00 |
| 600 | Si–Si | 4.08 | 6.1 | 5.00 | 8.00 | 8.00 |
| 750 | Si–Si | 4.12 | 5.8 | 5.05 | 8.00 | 8.00 |
| 900 | Si–Si | 4.17 | 4.9 | 5.05 | 8.00 | 8.00 |
| 300 | Si–Cu | 2.43 | 8.3 | 3.25 | 6.00 | 2.40 |
| 450 | Si–Cu | 2.43 | 7.4 | 3.40 | 6.00 | 2.40 |
| 600 | Si–Cu | 2.43 | 6.4 | 3.80 | 6.00 | 2.40 |
| 750 | Si–Cu | 2.43 | 5.8 | 3.65 | 6.00 | 2.40 |
| 900 | Si–Cu | 2.43 | 5.3 | 3.65 | 6.00 | 2.40 |
| 300 | Si–Zn | 2.58 | 3.1 | 3.70 | 6.00 | 3.00 |
| 450 | Si–Zn | 2.68 | 3.0 | 3.70 | 6.00 | 3.00 |
| 600 | Si–Zn | 2.73 | 3.0 | 3.70 | 5.99 | 3.00 |
| 750 | Si–Zn | 2.68 | 2.9 | 3.70 | 5.96 | 2.98 |
| 900 | Si–Zn | 2.62 | 2.8 | 3.70 | 5.93 | 2.97 |
| 300 | Cu–Cu | 2.78 | 2.6 | 3.55 | 5.15 | 5.15 |
| 450 | Cu–Cu | 2.73 | 2.3 | 3.55 | 5.15 | 5.15 |
| 600 | Cu–Cu | 2.78 | 2.1 | 3.55 | 5.13 | 5.13 |
| 750 | Cu–Cu | 2.78 | 2.0 | 3.55 | 5.11 | 5.11 |
| 900 | Cu–Cu | 2.68 | 1.9 | 3.55 | 5.06 | 5.06 |
| 300 | Cu–Zn | 2.58 | 8.6 | 3.55 | 5.60 | 7.00 |
| 450 | Cu–Zn | 2.58 | 7.2 | 3.60 | 5.60 | 7.00 |
| 600 | Cu–Zn | 2.53 | 6.2 | 3.65 | 5.60 | 7.00 |
| 750 | Cu–Zn | 2.58 | 5.6 | 3.65 | 5.60 | 7.00 |
| 900 | Cu–Zn | 2.58 | 5.0 | 3.65 | 5.60 | 7.00 |
| 300 | Zn–Zn | 2.73 | 1.6 | 3.50 | 3.60 | 3.60 |
| 450 | Zn–Zn | 2.83 | 1.6 | 3.55 | 3.76 | 3.76 |
| 600 | Zn–Zn | 2.83 | 1.6 | 3.60 | 3.91 | 3.91 |

### Vibrational spectra

Each element's spectrum is the power of the Fourier transform of its velocities, in overlapping windows of 4 ps, with the frequencies corrected for the time step. For comparison the 1056 harmonic modes of the same box were found at 0 K by finite displacements, up to 10.2 THz, and none is imaginary beyond 0.3i THz. The difference between the two is from expansion and anharmonic motion.

The spectrum of Si in 1/THz, smoothed by a Gaussian of σ = 0.15 THz, up to 11.6 THz and without the empty rows:

| THz | Harmonic | 300 K | 450 K | 600 K | 750 K | 900 K |
| --- | --- | --- | --- | --- | --- | --- |
| 0.12 | 0.003 | 0.000 | 0.000 | 0.000 | 0.000 | 0.000 |
| 0.38 | 0.000 | 0.000 | 0.000 | 0.001 | 0.001 | 0.001 |
| 0.62 | 0.001 | 0.001 | 0.002 | 0.003 | 0.003 | 0.004 |
| 0.88 | 0.004 | 0.004 | 0.005 | 0.006 | 0.006 | 0.008 |
| 1.12 | 0.007 | 0.008 | 0.009 | 0.009 | 0.010 | 0.013 |
| 1.38 | 0.014 | 0.013 | 0.014 | 0.015 | 0.016 | 0.019 |
| 1.62 | 0.019 | 0.018 | 0.019 | 0.021 | 0.022 | 0.025 |
| 1.88 | 0.020 | 0.024 | 0.025 | 0.027 | 0.028 | 0.030 |
| 2.12 | 0.028 | 0.030 | 0.032 | 0.032 | 0.033 | 0.035 |
| 2.38 | 0.032 | 0.033 | 0.036 | 0.035 | 0.038 | 0.041 |
| 2.62 | 0.033 | 0.034 | 0.038 | 0.040 | 0.040 | 0.045 |
| 2.88 | 0.034 | 0.035 | 0.038 | 0.044 | 0.042 | 0.047 |
| 3.12 | 0.034 | 0.036 | 0.038 | 0.045 | 0.045 | 0.050 |
| 3.38 | 0.032 | 0.038 | 0.040 | 0.048 | 0.051 | 0.055 |
| 3.62 | 0.035 | 0.042 | 0.046 | 0.051 | 0.056 | 0.058 |
| 3.88 | 0.041 | 0.048 | 0.051 | 0.052 | 0.055 | 0.058 |
| 4.12 | 0.047 | 0.050 | 0.051 | 0.051 | 0.055 | 0.059 |
| 4.38 | 0.045 | 0.048 | 0.048 | 0.050 | 0.056 | 0.061 |
| 4.62 | 0.038 | 0.044 | 0.047 | 0.051 | 0.058 | 0.063 |
| 4.88 | 0.033 | 0.042 | 0.051 | 0.055 | 0.059 | 0.063 |
| 5.12 | 0.034 | 0.047 | 0.056 | 0.057 | 0.058 | 0.061 |
| 5.38 | 0.045 | 0.052 | 0.056 | 0.054 | 0.057 | 0.060 |
| 5.62 | 0.051 | 0.050 | 0.051 | 0.051 | 0.056 | 0.059 |
| 5.88 | 0.045 | 0.043 | 0.046 | 0.049 | 0.055 | 0.060 |
| 6.12 | 0.035 | 0.038 | 0.043 | 0.049 | 0.056 | 0.067 |
| 6.38 | 0.033 | 0.033 | 0.041 | 0.049 | 0.060 | 0.075 |
| 6.62 | 0.023 | 0.031 | 0.042 | 0.055 | 0.068 | 0.087 |
| 6.88 | 0.006 | 0.033 | 0.050 | 0.065 | 0.082 | 0.102 |
| 7.12 | 0.000 | 0.043 | 0.066 | 0.084 | 0.106 | 0.120 |
| 7.38 | 0.000 | 0.066 | 0.094 | 0.117 | 0.138 | 0.145 |
| 7.62 | 0.022 | 0.115 | 0.142 | 0.159 | 0.180 | 0.178 |
| 7.88 | 0.135 | 0.194 | 0.209 | 0.207 | 0.224 | 0.210 |
| 8.12 | 0.271 | 0.284 | 0.274 | 0.267 | 0.254 | 0.230 |
| 8.38 | 0.426 | 0.344 | 0.311 | 0.298 | 0.266 | 0.238 |
| 8.62 | 0.378 | 0.352 | 0.312 | 0.289 | 0.267 | 0.232 |
| 8.88 | 0.343 | 0.337 | 0.301 | 0.292 | 0.266 | 0.215 |
| 9.12 | 0.336 | 0.334 | 0.295 | 0.277 | 0.237 | 0.191 |
| 9.38 | 0.441 | 0.307 | 0.273 | 0.222 | 0.186 | 0.160 |
| 9.62 | 0.300 | 0.254 | 0.209 | 0.164 | 0.137 | 0.129 |
| 9.88 | 0.272 | 0.174 | 0.134 | 0.116 | 0.099 | 0.103 |
| 10.12 | 0.251 | 0.088 | 0.084 | 0.080 | 0.075 | 0.082 |
| 10.38 | 0.050 | 0.046 | 0.057 | 0.057 | 0.060 | 0.065 |
| 10.62 | 0.002 | 0.032 | 0.042 | 0.045 | 0.049 | 0.054 |
| 10.88 | 0.000 | 0.025 | 0.034 | 0.037 | 0.041 | 0.046 |
| 11.12 | 0.000 | 0.020 | 0.028 | 0.032 | 0.034 | 0.039 |
| 11.38 | 0.000 | 0.017 | 0.024 | 0.028 | 0.028 | 0.033 |
| 11.62 | 0.000 | 0.014 | 0.019 | 0.023 | 0.024 | 0.027 |

The spectrum of Cu in 1/THz, smoothed by a Gaussian of σ = 0.15 THz, up to 11.6 THz and without the empty rows:

| THz | Harmonic | 300 K | 450 K | 600 K | 750 K | 900 K |
| --- | --- | --- | --- | --- | --- | --- |
| 0.12 | 0.006 | 0.000 | 0.000 | 0.001 | 0.001 | 0.002 |
| 0.38 | 0.000 | 0.001 | 0.002 | 0.002 | 0.003 | 0.006 |
| 0.62 | 0.002 | 0.005 | 0.009 | 0.010 | 0.011 | 0.017 |
| 0.88 | 0.013 | 0.016 | 0.021 | 0.023 | 0.027 | 0.036 |
| 1.12 | 0.030 | 0.038 | 0.045 | 0.046 | 0.053 | 0.066 |
| 1.38 | 0.072 | 0.067 | 0.076 | 0.079 | 0.086 | 0.100 |
| 1.62 | 0.102 | 0.100 | 0.107 | 0.113 | 0.122 | 0.132 |
| 1.88 | 0.108 | 0.135 | 0.141 | 0.144 | 0.156 | 0.158 |
| 2.12 | 0.140 | 0.163 | 0.167 | 0.165 | 0.180 | 0.182 |
| 2.38 | 0.162 | 0.178 | 0.184 | 0.181 | 0.195 | 0.201 |
| 2.62 | 0.180 | 0.185 | 0.196 | 0.200 | 0.200 | 0.208 |
| 2.88 | 0.194 | 0.190 | 0.202 | 0.214 | 0.206 | 0.213 |
| 3.12 | 0.193 | 0.201 | 0.206 | 0.223 | 0.223 | 0.222 |
| 3.38 | 0.195 | 0.216 | 0.220 | 0.240 | 0.245 | 0.237 |
| 3.62 | 0.228 | 0.236 | 0.241 | 0.256 | 0.261 | 0.245 |
| 3.88 | 0.253 | 0.257 | 0.260 | 0.258 | 0.253 | 0.234 |
| 4.12 | 0.275 | 0.269 | 0.264 | 0.244 | 0.226 | 0.212 |
| 4.38 | 0.281 | 0.259 | 0.232 | 0.211 | 0.193 | 0.184 |
| 4.62 | 0.260 | 0.209 | 0.184 | 0.174 | 0.165 | 0.159 |
| 4.88 | 0.177 | 0.155 | 0.152 | 0.152 | 0.149 | 0.142 |
| 5.12 | 0.129 | 0.138 | 0.142 | 0.141 | 0.138 | 0.131 |
| 5.38 | 0.135 | 0.141 | 0.138 | 0.131 | 0.127 | 0.119 |
| 5.62 | 0.144 | 0.137 | 0.128 | 0.120 | 0.114 | 0.106 |
| 5.88 | 0.127 | 0.126 | 0.119 | 0.109 | 0.098 | 0.092 |
| 6.12 | 0.119 | 0.112 | 0.102 | 0.091 | 0.080 | 0.077 |
| 6.38 | 0.127 | 0.087 | 0.073 | 0.067 | 0.063 | 0.063 |
| 6.62 | 0.091 | 0.054 | 0.047 | 0.047 | 0.048 | 0.051 |
| 6.88 | 0.024 | 0.029 | 0.032 | 0.035 | 0.038 | 0.042 |
| 7.12 | 0.001 | 0.019 | 0.024 | 0.029 | 0.033 | 0.037 |
| 7.38 | 0.000 | 0.017 | 0.022 | 0.027 | 0.030 | 0.033 |
| 7.62 | 0.002 | 0.019 | 0.023 | 0.026 | 0.030 | 0.032 |
| 7.88 | 0.014 | 0.024 | 0.026 | 0.028 | 0.031 | 0.031 |
| 8.12 | 0.028 | 0.030 | 0.029 | 0.029 | 0.030 | 0.030 |
| 8.38 | 0.040 | 0.032 | 0.030 | 0.029 | 0.028 | 0.028 |
| 8.62 | 0.030 | 0.030 | 0.027 | 0.025 | 0.025 | 0.025 |
| 8.88 | 0.025 | 0.025 | 0.023 | 0.023 | 0.023 | 0.022 |
| 9.12 | 0.021 | 0.022 | 0.020 | 0.020 | 0.019 | 0.019 |
| 9.38 | 0.023 | 0.019 | 0.018 | 0.016 | 0.015 | 0.016 |
| 9.62 | 0.014 | 0.015 | 0.014 | 0.012 | 0.012 | 0.013 |
| 9.88 | 0.014 | 0.010 | 0.010 | 0.009 | 0.009 | 0.010 |
| 10.12 | 0.011 | 0.006 | 0.007 | 0.007 | 0.007 | 0.008 |
| 10.38 | 0.002 | 0.004 | 0.005 | 0.005 | 0.006 | 0.007 |
| 10.62 | 0.000 | 0.003 | 0.004 | 0.004 | 0.005 | 0.006 |
| 10.88 | 0.000 | 0.002 | 0.003 | 0.004 | 0.004 | 0.005 |
| 11.12 | 0.000 | 0.002 | 0.003 | 0.003 | 0.004 | 0.004 |
| 11.38 | 0.000 | 0.002 | 0.002 | 0.003 | 0.003 | 0.004 |
| 11.62 | 0.000 | 0.001 | 0.002 | 0.002 | 0.003 | 0.003 |

The spectrum of Zn in 1/THz, smoothed by a Gaussian of σ = 0.15 THz, up to 11.6 THz and without the empty rows:

| THz | Harmonic | 300 K | 450 K | 600 K | 750 K | 900 K |
| --- | --- | --- | --- | --- | --- | --- |
| 0.12 | 0.006 | 0.000 | 0.000 | 0.001 | 0.001 | 0.002 |
| 0.38 | 0.000 | 0.001 | 0.002 | 0.003 | 0.004 | 0.007 |
| 0.62 | 0.002 | 0.006 | 0.010 | 0.011 | 0.014 | 0.021 |
| 0.88 | 0.014 | 0.018 | 0.024 | 0.027 | 0.034 | 0.045 |
| 1.12 | 0.035 | 0.045 | 0.053 | 0.057 | 0.068 | 0.083 |
| 1.38 | 0.083 | 0.082 | 0.094 | 0.100 | 0.113 | 0.125 |
| 1.62 | 0.116 | 0.123 | 0.134 | 0.144 | 0.159 | 0.162 |
| 1.88 | 0.128 | 0.168 | 0.178 | 0.186 | 0.199 | 0.190 |
| 2.12 | 0.176 | 0.205 | 0.211 | 0.211 | 0.214 | 0.206 |
| 2.38 | 0.199 | 0.216 | 0.218 | 0.209 | 0.211 | 0.212 |
| 2.62 | 0.206 | 0.204 | 0.208 | 0.205 | 0.201 | 0.204 |
| 2.88 | 0.201 | 0.189 | 0.193 | 0.197 | 0.189 | 0.190 |
| 3.12 | 0.190 | 0.178 | 0.175 | 0.181 | 0.177 | 0.180 |
| 3.38 | 0.167 | 0.165 | 0.158 | 0.167 | 0.168 | 0.175 |
| 3.62 | 0.151 | 0.154 | 0.152 | 0.159 | 0.164 | 0.172 |
| 3.88 | 0.155 | 0.150 | 0.156 | 0.156 | 0.161 | 0.170 |
| 4.12 | 0.154 | 0.153 | 0.160 | 0.160 | 0.164 | 0.172 |
| 4.38 | 0.150 | 0.165 | 0.165 | 0.169 | 0.175 | 0.176 |
| 4.62 | 0.165 | 0.172 | 0.175 | 0.179 | 0.183 | 0.177 |
| 4.88 | 0.171 | 0.175 | 0.186 | 0.189 | 0.187 | 0.176 |
| 5.12 | 0.168 | 0.198 | 0.201 | 0.195 | 0.186 | 0.170 |
| 5.38 | 0.212 | 0.222 | 0.205 | 0.188 | 0.176 | 0.156 |
| 5.62 | 0.260 | 0.217 | 0.192 | 0.173 | 0.159 | 0.138 |
| 5.88 | 0.225 | 0.194 | 0.173 | 0.155 | 0.134 | 0.117 |
| 6.12 | 0.197 | 0.167 | 0.145 | 0.125 | 0.103 | 0.097 |
| 6.38 | 0.194 | 0.124 | 0.100 | 0.087 | 0.077 | 0.076 |
| 6.62 | 0.127 | 0.071 | 0.061 | 0.058 | 0.056 | 0.056 |
| 6.88 | 0.031 | 0.036 | 0.038 | 0.041 | 0.042 | 0.044 |
| 7.12 | 0.001 | 0.021 | 0.026 | 0.032 | 0.034 | 0.037 |
| 7.38 | 0.000 | 0.016 | 0.021 | 0.026 | 0.028 | 0.031 |
| 7.62 | 0.001 | 0.015 | 0.019 | 0.023 | 0.025 | 0.028 |
| 7.88 | 0.005 | 0.014 | 0.018 | 0.021 | 0.024 | 0.025 |
| 8.12 | 0.008 | 0.015 | 0.017 | 0.021 | 0.022 | 0.023 |
| 8.38 | 0.014 | 0.016 | 0.017 | 0.019 | 0.020 | 0.021 |
| 8.62 | 0.012 | 0.015 | 0.016 | 0.018 | 0.019 | 0.019 |
| 8.88 | 0.009 | 0.014 | 0.016 | 0.018 | 0.018 | 0.018 |
| 9.12 | 0.009 | 0.015 | 0.015 | 0.017 | 0.016 | 0.015 |
| 9.38 | 0.015 | 0.014 | 0.014 | 0.014 | 0.013 | 0.013 |
| 9.62 | 0.011 | 0.012 | 0.012 | 0.011 | 0.010 | 0.010 |
| 9.88 | 0.011 | 0.009 | 0.008 | 0.008 | 0.008 | 0.008 |
| 10.12 | 0.010 | 0.005 | 0.006 | 0.006 | 0.006 | 0.007 |
| 10.38 | 0.002 | 0.003 | 0.004 | 0.005 | 0.005 | 0.006 |
| 10.62 | 0.000 | 0.002 | 0.003 | 0.004 | 0.004 | 0.005 |
| 10.88 | 0.000 | 0.002 | 0.002 | 0.003 | 0.003 | 0.004 |
| 11.12 | 0.000 | 0.001 | 0.002 | 0.003 | 0.003 | 0.003 |
| 11.38 | 0.000 | 0.001 | 0.002 | 0.002 | 0.002 | 0.003 |
| 11.62 | 0.000 | 0.001 | 0.001 | 0.002 | 0.002 | 0.002 |

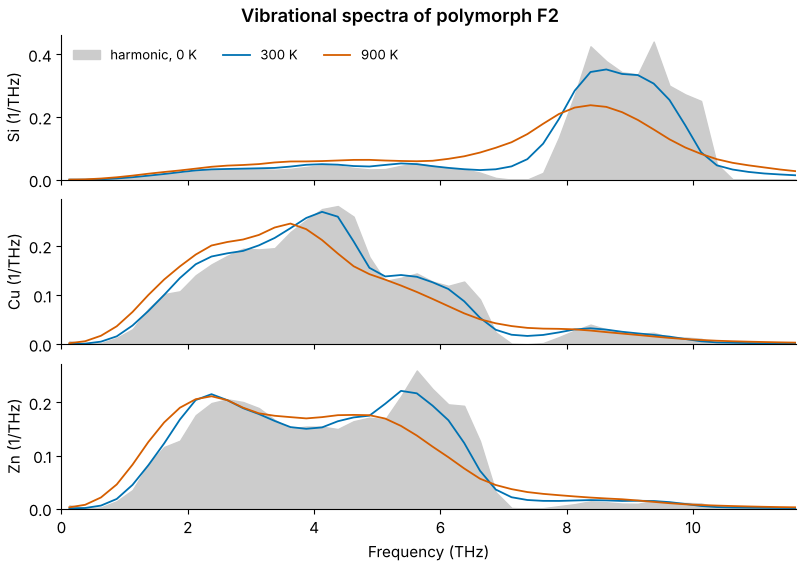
Each element's vibrational spectrum in polymorph F2, from its velocities at 300 and 900 K, over the harmonic spectrum of the same box at 0 K (grey). Each curve has an area of 1.

Each element's mean frequency is the first moment of its spectrum before smoothing, from 0.2 THz to a quarter above the highest harmonic mode. Broad tails count in it, so it can rise while the peaks fall. The table has it in THz, with the error from the scatter between parts of the run, and its change from the harmonic one.

| Element | Harmonic | 300 K | 450 K | 600 K | 750 K | 900 K |
| --- | --- | --- | --- | --- | --- | --- |
| Si | 8.10 | 7.91 ± 0.03 (−2.4%) | 7.79 ± 0.03 (−3.8%) | 7.68 ± 0.02 (−5.2%) | 7.55 ± 0.01 (−6.7%) | 7.43 ± 0.01 (−8.2%) |
| Cu | 4.24 | 4.20 ± 0.01 (−0.9%) | 4.15 ± 0.01 (−2.2%) | 4.12 ± 0.01 (−3.0%) | 4.07 ± 0.01 (−4.0%) | 4.04 ± 0.01 (−4.8%) |
| Zn | 4.26 | 4.20 ± 0.01 (−1.4%) | 4.14 ± 0.01 (−2.8%) | 4.11 ± 0.02 (−3.5%) | 4.04 ± 0.02 (−5.0%) | 3.99 ± 0.01 (−6.2%) |

## Core-level photoemission of Zn4Cu5Si2, polymorph F2

A core electron's binding energy is the cost of taking it out, and has two parts. The first is the depth of its level in the ground state, which follows the electrostatic potential at the atom. The second is the energy that the other electrons gain as they screen the hole. The second's change between crystals can outweigh the first's, so both are calculated. What the hole adds to the depth is E(hole) − E(ground) + the level in that supercell + the images' correction, or in a metal less the Fermi level in place of that correction. Softer PAW files move the zero of all levels, so a supercell's level differs from that in the crystal's own cell.

The depths come from the crystal's own cell, in r²SCAN at a cutoff of 500 eV, on the structure that r²SCAN+rVV10 relaxed. They are repeated in LAK, a meta-GGA of another design, for an error bar. A level includes exchange and correlation, and feels the potential over its own shell, so its shifts differ from shell to shell, and from those of the electrostatic potential at the core. The holes are made one at a time in supercells, in the same functional at 450 eV with the atoms held, and with softer PAW files for the atoms that only screen. They are made on sites that are picked to differ in depth and in neighbours, and each other site takes the screening of the one that is most like it in both.

Every energy with a hole holds a constant of that atom's PAW file, so the sums below aren't binding energies, and only their differences between crystals or sites have meaning. Each crystal's energies are counted from its own valence top, or from its Fermi level if it has no gap. A spectrometer counts from the Fermi level, whose place in a gap depends on the sample, so a measurement would shift all of one insulator's lines together, and their spacings are the safer test. Spin–orbit partners, multiplets and satellites aren't calculated.

Ordering of polymorph F2: F2-1, C2, 44 atoms, standing for orderings with 100% of the polymorph's weight at 300 K. Taken as metals: Zn4Cu5Si2, Zn8Cu5, Cu4Si.

For reference, Zn8Cu5, Cu4Si and Si are relaxed in the same way and put through the same calculation. They made up the lowest mixture of competing phases at 0 K in the learned potential of the structure search. DFT may favour another mixture, so a sample that split could hold other phases, with other spectra.

### Zn4Cu5Si2, polymorph F2, ordering F2-1

Within 0.02 Å its space group is C2, and its cell of 44 atoms has these vectors in Å, which fix x, y and z: a₁ = (0.0011, 0.0000, 5.6791); a₂ = (8.5545, -5.7531, 0.0030); a₃ = (8.5545, 5.7531, 0.0030). Each atom's number in VASP's tables for this cell (a supercell has its own), its site and its fractional coordinates are:

(This output is printed above, under “Field gradients at the nuclei of Zn4Cu5Si2, polymorph F2”.)

(This table is printed above, under “Field gradients at the nuclei of Zn4Cu5Si2, polymorph F2”.)

The ground state in r²SCAN, on a 6×4×4 mesh, where the Fermi level is at 7.3188 eV. Its core levels, by atom, are:

```
       N       E                     dE             d eps       ncg     rms          rms(c)
DAV:  12    -0.431604675510E+03    0.51386E-05   -0.83438E-06 10792   0.406E-02
   1 F= -.43160468E+03 E0= -.43158573E+03  d E =-.378903E-01

the core state eigenenergies are
   1-  1s  -1800.2914  2s   -135.1529  2p    -90.7918
   2-  1s  -1800.5219  2s   -135.3429  2p    -90.9841
   3-  1s  -1800.5492  2s   -135.3839  2p    -91.0243
   4-  1s  -1800.7759  2s   -135.5494  2p    -91.1932
   5-  1s  -1800.7759  2s   -135.5494  2p    -91.1932
   6-  1s  -1800.5492  2s   -135.3839  2p    -91.0243
   7-  1s  -1800.5219  2s   -135.3429  2p    -90.9841
   8-  1s  -1800.2914  2s   -135.1529  2p    -90.7918
   9-  1s  -8904.0830  2s  -1074.5648  2p   -930.2157  3s   -114.3278  3p    -70.9222
  10-  1s  -8904.2132  2s  -1074.7020  2p   -930.3521  3s   -114.4757  3p    -71.0713
  11-  1s  -8903.9492  2s  -1074.4108  2p   -930.0631  3s   -114.1929  3p    -70.7893
  12-  1s  -8903.9362  2s  -1074.3964  2p   -930.0493  3s   -114.1543  3p    -70.7475
  13-  1s  -8904.0224  2s  -1074.4991  2p   -930.1511  3s   -114.2383  3p    -70.8313
  14-  1s  -8903.8531  2s  -1074.3110  2p   -929.9639  3s   -114.0827  3p    -70.6784
  15-  1s  -8903.7774  2s  -1074.2267  2p   -929.8797  3s   -114.0304  3p    -70.6287
  16-  1s  -8903.9225  2s  -1074.3830  2p   -930.0355  3s   -114.1657  3p    -70.7622
  17-  1s  -8903.9128  2s  -1074.3773  2p   -930.0299  3s   -114.1414  3p    -70.7367
  18-  1s  -8903.9476  2s  -1074.4192  2p   -930.0710  3s   -114.1916  3p    -70.7883
  19-  1s  -8903.9346  2s  -1074.3887  2p   -930.0406  3s   -114.2176  3p    -70.8170
  20-  1s  -8904.0857  2s  -1074.5577  2p   -930.2088  3s   -114.3547  3p    -70.9518
  21-  1s  -8903.8531  2s  -1074.3110  2p   -929.9639  3s   -114.0827  3p    -70.6784
  22-  1s  -8904.0224  2s  -1074.4991  2p   -930.1511  3s   -114.2383  3p    -70.8313
  23-  1s  -8903.9362  2s  -1074.3964  2p   -930.0493  3s   -114.1543  3p    -70.7475
  24-  1s  -8903.9492  2s  -1074.4108  2p   -930.0631  3s   -114.1929  3p    -70.7893
  25-  1s  -8903.9476  2s  -1074.4192  2p   -930.0710  3s   -114.1916  3p    -70.7883
  26-  1s  -8903.9128  2s  -1074.3773  2p   -930.0299  3s   -114.1414  3p    -70.7367
  27-  1s  -8903.9225  2s  -1074.3830  2p   -930.0355  3s   -114.1657  3p    -70.7622
  28-  1s  -8903.7774  2s  -1074.2267  2p   -929.8797  3s   -114.0304  3p    -70.6287
  29-  1s  -9579.1804  2s  -1169.3676  2p  -1016.2832  3s   -127.9462  3p    -81.3245
  30-  1s  -9579.2270  2s  -1169.4156  2p  -1016.3309  3s   -128.0000  3p    -81.3783
  31-  1s  -9579.1093  2s  -1169.2929  2p  -1016.2089  3s   -127.8723  3p    -81.2507
  32-  1s  -9578.9819  2s  -1169.1598  2p  -1016.0764  3s   -127.7363  3p    -81.1145
  33-  1s  -9579.0416  2s  -1169.2360  2p  -1016.1518  3s   -127.7749  3p    -81.1502
  34-  1s  -9579.0303  2s  -1169.2284  2p  -1016.1440  3s   -127.7624  3p    -81.1374
  35-  1s  -9579.0424  2s  -1169.2250  2p  -1016.1417  3s   -127.7672  3p    -81.1425
  36-  1s  -9579.0486  2s  -1169.2443  2p  -1016.1601  3s   -127.7792  3p    -81.1543
  37-  1s  -9579.1093  2s  -1169.2929  2p  -1016.2089  3s   -127.8723  3p    -81.2507
  38-  1s  -9578.9819  2s  -1169.1598  2p  -1016.0764  3s   -127.7363  3p    -81.1145
  39-  1s  -9579.1804  2s  -1169.3676  2p  -1016.2832  3s   -127.9462  3p    -81.3245
  40-  1s  -9579.2270  2s  -1169.4156  2p  -1016.3309  3s   -128.0000  3p    -81.3783
  41-  1s  -9579.0486  2s  -1169.2443  2p  -1016.1601  3s   -127.7792  3p    -81.1543
  42-  1s  -9579.0424  2s  -1169.2250  2p  -1016.1417  3s   -127.7672  3p    -81.1425
  43-  1s  -9579.0303  2s  -1169.2284  2p  -1016.1440  3s   -127.7624  3p    -81.1374
  44-  1s  -9579.0416  2s  -1169.2360  2p  -1016.1518  3s   -127.7749  3p    -81.1502
```

The ground state in LAK, on a 6×4×4 mesh, where the Fermi level is at 7.6251 eV. Its core levels, by atom, are:

```
       N       E                     dE             d eps       ncg     rms          rms(c)
DAV:  14     0.428132229897E+03    0.43029E-05   -0.68051E-06 10544   0.353E-02
   1 F= 0.42813223E+03 E0= 0.42815105E+03  d E =-.376455E-01

the core state eigenenergies are
   1-  1s  -1802.8892  2s   -136.9514  2p    -92.2310
   2-  1s  -1803.1373  2s   -137.1590  2p    -92.4404
   3-  1s  -1803.1580  2s   -137.1946  2p    -92.4755
   4-  1s  -1803.3973  2s   -137.3738  2p    -92.6572
   5-  1s  -1803.3973  2s   -137.3738  2p    -92.6572
   6-  1s  -1803.1580  2s   -137.1946  2p    -92.4755
   7-  1s  -1803.1373  2s   -137.1590  2p    -92.4404
   8-  1s  -1802.8892  2s   -136.9514  2p    -92.2310
   9-  1s  -8914.9646  2s  -1079.4138  2p   -935.7818  3s   -116.6175  3p    -72.8380
  10-  1s  -8915.0945  2s  -1079.5506  2p   -935.9178  3s   -116.7679  3p    -72.9897
  11-  1s  -8914.8493  2s  -1079.2821  2p   -935.6510  3s   -116.4966  3p    -72.7195
  12-  1s  -8914.8413  2s  -1079.2722  2p   -935.6420  3s   -116.4580  3p    -72.6772
  13-  1s  -8914.9211  2s  -1079.3675  2p   -935.7365  3s   -116.5435  3p    -72.7627
  14-  1s  -8914.7506  2s  -1079.1797  2p   -935.5493  3s   -116.3832  3p    -72.6057
  15-  1s  -8914.6761  2s  -1079.0980  2p   -935.4673  3s   -116.3298  3p    -72.5548
  16-  1s  -8914.8244  2s  -1079.2561  2p   -935.6251  3s   -116.4697  3p    -72.6928
  17-  1s  -8914.8094  2s  -1079.2447  2p   -935.6140  3s   -116.4427  3p    -72.6646
  18-  1s  -8914.8383  2s  -1079.2807  2p   -935.6492  3s   -116.4915  3p    -72.7150
  19-  1s  -8914.8323  2s  -1079.2566  2p   -935.6249  3s   -116.5148  3p    -72.7409
  20-  1s  -8914.9756  2s  -1079.4161  2p   -935.7839  3s   -116.6491  3p    -72.8725
  21-  1s  -8914.7506  2s  -1079.1797  2p   -935.5493  3s   -116.3832  3p    -72.6057
  22-  1s  -8914.9212  2s  -1079.3675  2p   -935.7365  3s   -116.5435  3p    -72.7627
  23-  1s  -8914.8413  2s  -1079.2722  2p   -935.6420  3s   -116.4580  3p    -72.6772
  24-  1s  -8914.8493  2s  -1079.2821  2p   -935.6511  3s   -116.4966  3p    -72.7195
  25-  1s  -8914.8383  2s  -1079.2807  2p   -935.6492  3s   -116.4915  3p    -72.7150
  26-  1s  -8914.8094  2s  -1079.2447  2p   -935.6140  3s   -116.4427  3p    -72.6646
  27-  1s  -8914.8244  2s  -1079.2561  2p   -935.6251  3s   -116.4697  3p    -72.6928
  28-  1s  -8914.6761  2s  -1079.0980  2p   -935.4673  3s   -116.3298  3p    -72.5548
  29-  1s  -9590.6639  2s  -1174.6607  2p  -1022.2959  3s   -130.4020  3p    -83.4165
  30-  1s  -9590.7092  2s  -1174.7088  2p  -1022.3433  3s   -130.4647  3p    -83.4794
  31-  1s  -9590.5951  2s  -1174.5886  2p  -1022.2240  3s   -130.3284  3p    -83.3431
  32-  1s  -9590.4679  2s  -1174.4544  2p  -1022.0907  3s   -130.1838  3p    -83.1980
  33-  1s  -9590.5068  2s  -1174.5160  2p  -1022.1509  3s   -130.2325  3p    -83.2443
  34-  1s  -9590.4904  2s  -1174.5035  2p  -1022.1381  3s   -130.2186  3p    -83.2303
  35-  1s  -9590.5255  2s  -1174.5225  2p  -1022.1585  3s   -130.2296  3p    -83.2411
  36-  1s  -9590.5144  2s  -1174.5249  2p  -1022.1598  3s   -130.2378  3p    -83.2495
  37-  1s  -9590.5951  2s  -1174.5886  2p  -1022.2240  3s   -130.3284  3p    -83.3431
  38-  1s  -9590.4679  2s  -1174.4544  2p  -1022.0907  3s   -130.1838  3p    -83.1980
  39-  1s  -9590.6639  2s  -1174.6607  2p  -1022.2959  3s   -130.4020  3p    -83.4165
  40-  1s  -9590.7092  2s  -1174.7088  2p  -1022.3433  3s   -130.4647  3p    -83.4794
  41-  1s  -9590.5144  2s  -1174.5249  2p  -1022.1598  3s   -130.2378  3p    -83.2495
  42-  1s  -9590.5255  2s  -1174.5225  2p  -1022.1585  3s   -130.2296  3p    -83.2411
  43-  1s  -9590.4904  2s  -1174.5035  2p  -1022.1381  3s   -130.2187  3p    -83.2303
  44-  1s  -9590.5068  2s  -1174.5160  2p  -1022.1509  3s   -130.2325  3p    -83.2443
```

A level's depth is the Fermi level less its own energy:

| Site | Shell | Depth in r²SCAN (eV) | Depth in LAK (eV) |
| --- | --- | --- | --- |
| Si1 | 2p | 98.111 | 99.856 |
| Si2 | 2p | 98.303 | 100.066 |
| Si3 | 2p | 98.343 | 100.101 |
| Si4 | 2p | 98.512 | 100.282 |
| Cu1 | 2p | 937.534 | 943.407 |
| Cu2 | 2p | 937.671 | 943.543 |
| Cu3 | 2p | 937.382 | 943.276 |
| Cu4 | 2p | 937.368 | 943.267 |
| Cu5 | 2p | 937.470 | 943.362 |
| Cu6 | 2p | 937.283 | 943.174 |
| Cu7 | 2p | 937.198 | 943.092 |
| Cu8 | 2p | 937.354 | 943.250 |
| Cu9 | 2p | 937.349 | 943.239 |
| Cu10 | 2p | 937.390 | 943.274 |
| Cu11 | 2p | 937.359 | 943.250 |
| Cu12 | 2p | 937.528 | 943.409 |
| Zn1 | 2p | 1023.602 | 1029.921 |
| Zn2 | 2p | 1023.650 | 1029.968 |
| Zn3 | 2p | 1023.528 | 1029.849 |
| Zn4 | 2p | 1023.395 | 1029.716 |
| Zn5 | 2p | 1023.471 | 1029.776 |
| Zn6 | 2p | 1023.463 | 1029.763 |
| Zn7 | 2p | 1023.460 | 1029.784 |
| Zn8 | 2p | 1023.479 | 1029.785 |

Its holes are made in a supercell of 88 atoms, in which a hole's images lie at least 11.4 Å away. It has no gap, so the electron stays in the cell, at the Fermi level.

A hole in Si1's 2p shell, on a 4×4×4 mesh. The settings with the hole are below, and then the last cycles without it and with it.

```
ENCUT = 450
LREAL = Auto
NBANDS = 484
ISMEAR = 0
SIGMA = 0.1
METAGGA = R2SCAN
ICORELEVEL = 2
CLNT = 1
CLN = 2
CLL = 1
CLZ = 1
NELECT = 889.0

       N       E                     dE             d eps       ncg     rms          rms(c)
DAV:   9    -0.861464386657E+03   -0.10645E-03   -0.99901E-04 35835   0.213E-01    0.361E-02
DAV:  10    -0.861464414072E+03   -0.27415E-04   -0.16803E-04 22365   0.932E-02
   1 F= -.86146441E+03 E0= -.86142548E+03  d E =-.778727E-01
the core state eigenenergies are
   1-  1s  -1800.5884  2s   -135.4540  2p    -91.0927

       N       E                     dE             d eps       ncg     rms          rms(c)
DAV:  12    -0.878651874884E+03   -0.11319E-03   -0.36416E-04 28875   0.833E-02    0.380E-02
DAV:  13    -0.878651900933E+03   -0.26049E-04   -0.12060E-04 19785   0.480E-02
   1 F= -.87865190E+03 E0= -.87861668E+03  d E =-.704375E-01
```

VASP's list of core levels for the supercell without the hole has it at -91.0927 eV, and that run has its Fermi level at 7.0022 eV. So the hole adds (-878.617) − (-861.425) + (-91.093) − (7.002) = -115.286 eV to the level's depth.

A hole in Si2's 2p shell, on a 4×4×4 mesh. The settings with the hole are below, and then the last cycles without it and with it.

```
ENCUT = 450
LREAL = Auto
NBANDS = 484
ISMEAR = 0
SIGMA = 0.1
METAGGA = R2SCAN
ICORELEVEL = 2
CLNT = 1
CLN = 2
CLL = 1
CLZ = 1
NELECT = 889.0

       N       E                     dE             d eps       ncg     rms          rms(c)
DAV:   9    -0.861464567146E+03   -0.10478E-03   -0.99641E-04 35985   0.211E-01    0.353E-02
DAV:  10    -0.861464595986E+03   -0.28840E-04   -0.16224E-04 21870   0.885E-02
   1 F= -.86146460E+03 E0= -.86142566E+03  d E =-.778731E-01
the core state eigenenergies are
   1-  1s  -1800.8181  2s   -135.6439  2p    -91.2848

       N       E                     dE             d eps       ncg     rms          rms(c)
DAV:  11    -0.878482832885E+03   -0.18954E-03   -0.90063E-04 45405   0.233E-01    0.701E-02
DAV:  12    -0.878482914633E+03   -0.81749E-04   -0.41244E-04 26820   0.119E-01
   1 F= -.87848291E+03 E0= -.87844756E+03  d E =-.707102E-01
```

VASP's list of core levels for the supercell without the hole has it at -91.2848 eV, and that run has its Fermi level at 7.0022 eV. So the hole adds (-878.448) − (-861.426) + (-91.285) − (7.002) = -115.309 eV to the level's depth.

A hole in Cu1's 2p shell, on a 4×4×4 mesh. The settings with the hole are below, and then the last cycles without it and with it.

```
ENCUT = 450
LREAL = Auto
NBANDS = 484
ISMEAR = 0
SIGMA = 0.1
METAGGA = R2SCAN
ICORELEVEL = 2
CLNT = 2
CLN = 2
CLL = 1
CLZ = 1
NELECT = 889.0

       N       E                     dE             d eps       ncg     rms          rms(c)
DAV:   9    -0.861506117795E+03   -0.39722E-04   -0.10641E-03 24555   0.277E-01    0.393E-02
DAV:  10    -0.861506134817E+03   -0.17021E-04   -0.19478E-04 15435   0.133E-01
   1 F= -.86150613E+03 E0= -.86146717E+03  d E =-.779322E-01
the core state eigenenergies are
  17-  1s  -8904.4121  2s  -1074.8933  2p   -930.5444  3s   -114.6516  3p    -71.2459

       N       E                     dE             d eps       ncg     rms          rms(c)
DAV:  11    -0.112685834083E+04   -0.40845E-03   -0.16761E-03 31770   0.147E-01    0.169E-01
DAV:  12    -0.112685828674E+04    0.54093E-04   -0.31974E-04 18945   0.989E-02
   1 F= -.11268583E+04 E0= -.11268217E+04  d E =-.731866E-01
```

VASP's list of core levels for the supercell without the hole has it at -930.5444 eV, and that run has its Fermi level at 6.9854 eV. So the hole adds (-1126.822) − (-861.467) + (-930.544) − (6.985) = -1202.884 eV to the level's depth.

A hole in Cu4's 2p shell, on a 4×4×4 mesh. The settings with the hole are below, and then the last cycles without it and with it.

```
ENCUT = 450
LREAL = Auto
NBANDS = 484
ISMEAR = 0
SIGMA = 0.1
METAGGA = R2SCAN
ICORELEVEL = 2
CLNT = 2
CLN = 2
CLL = 1
CLZ = 1
NELECT = 889.0

       N       E                     dE             d eps       ncg     rms          rms(c)
DAV:   9    -0.861502099946E+03   -0.25449E-04   -0.11043E-03 32325   0.290E-01    0.440E-02
DAV:  10    -0.861502129139E+03   -0.29193E-04   -0.22658E-04 23775   0.114E-01
   1 F= -.86150213E+03 E0= -.86146318E+03  d E =-.778909E-01
the core state eigenenergies are
  17-  1s  -8904.2633  2s  -1074.7226  2p   -930.3757  3s   -114.4744  3p    -71.0678

       N       E                     dE             d eps       ncg     rms          rms(c)
DAV:  11    -0.112697281097E+04   -0.46094E-03   -0.10464E-03 41745   0.137E-01    0.980E-02
DAV:  12    -0.112697285412E+04   -0.43154E-04   -0.23022E-04 20745   0.754E-02
   1 F= -.11269729E+04 E0= -.11269365E+04  d E =-.727395E-01
```

VASP's list of core levels for the supercell without the hole has it at -930.3757 eV, and that run has its Fermi level at 6.9852 eV. So the hole adds (-1126.936) − (-861.463) + (-930.376) − (6.985) = -1202.834 eV to the level's depth.

A hole in Zn4's 2p shell, on a 4×4×4 mesh. The settings with the hole are below, and then the last cycles without it and with it.

```
ENCUT = 450
LREAL = Auto
NBANDS = 484
ISMEAR = 0
SIGMA = 0.1
METAGGA = R2SCAN
ICORELEVEL = 2
CLNT = 3
CLN = 2
CLL = 1
CLZ = 1
NELECT = 889.0

       N       E                     dE             d eps       ncg     rms          rms(c)
DAV:   9    -0.861462847468E+03   -0.89275E-04   -0.11397E-03 33105   0.239E-01    0.378E-02
DAV:  10    -0.861462856656E+03   -0.91878E-05   -0.30713E-04 25515   0.121E-01
   1 F= -.86146286E+03 E0= -.86142392E+03  d E =-.778770E-01
the core state eigenenergies are
  57-  1s  -9579.2948  2s  -1169.4647  2p  -1016.3833  3s   -128.0028  3p    -81.3800

       N       E                     dE             d eps       ncg     rms          rms(c)
DAV:  11    -0.117301296410E+04   -0.11174E-03   -0.14215E-03 42690   0.130E-01    0.610E-02
DAV:  12    -0.117301294676E+04    0.17333E-04   -0.89605E-05 20010   0.418E-02
   1 F= -.11730129E+04 E0= -.11729761E+04  d E =-.736146E-01
```

VASP's list of core levels for the supercell without the hole has it at -1016.3833 eV, and that run has its Fermi level at 7.0508 eV. So the hole adds (-1172.976) − (-861.424) + (-1016.383) − (7.051) = -1334.986 eV to the level's depth.

A hole in Zn5's 2p shell, on a 4×4×4 mesh. The settings with the hole are below, and then the last cycles without it and with it.

```
ENCUT = 450
LREAL = Auto
NBANDS = 484
ISMEAR = 0
SIGMA = 0.1
METAGGA = R2SCAN
ICORELEVEL = 2
CLNT = 3
CLN = 2
CLL = 1
CLZ = 1
NELECT = 889.0

       N       E                     dE             d eps       ncg     rms          rms(c)
DAV:   9    -0.861466871994E+03   -0.10865E-03   -0.13361E-03 33075   0.264E-01    0.365E-02
DAV:  10    -0.861466887341E+03   -0.15347E-04   -0.32283E-04 25905   0.126E-01
   1 F= -.86146689E+03 E0= -.86142794E+03  d E =-.778848E-01
the core state eigenenergies are
  57-  1s  -9579.3507  2s  -1169.5372  2p  -1016.4550  3s   -128.0379  3p    -81.4123

       N       E                     dE             d eps       ncg     rms          rms(c)
DAV:  11    -0.117301064779E+04   -0.33510E-03   -0.28161E-03 47745   0.195E-01    0.868E-02
DAV:  12    -0.117301061610E+04    0.31689E-04   -0.28180E-04 25920   0.861E-02
   1 F= -.11730106E+04 E0= -.11729745E+04  d E =-.722187E-01
```

VASP's list of core levels for the supercell without the hole has it at -1016.4550 eV, and that run has its Fermi level at 7.0508 eV. So the hole adds (-1172.975) − (-861.428) + (-1016.455) − (7.051) = -1335.052 eV to the level's depth.

| Site | Depth (eV) | Hole taken from | What it adds (eV) | Sum (eV) |
| --- | --- | --- | --- | --- |
| Si1 | 98.111 | Si1 | -115.286 | -17.175 |
| Si2 | 98.303 | Si2 | -115.309 | -17.006 |
| Si3 | 98.343 | Si2 | -115.309 | -16.966 |
| Si4 | 98.512 | Si2 | -115.309 | -16.797 |
| Cu1 | 937.534 | Cu1 | -1202.884 | -265.350 |
| Cu2 | 937.671 | Cu1 | -1202.884 | -265.213 |
| Cu3 | 937.382 | Cu4 | -1202.834 | -265.452 |
| Cu4 | 937.368 | Cu4 | -1202.834 | -265.466 |
| Cu5 | 937.470 | Cu4 | -1202.834 | -265.364 |
| Cu6 | 937.283 | Cu4 | -1202.834 | -265.552 |
| Cu7 | 937.198 | Cu4 | -1202.834 | -265.636 |
| Cu8 | 937.354 | Cu4 | -1202.834 | -265.480 |
| Cu9 | 937.349 | Cu4 | -1202.834 | -265.486 |
| Cu10 | 937.390 | Cu4 | -1202.834 | -265.444 |
| Cu11 | 937.359 | Cu1 | -1202.884 | -265.525 |
| Cu12 | 937.528 | Cu1 | -1202.884 | -265.357 |
| Zn1 | 1023.602 | Zn4 | -1334.986 | -311.384 |
| Zn2 | 1023.650 | Zn5 | -1335.052 | -311.403 |
| Zn3 | 1023.528 | Zn4 | -1334.986 | -311.459 |
| Zn4 | 1023.395 | Zn4 | -1334.986 | -311.591 |
| Zn5 | 1023.471 | Zn5 | -1335.052 | -311.582 |
| Zn6 | 1023.463 | Zn5 | -1335.052 | -311.590 |
| Zn7 | 1023.460 | Zn5 | -1335.052 | -311.592 |
| Zn8 | 1023.479 | Zn5 | -1335.052 | -311.573 |

### Zn8Cu5, a competing phase

Within 0.02 Å its space group is I-43m, and its cell of 26 atoms has these vectors in Å, which fix x, y and z: a₁ = (-4.3510, 4.3510, 4.3510); a₂ = (4.3510, -4.3510, 4.3510); a₃ = (4.3510, 4.3510, -4.3510). Each atom's number in VASP's tables for this cell (a supercell has its own), its site and its fractional coordinates are:

(This output is printed above, under “Field gradients at the nuclei of Zn4Cu5Si2, polymorph F2”.)

(This table is printed above, under “Field gradients at the nuclei of Zn4Cu5Si2, polymorph F2”.)

The ground state in r²SCAN, on a 6×6×6 mesh, where the Fermi level is at 6.6858 eV. Its core levels, by atom, are:

```
       N       E                     dE             d eps       ncg     rms          rms(c)
DAV:  13    -0.254119352551E+03   -0.21246E-05   -0.83842E-06  3792   0.277E-02
   1 F= -.25411935E+03 E0= -.25410566E+03  d E =-.273836E-01

the core state eigenenergies are
   1-  1s  -8904.4109  2s  -1074.8709  2p   -930.5245  3s   -114.5995  3p    -71.1904
   2-  1s  -8904.4109  2s  -1074.8709  2p   -930.5245  3s   -114.5994  3p    -71.1904
   3-  1s  -8904.4109  2s  -1074.8709  2p   -930.5245  3s   -114.5995  3p    -71.1904
   4-  1s  -8904.4109  2s  -1074.8709  2p   -930.5245  3s   -114.5994  3p    -71.1904
   5-  1s  -8904.1577  2s  -1074.5890  2p   -930.2442  3s   -114.3602  3p    -70.9549
   6-  1s  -8904.1577  2s  -1074.5890  2p   -930.2443  3s   -114.3602  3p    -70.9549
   7-  1s  -8904.1578  2s  -1074.5890  2p   -930.2443  3s   -114.3602  3p    -70.9549
   8-  1s  -8904.1578  2s  -1074.5890  2p   -930.2443  3s   -114.3602  3p    -70.9549
   9-  1s  -8904.1578  2s  -1074.5890  2p   -930.2443  3s   -114.3602  3p    -70.9549
  10-  1s  -8904.1577  2s  -1074.5890  2p   -930.2443  3s   -114.3602  3p    -70.9549
  11-  1s  -9579.6591  2s  -1169.8681  2p  -1016.7833  3s   -128.3826  3p    -81.7573
  12-  1s  -9579.6591  2s  -1169.8681  2p  -1016.7833  3s   -128.3826  3p    -81.7573
  13-  1s  -9579.6591  2s  -1169.8681  2p  -1016.7833  3s   -128.3826  3p    -81.7573
  14-  1s  -9579.6591  2s  -1169.8681  2p  -1016.7833  3s   -128.3826  3p    -81.7573
  15-  1s  -9579.6535  2s  -1169.8490  2p  -1016.7654  3s   -128.3630  3p    -81.7373
  16-  1s  -9579.6535  2s  -1169.8490  2p  -1016.7654  3s   -128.3630  3p    -81.7373
  17-  1s  -9579.6535  2s  -1169.8490  2p  -1016.7654  3s   -128.3630  3p    -81.7373
  18-  1s  -9579.6535  2s  -1169.8490  2p  -1016.7654  3s   -128.3630  3p    -81.7373
  19-  1s  -9579.6535  2s  -1169.8490  2p  -1016.7654  3s   -128.3629  3p    -81.7373
  20-  1s  -9579.6535  2s  -1169.8490  2p  -1016.7654  3s   -128.3629  3p    -81.7373
  21-  1s  -9579.6535  2s  -1169.8490  2p  -1016.7654  3s   -128.3629  3p    -81.7373
  22-  1s  -9579.6535  2s  -1169.8490  2p  -1016.7654  3s   -128.3629  3p    -81.7373
  23-  1s  -9579.6535  2s  -1169.8490  2p  -1016.7654  3s   -128.3630  3p    -81.7373
  24-  1s  -9579.6535  2s  -1169.8490  2p  -1016.7654  3s   -128.3630  3p    -81.7373
  25-  1s  -9579.6535  2s  -1169.8490  2p  -1016.7654  3s   -128.3630  3p    -81.7373
  26-  1s  -9579.6535  2s  -1169.8490  2p  -1016.7654  3s   -128.3629  3p    -81.7373
```

The ground state in LAK, on a 6×6×6 mesh, where the Fermi level is at 7.0439 eV. Its core levels, by atom, are:

```
       N       E                     dE             d eps       ncg     rms          rms(c)
DAV:  17     0.346633856312E+03    0.25393E-05   -0.36221E-07  3176   0.122E-02
   1 F= 0.34663386E+03 E0= 0.34664695E+03  d E =-.261947E-01

the core state eigenenergies are
   1-  1s  -8915.2906  2s  -1079.7242  2p   -936.0948  3s   -116.8730  3p    -73.0889
   2-  1s  -8915.2905  2s  -1079.7242  2p   -936.0948  3s   -116.8729  3p    -73.0889
   3-  1s  -8915.2905  2s  -1079.7242  2p   -936.0948  3s   -116.8729  3p    -73.0889
   4-  1s  -8915.2905  2s  -1079.7242  2p   -936.0948  3s   -116.8729  3p    -73.0889
   5-  1s  -8915.0401  2s  -1079.4467  2p   -935.8183  3s   -116.6324  3p    -72.8533
   6-  1s  -8915.0401  2s  -1079.4468  2p   -935.8183  3s   -116.6325  3p    -72.8533
   7-  1s  -8915.0401  2s  -1079.4468  2p   -935.8184  3s   -116.6325  3p    -72.8534
   8-  1s  -8915.0401  2s  -1079.4468  2p   -935.8184  3s   -116.6325  3p    -72.8534
   9-  1s  -8915.0401  2s  -1079.4468  2p   -935.8184  3s   -116.6325  3p    -72.8534
  10-  1s  -8915.0401  2s  -1079.4468  2p   -935.8183  3s   -116.6325  3p    -72.8533
  11-  1s  -9591.0718  2s  -1175.0956  2p  -1022.7301  3s   -130.7938  3p    -83.8053
  12-  1s  -9591.0718  2s  -1175.0956  2p  -1022.7301  3s   -130.7938  3p    -83.8053
  13-  1s  -9591.0718  2s  -1175.0956  2p  -1022.7301  3s   -130.7938  3p    -83.8053
  14-  1s  -9591.0718  2s  -1175.0956  2p  -1022.7301  3s   -130.7938  3p    -83.8053
  15-  1s  -9591.0831  2s  -1175.0927  2p  -1022.7285  3s   -130.7793  3p    -83.7904
  16-  1s  -9591.0831  2s  -1175.0927  2p  -1022.7286  3s   -130.7793  3p    -83.7904
  17-  1s  -9591.0831  2s  -1175.0927  2p  -1022.7286  3s   -130.7793  3p    -83.7904
  18-  1s  -9591.0831  2s  -1175.0927  2p  -1022.7286  3s   -130.7793  3p    -83.7904
  19-  1s  -9591.0831  2s  -1175.0927  2p  -1022.7285  3s   -130.7793  3p    -83.7904
  20-  1s  -9591.0831  2s  -1175.0927  2p  -1022.7285  3s   -130.7793  3p    -83.7904
  21-  1s  -9591.0831  2s  -1175.0927  2p  -1022.7286  3s   -130.7793  3p    -83.7904
  22-  1s  -9591.0831  2s  -1175.0927  2p  -1022.7286  3s   -130.7793  3p    -83.7904
  23-  1s  -9591.0831  2s  -1175.0927  2p  -1022.7286  3s   -130.7793  3p    -83.7904
  24-  1s  -9591.0831  2s  -1175.0927  2p  -1022.7285  3s   -130.7793  3p    -83.7904
  25-  1s  -9591.0831  2s  -1175.0927  2p  -1022.7285  3s   -130.7793  3p    -83.7904
  26-  1s  -9591.0831  2s  -1175.0927  2p  -1022.7285  3s   -130.7793  3p    -83.7904
```

A level's depth is the Fermi level less its own energy:

| Site | Shell | Depth in r²SCAN (eV) | Depth in LAK (eV) |
| --- | --- | --- | --- |
| Cu1 | 2p | 937.210 | 943.139 |
| Cu2 | 2p | 936.930 | 942.862 |
| Zn1 | 2p | 1023.469 | 1029.774 |
| Zn2 | 2p | 1023.451 | 1029.772 |

Its holes are made in a supercell of 52 atoms, in which a hole's images lie at least 8.7 Å away. It has no gap, so the electron stays in the cell, at the Fermi level.

A hole in Cu1's 2p shell, on a 4×4×4 mesh. The settings with the hole are below, and then the last cycles without it and with it.

```
ENCUT = 450
LREAL = Auto
NBANDS = 326
ISMEAR = 0
SIGMA = 0.1
METAGGA = R2SCAN
ICORELEVEL = 2
CLNT = 1
CLN = 2
CLL = 1
CLZ = 1
NELECT = 605.0

       N       E                     dE             d eps       ncg     rms          rms(c)
DAV:  10    -0.507621621992E+03    0.71048E-04   -0.49062E-04  7040   0.211E-01    0.382E-02
DAV:  11    -0.507621671553E+03   -0.49561E-04   -0.42434E-04  9160   0.914E-02
   1 F= -.50762167E+03 E0= -.50761035E+03  d E =-.226438E-01
the core state eigenenergies are
   1-  1s  -8905.9147  2s  -1076.3750  2p   -932.0284  3s   -116.1085  3p    -72.7003

       N       E                     dE             d eps       ncg     rms          rms(c)
DAV:  13    -0.773285035909E+03    0.13574E-03   -0.66744E-05  4640   0.669E-02    0.513E-02
DAV:  14    -0.773285014070E+03    0.21840E-04   -0.30826E-05  4460   0.337E-02
   1 F= -.77328501E+03 E0= -.77326827E+03  d E =-.334807E-01
```

VASP's list of core levels for the supercell without the hole has it at -932.0284 eV, and that run has its Fermi level at 4.9153 eV. So the hole adds (-773.268) − (-507.610) + (-932.028) − (4.915) = -1202.602 eV to the level's depth.

A hole in Cu2's 2p shell, on a 4×4×4 mesh. The settings with the hole are below, and then the last cycles without it and with it.

```
ENCUT = 450
LREAL = Auto
NBANDS = 326
ISMEAR = 0
SIGMA = 0.1
METAGGA = R2SCAN
ICORELEVEL = 2
CLNT = 1
CLN = 2
CLL = 1
CLZ = 1
NELECT = 605.0

       N       E                     dE             d eps       ncg     rms          rms(c)
DAV:   9    -0.507614832531E+03    0.10825E-03   -0.75842E-04 13168   0.224E-01    0.412E-02
DAV:  10    -0.507614816322E+03    0.16209E-04   -0.22606E-04 11592   0.999E-02
   1 F= -.50761482E+03 E0= -.50760351E+03  d E =-.226112E-01
the core state eigenenergies are
   1-  1s  -8905.6729  2s  -1076.1045  2p   -931.7597  3s   -115.8775  3p    -72.4725

       N       E                     dE             d eps       ncg     rms          rms(c)
DAV:  14    -0.773505733743E+03    0.54169E-04   -0.24063E-05  7284   0.372E-02    0.888E-02
DAV:  15    -0.773505772190E+03   -0.38448E-04   -0.13569E-05  7260   0.244E-02
   1 F= -.77350577E+03 E0= -.77348865E+03  d E =-.342477E-01
```

VASP's list of core levels for the supercell without the hole has it at -931.7597 eV, and that run has its Fermi level at 4.9151 eV. So the hole adds (-773.489) − (-507.604) + (-931.760) − (4.915) = -1202.560 eV to the level's depth.

A hole in Zn1's 2p shell, on a 4×4×4 mesh. The settings with the hole are below, and then the last cycles without it and with it.

```
ENCUT = 450
LREAL = Auto
NBANDS = 326
ISMEAR = 0
SIGMA = 0.1
METAGGA = R2SCAN
ICORELEVEL = 2
CLNT = 2
CLN = 2
CLL = 1
CLZ = 1
NELECT = 605.0

       N       E                     dE             d eps       ncg     rms          rms(c)
DAV:   9    -0.507583680994E+03    0.76971E-04   -0.33657E-04  7688   0.174E-01    0.212E-02
DAV:  10    -0.507583678775E+03    0.22194E-05   -0.54251E-05  4544   0.111E-01
   1 F= -.50758368E+03 E0= -.50757236E+03  d E =-.226278E-01
the core state eigenenergies are
  21-  1s  -9581.1252  2s  -1171.3263  2p  -1018.2436  3s   -129.8024  3p    -83.1763

       N       E                     dE             d eps       ncg     rms          rms(c)
DAV:  11    -0.819215124815E+03   -0.11241E-03   -0.72424E-04 10368   0.158E-01    0.603E-02
DAV:  12    -0.819215088773E+03    0.36042E-04   -0.20197E-04  6432   0.109E-01
   1 F= -.81921509E+03 E0= -.81919921E+03  d E =-.317544E-01
```

VASP's list of core levels for the supercell without the hole has it at -1018.2436 eV, and that run has its Fermi level at 5.0266 eV. So the hole adds (-819.199) − (-507.572) + (-1018.244) − (5.027) = -1334.897 eV to the level's depth.

A hole in Zn2's 2p shell, on a 4×4×4 mesh. The settings with the hole are below, and then the last cycles without it and with it.

```
ENCUT = 450
LREAL = Auto
NBANDS = 326
ISMEAR = 0
SIGMA = 0.1
METAGGA = R2SCAN
ICORELEVEL = 2
CLNT = 2
CLN = 2
CLL = 1
CLZ = 1
NELECT = 605.0

       N       E                     dE             d eps       ncg     rms          rms(c)
DAV:   8    -0.507581770731E+03    0.39353E-04   -0.92670E-04 20104   0.289E-01    0.441E-02
DAV:   9    -0.507581765880E+03    0.48512E-05   -0.28322E-04 12360   0.208E-01
   1 F= -.50758177E+03 E0= -.50757046E+03  d E =-.226133E-01
the core state eigenenergies are
  21-  1s  -9581.1117  2s  -1171.2996  2p  -1018.2180  3s   -129.7756  3p    -83.1491

       N       E                     dE             d eps       ncg     rms          rms(c)
DAV:  12    -0.819205089383E+03    0.53048E-04   -0.14310E-04  9240   0.107E-01    0.370E-02
DAV:  13    -0.819205074293E+03    0.15090E-04   -0.26807E-04 13024   0.851E-02
   1 F= -.81920507E+03 E0= -.81918773E+03  d E =-.346963E-01
```

VASP's list of core levels for the supercell without the hole has it at -1018.2180 eV, and that run has its Fermi level at 5.0267 eV. So the hole adds (-819.188) − (-507.570) + (-1018.218) − (5.027) = -1334.862 eV to the level's depth.

| Site | Depth (eV) | Hole taken from | What it adds (eV) | Sum (eV) |
| --- | --- | --- | --- | --- |
| Cu1 | 937.210 | Cu1 | -1202.602 | -265.391 |
| Cu2 | 936.930 | Cu2 | -1202.560 | -265.630 |
| Zn1 | 1023.469 | Zn1 | -1334.897 | -311.428 |
| Zn2 | 1023.451 | Zn2 | -1334.862 | -311.411 |

### Cu4Si, a competing phase

Within 0.02 Å its space group is P213, and its cell of 20 atoms has these vectors in Å, which fix x, y and z: a₁ = (6.1296, 0.0000, 0.0000); a₂ = (0.0000, 6.1296, 0.0000); a₃ = (0.0000, 0.0000, 6.1296). Each atom's number in VASP's tables for this cell (a supercell has its own), its site and its fractional coordinates are:

(This output is printed above, under “Field gradients at the nuclei of Zn4Cu5Si2, polymorph F2”.)

(This table is printed above, under “Field gradients at the nuclei of Zn4Cu5Si2, polymorph F2”.)

The ground state in r²SCAN, on a 6×6×6 mesh, where the Fermi level is at 7.2865 eV. Its core levels, by atom, are:

```
       N       E                     dE             d eps       ncg     rms          rms(c)
DAV:  11    -0.210615969380E+03    0.16307E-05   -0.25830E-05  5576   0.569E-02
   1 F= -.21061597E+03 E0= -.21061000E+03  d E =-.119404E-01

the core state eigenenergies are
   1-  1s  -1800.7393  2s   -135.5090  2p    -91.1529
   2-  1s  -1800.7393  2s   -135.5090  2p    -91.1529
   3-  1s  -1800.7393  2s   -135.5090  2p    -91.1529
   4-  1s  -1800.7393  2s   -135.5090  2p    -91.1529
   5-  1s  -8903.5499  2s  -1073.9933  2p   -929.6466  3s   -113.8027  3p    -70.4006
   6-  1s  -8903.5499  2s  -1073.9933  2p   -929.6466  3s   -113.8027  3p    -70.4006
   7-  1s  -8903.5499  2s  -1073.9933  2p   -929.6466  3s   -113.8027  3p    -70.4006
   8-  1s  -8903.5499  2s  -1073.9933  2p   -929.6466  3s   -113.8027  3p    -70.4006
   9-  1s  -8903.5499  2s  -1073.9933  2p   -929.6466  3s   -113.8027  3p    -70.4006
  10-  1s  -8903.5499  2s  -1073.9933  2p   -929.6466  3s   -113.8027  3p    -70.4006
  11-  1s  -8903.5499  2s  -1073.9933  2p   -929.6466  3s   -113.8027  3p    -70.4006
  12-  1s  -8903.5499  2s  -1073.9933  2p   -929.6466  3s   -113.8027  3p    -70.4006
  13-  1s  -8903.5499  2s  -1073.9933  2p   -929.6466  3s   -113.8027  3p    -70.4006
  14-  1s  -8903.5499  2s  -1073.9933  2p   -929.6466  3s   -113.8027  3p    -70.4006
  15-  1s  -8903.5499  2s  -1073.9933  2p   -929.6466  3s   -113.8027  3p    -70.4006
  16-  1s  -8903.5499  2s  -1073.9933  2p   -929.6466  3s   -113.8027  3p    -70.4006
  17-  1s  -8904.2661  2s  -1074.8129  2p   -930.4600  3s   -114.4898  3p    -71.0785
  18-  1s  -8904.2661  2s  -1074.8129  2p   -930.4600  3s   -114.4898  3p    -71.0785
  19-  1s  -8904.2661  2s  -1074.8129  2p   -930.4600  3s   -114.4898  3p    -71.0785
  20-  1s  -8904.2661  2s  -1074.8129  2p   -930.4600  3s   -114.4898  3p    -71.0785
```

The ground state in LAK, on a 6×6×6 mesh, where the Fermi level is at 7.6285 eV. Its core levels, by atom, are:

```
       N       E                     dE             d eps       ncg     rms          rms(c)
DAV:  13     0.163823534010E+03   -0.22695E-05   -0.21417E-06  3352   0.105E-02
   1 F= 0.16382353E+03 E0= 0.16382963E+03  d E =-.121917E-01

the core state eigenenergies are
   1-  1s  -1803.2929  2s   -137.2791  2p    -92.5629
   2-  1s  -1803.2929  2s   -137.2791  2p    -92.5629
   3-  1s  -1803.2929  2s   -137.2791  2p    -92.5629
   4-  1s  -1803.2929  2s   -137.2791  2p    -92.5629
   5-  1s  -8914.4219  2s  -1078.8383  2p   -935.2077  3s   -116.0793  3p    -72.3045
   6-  1s  -8914.4219  2s  -1078.8383  2p   -935.2077  3s   -116.0793  3p    -72.3045
   7-  1s  -8914.4219  2s  -1078.8383  2p   -935.2077  3s   -116.0793  3p    -72.3045
   8-  1s  -8914.4219  2s  -1078.8383  2p   -935.2077  3s   -116.0793  3p    -72.3045
   9-  1s  -8914.4219  2s  -1078.8383  2p   -935.2077  3s   -116.0793  3p    -72.3045
  10-  1s  -8914.4219  2s  -1078.8383  2p   -935.2077  3s   -116.0793  3p    -72.3045
  11-  1s  -8914.4219  2s  -1078.8383  2p   -935.2077  3s   -116.0793  3p    -72.3045
  12-  1s  -8914.4219  2s  -1078.8383  2p   -935.2077  3s   -116.0793  3p    -72.3045
  13-  1s  -8914.4219  2s  -1078.8383  2p   -935.2077  3s   -116.0793  3p    -72.3045
  14-  1s  -8914.4219  2s  -1078.8383  2p   -935.2077  3s   -116.0793  3p    -72.3045
  15-  1s  -8914.4219  2s  -1078.8383  2p   -935.2077  3s   -116.0793  3p    -72.3045
  16-  1s  -8914.4219  2s  -1078.8383  2p   -935.2077  3s   -116.0793  3p    -72.3045
  17-  1s  -8915.0932  2s  -1079.6056  2p   -935.9708  3s   -116.7511  3p    -72.9655
  18-  1s  -8915.0932  2s  -1079.6056  2p   -935.9708  3s   -116.7511  3p    -72.9655
  19-  1s  -8915.0932  2s  -1079.6056  2p   -935.9708  3s   -116.7511  3p    -72.9655
  20-  1s  -8915.0932  2s  -1079.6056  2p   -935.9708  3s   -116.7511  3p    -72.9655
```

A level's depth is the Fermi level less its own energy:

| Site | Shell | Depth in r²SCAN (eV) | Depth in LAK (eV) |
| --- | --- | --- | --- |
| Si1 | 2p | 98.439 | 100.191 |
| Cu1 | 2p | 936.933 | 942.836 |
| Cu2 | 2p | 937.747 | 943.599 |

Its holes are made in a supercell of 40 atoms, in which a hole's images lie at least 8.7 Å away. It has no gap, so the electron stays in the cell, at the Fermi level.

A hole in Si1's 2p shell, on a 5×5×5 mesh. The settings with the hole are below, and then the last cycles without it and with it.

```
ENCUT = 450
LREAL = Auto
NBANDS = 210
ISMEAR = 0
SIGMA = 0.1
METAGGA = R2SCAN
ICORELEVEL = 2
CLNT = 1
CLN = 2
CLL = 1
CLZ = 1
NELECT = 385.0

       N       E                     dE             d eps       ncg     rms          rms(c)
DAV:  10    -0.419713956559E+03    0.12806E-04   -0.11860E-03 17064   0.335E-01    0.212E-02
DAV:  11    -0.419713985181E+03   -0.28622E-04   -0.38301E-04  9934   0.287E-01
   1 F= -.41971399E+03 E0= -.41969359E+03  d E =-.407891E-01
the core state eigenenergies are
   1-  1s  -1798.7853  2s   -133.5624  2p    -89.2059

       N       E                     dE             d eps       ncg     rms          rms(c)
DAV:  11    -0.436386149326E+03    0.43652E-04   -0.27336E-04  9134   0.856E-02    0.248E-02
DAV:  12    -0.436386159578E+03   -0.10252E-04   -0.95421E-05  5480   0.131E-01
   1 F= -.43638616E+03 E0= -.43636952E+03  d E =-.332807E-01
```

VASP's list of core levels for the supercell without the hole has it at -89.2059 eV, and that run has its Fermi level at 9.2564 eV. So the hole adds (-436.370) − (-419.694) + (-89.206) − (9.256) = -115.138 eV to the level's depth.

A hole in Cu1's 2p shell, on a 5×5×5 mesh. The settings with the hole are below, and then the last cycles without it and with it.

```
ENCUT = 450
LREAL = Auto
NBANDS = 210
ISMEAR = 0
SIGMA = 0.1
METAGGA = R2SCAN
ICORELEVEL = 2
CLNT = 2
CLN = 2
CLL = 1
CLZ = 1
NELECT = 385.0

       N       E                     dE             d eps       ncg     rms          rms(c)
DAV:  12    -0.419751002642E+03    0.67803E-04   -0.44845E-04 29224   0.180E-01    0.262E-02
DAV:  13    -0.419750995265E+03    0.73769E-05   -0.18604E-04 21028   0.177E-01
   1 F= -.41975100E+03 E0= -.41973060E+03  d E =-.407906E-01
the core state eigenenergies are
   9-  1s  -8901.6550  2s  -1072.0978  2p   -927.7512  3s   -111.9053  3p    -68.5034

       N       E                     dE             d eps       ncg     rms          rms(c)
DAV:  15    -0.685568342558E+03    0.56883E-04   -0.47151E-05 14944   0.539E-02    0.827E-02
DAV:  16    -0.685568352147E+03   -0.95892E-05   -0.15596E-05 14372   0.238E-02
   1 F= -.68556835E+03 E0= -.68555241E+03  d E =-.318793E-01
```

VASP's list of core levels for the supercell without the hole has it at -927.7512 eV, and that run has its Fermi level at 9.2146 eV. So the hole adds (-685.552) − (-419.731) + (-927.751) − (9.215) = -1202.788 eV to the level's depth.

A hole in Cu2's 2p shell, on a 5×5×5 mesh. The settings with the hole are below, and then the last cycles without it and with it.

```
ENCUT = 450
LREAL = Auto
NBANDS = 210
ISMEAR = 0
SIGMA = 0.1
METAGGA = R2SCAN
ICORELEVEL = 2
CLNT = 2
CLN = 2
CLL = 1
CLZ = 1
NELECT = 385.0

       N       E                     dE             d eps       ncg     rms          rms(c)
DAV:  12    -0.419767032032E+03    0.20471E-04   -0.93188E-04 12582   0.217E-01    0.504E-02
DAV:  13    -0.419767010914E+03    0.21118E-04   -0.21408E-04  8318   0.183E-01
   1 F= -.41976701E+03 E0= -.41974663E+03  d E =-.407708E-01
the core state eigenenergies are
   9-  1s  -8902.3740  2s  -1072.9198  2p   -928.5671  3s   -112.5929  3p    -69.1817

       N       E                     dE             d eps       ncg     rms          rms(c)
DAV:  11    -0.684924729832E+03    0.99215E-04   -0.12343E-03 10952   0.391E-01    0.428E-01
DAV:  12    -0.684924764501E+03   -0.34669E-04   -0.29771E-04  6936   0.157E-01
   1 F= -.68492476E+03 E0= -.68490960E+03  d E =-.303341E-01
```

VASP's list of core levels for the supercell without the hole has it at -928.5671 eV, and that run has its Fermi level at 9.2147 eV. So the hole adds (-684.910) − (-419.747) + (-928.567) − (9.215) = -1202.945 eV to the level's depth.

| Site | Depth (eV) | Hole taken from | What it adds (eV) | Sum (eV) |
| --- | --- | --- | --- | --- |
| Si1 | 98.439 | Si1 | -115.138 | -16.699 |
| Cu1 | 936.933 | Cu1 | -1202.788 | -265.855 |
| Cu2 | 937.747 | Cu2 | -1202.945 | -265.198 |

### Si, a competing phase

Within 0.02 Å its space group is Fd-3m, and its cell of 2 atoms has these vectors in Å, which fix x, y and z: a₁ = (0.0000, 2.7163, 2.7163); a₂ = (2.7163, 0.0000, 2.7163); a₃ = (2.7163, 2.7163, 0.0000). Each atom's number in VASP's tables for this cell (a supercell has its own), its site and its fractional coordinates are:

```
  1 Si1   0.25000 0.25000 0.25000
  2 Si1   0.00000 0.00000 0.00000
```

| Site | Atoms in the cell | Neighbours (within 1.2 times either atom's nearest, as they are or scaled by covalent radii, with no atom but hydrogen between; a cation among anions lists only those) |
| --- | --- | --- |
| Si1 | 2 | 4 Si at 2.35 Å |

The ground state in r²SCAN, on a 7×7×7 mesh, where the highest filled level is at 5.3669 and the lowest empty one at 6.1351 eV. Its core levels, by atom, are:

```
       N       E                     dE             d eps       ncg     rms          rms(c)
DAV:   6    -0.175338130736E+02   -0.14986E-06   -0.16841E-08   864   0.744E-04
   1 F= -.17533813E+02 E0= -.17533813E+02  d E =-.201373E-13

the core state eigenenergies are
   1-  1s  -1801.2410  2s   -136.2742  2p    -91.9037
   2-  1s  -1801.2410  2s   -136.2742  2p    -91.9037
```

The ground state in LAK, on a 7×7×7 mesh, where the highest filled level is at 5.3642 and the lowest empty one at 6.4910 eV. Its core levels, by atom, are:

```
       N       E                     dE             d eps       ncg     rms          rms(c)
DAV:   8    -0.861233444967E+01    0.30324E-06   -0.11174E-08   752   0.540E-04
   1 F= -.86123344E+01 E0= -.86123344E+01  d E =-.345759E-22

the core state eigenenergies are
   1-  1s  -1804.0701  2s   -138.2599  2p    -93.5338
   2-  1s  -1804.0701  2s   -138.2599  2p    -93.5338
```

A level's depth is the highest filled level less its own energy:

| Site | Shell | Depth in r²SCAN (eV) | Depth in LAK (eV) |
| --- | --- | --- | --- |
| Si1 | 2p | 97.271 | 98.898 |

Its holes are made in a supercell of 26 atoms, in which a hole's images lie at least 8.6 Å away. The electron leaves the cell, whose charge a uniform background cancels.

The charge's images are screened by the electrons' permittivity, which r²SCAN gives, for independent particles and at zero frequency, as:

```
  frequency dependent      REAL DIELECTRIC FUNCTION (independent particle, no local field effects) density-density
     E(ev)        X           Y           Z          XY          YZ          ZX
  --------------------------------------------------------------------------------------------------------------
    0.000000   12.029991   12.029991   12.029991    0.000000    0.000000   -0.000000
```

With it, Ewald's sum for a point charge in this supercell gives 0.215 eV, which the images have taken off the hole's energy and is added back.

A hole in Si1's 2p shell, on a 3×3×3 mesh. The settings with the hole are below, and then the last cycles without it and with it.

```
ENCUT = 450
LREAL = Auto
NBANDS = 60
ISMEAR = 0
SIGMA = 0.03
METAGGA = R2SCAN
ICORELEVEL = 2
CLNT = 1
CLN = 2
CLL = 1
CLZ = 1
NELECT = 104.0

       N       E                     dE             d eps       ncg     rms          rms(c)
DAV:   4    -0.228162481695E+03   -0.53402E-03   -0.20225E-04   888   0.635E-02    0.685E-02
DAV:   5    -0.228162472070E+03    0.96251E-05   -0.19419E-05   536   0.220E-02
   1 F= -.22816247E+03 E0= -.22816247E+03  d E =-.639517E-14
the core state eigenenergies are
   1-  1s  -1800.8953  2s   -135.9271  2p    -91.5567

       N       E                     dE             d eps       ncg     rms          rms(c)
DAV:  11    -0.251638326725E+03   -0.13767E-04   -0.27561E-04   916   0.598E-02    0.183E-02
DAV:  12    -0.251638323421E+03    0.33034E-05   -0.10624E-04   656   0.371E-02
   1 F= -.25163832E+03 E0= -.25163832E+03  d E =-.163541E-16
```

VASP's list of core levels for the supercell without the hole has it at -91.5567 eV. So the hole adds (-251.638) − (-228.162) + (-91.557) + 0.215 = -114.818 eV to the level's depth.

| Site | Depth (eV) | Hole taken from | What it adds (eV) | Sum (eV) |
| --- | --- | --- | --- | --- |
| Si1 | 97.271 | Si1 | -114.818 | -17.547 |

### Shifts

The mean of Si's sums in Cu4Si, weighted by atoms, is -16.699 eV. So Si1's line lies at -17.175 − (-16.699) = -0.48 eV from it. The column without the hole is the same difference of the depths alone, and the error bar is how much that changes in LAK.

| Element | Reference | Mean of its sums (eV) |
| --- | --- | --- |
| Si | Cu4Si | -16.699 |
| Cu | Zn8Cu5 | -265.534 |
| Zn | Zn8Cu5 | -311.415 |

| Line | Phase | Site | Atoms | Reference | Shift (eV) | That shell's level, without the hole (eV) | Own hole |
| --- | --- | --- | --- | --- | --- | --- | --- |
| Si 2p | F2-1 | Si1 | 2 | Cu4Si | -0.48 ± 0.01 | -0.33 | yes |
| Si 2p | F2-1 | Si2 | 2 | Cu4Si | -0.31 ± 0.01 | -0.14 | yes |
| Si 2p | F2-1 | Si3 | 2 | Cu4Si | -0.27 ± 0.01 | -0.10 | no |
| Si 2p | F2-1 | Si4 | 2 | Cu4Si | -0.10 ± 0.02 | +0.07 | no |
| Si 2p | Si | Si1 | 2 | Cu4Si | -0.85 ± 0.12 | -1.17 | yes |
| Cu 2p | F2-1 | Cu1 | 1 | Zn8Cu5 | +0.18 ± 0.06 | +0.49 | yes |
| Cu 2p | F2-1 | Cu2 | 1 | Zn8Cu5 | +0.32 ± 0.06 | +0.63 | no |
| Cu 2p | F2-1 | Cu3 | 2 | Zn8Cu5 | +0.08 ± 0.04 | +0.34 | no |
| Cu 2p | F2-1 | Cu4 | 2 | Zn8Cu5 | +0.07 ± 0.03 | +0.33 | yes |
| Cu 2p | F2-1 | Cu5 | 2 | Zn8Cu5 | +0.17 ± 0.04 | +0.43 | no |
| Cu 2p | F2-1 | Cu6 | 2 | Zn8Cu5 | -0.02 ± 0.04 | +0.24 | no |
| Cu 2p | F2-1 | Cu7 | 2 | Zn8Cu5 | -0.10 ± 0.04 | +0.16 | no |
| Cu 2p | F2-1 | Cu8 | 2 | Zn8Cu5 | +0.05 ± 0.03 | +0.31 | no |
| Cu 2p | F2-1 | Cu9 | 2 | Zn8Cu5 | +0.05 ± 0.04 | +0.31 | no |
| Cu 2p | F2-1 | Cu10 | 2 | Zn8Cu5 | +0.09 ± 0.05 | +0.35 | no |
| Cu 2p | F2-1 | Cu11 | 1 | Zn8Cu5 | +0.01 ± 0.04 | +0.32 | no |
| Cu 2p | F2-1 | Cu12 | 1 | Zn8Cu5 | +0.18 ± 0.05 | +0.49 | no |
| Cu 2p | Zn8Cu5 | Cu1 | 4 | Zn8Cu5 | +0.14 ± <0.01 | +0.17 | yes |
| Cu 2p | Zn8Cu5 | Cu2 | 6 | Zn8Cu5 | -0.10 ± <0.01 | -0.11 | yes |
| Cu 2p | Cu4Si | Cu1 | 12 | Zn8Cu5 | -0.32 ± 0.03 | -0.11 | yes |
| Cu 2p | Cu4Si | Cu2 | 4 | Zn8Cu5 | +0.34 ± 0.08 | +0.70 | yes |
| Zn 2p | F2-1 | Zn1 | 2 | Zn8Cu5 | +0.03 ± <0.01 | +0.15 | no |
| Zn 2p | F2-1 | Zn2 | 2 | Zn8Cu5 | +0.01 ± <0.01 | +0.19 | no |
| Zn 2p | F2-1 | Zn3 | 2 | Zn8Cu5 | -0.04 ± <0.01 | +0.07 | no |
| Zn 2p | F2-1 | Zn4 | 2 | Zn8Cu5 | -0.18 ± <0.01 | -0.06 | yes |
| Zn 2p | F2-1 | Zn5 | 2 | Zn8Cu5 | -0.17 ± 0.01 | +0.01 | yes |
| Zn 2p | F2-1 | Zn6 | 2 | Zn8Cu5 | -0.17 ± 0.02 | +0.01 | no |
| Zn 2p | F2-1 | Zn7 | 2 | Zn8Cu5 | -0.18 ± 0.01 | +0.00 | no |
| Zn 2p | F2-1 | Zn8 | 2 | Zn8Cu5 | -0.16 ± 0.01 | +0.02 | no |
| Zn 2p | Zn8Cu5 | Zn1 | 4 | Zn8Cu5 | -0.01 ± 0.01 | +0.01 | yes |
| Zn 2p | Zn8Cu5 | Zn2 | 12 | Zn8Cu5 | +0.00 ± <0.01 | +0.00 | yes |

The spacing of two elements' lines needs no valence top, and no correction for images while both holes stay compact, so its change from a competing phase is the surer mark. Its error bar is how much the same change, taken from the depths alone, differs in LAK.

| Lines | Phase | Competing phase | Difference of the mean sums (eV) | The same in the competing phase (eV) | Change (eV) |
| --- | --- | --- | --- | --- | --- |
| Cu 2p − Si 2p | F2-1 | Cu4Si | -248.474 | -248.992 | +0.52 ± 0.01 |
| Zn 2p − Cu 2p | F2-1 | Zn8Cu5 | -46.061 | -45.881 | -0.18 ± 0.04 |

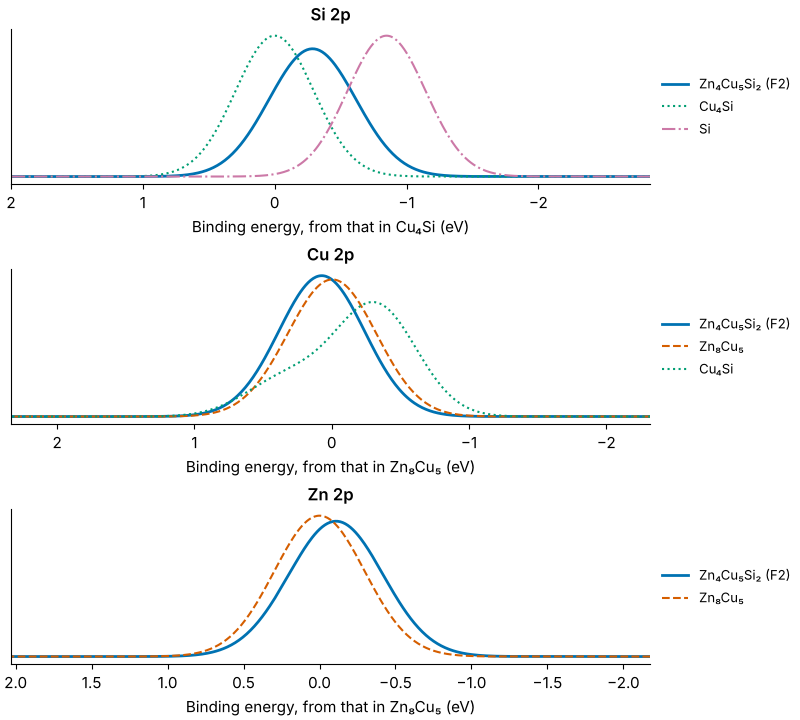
The core-level photoemission lines of Zn4Cu5Si2 (F2) and of its competing phases, with a core hole, in r²SCAN. Each crystal's energies are counted from its own valence top, or Fermi level if it has no gap, so unless both are metals, an offset between two crystals' lines includes the difference between those zeros. Each panel's zero is the mean line of the phase that its axis names. Lines are drawn 0.7 eV wide, without spin–orbit partners or satellites.


Each is the whole time from the start to the converged result. Like runs can differ several times over from one machine to another.

```
```

Further known sources of error: a numerical error that none of the above covers.

## Valence photoemission of Zn4Cu5Si2, polymorph F2

An X-ray ejects a valence electron from close to a nucleus, where its orbital is much as in the free atom. So the spectrum is the density of filled states, with each element's s, p, d and f parts weighted by that atomic shell's cross-section: I(E) = Σ (σ/s) × D(E), with s the share that is explained below. The weights fall at different rates as the photons harden, so two photon energies tell the orbitals apart.

The states are from r²SCAN, at a cutoff of 500 eV, on the structure that r²SCAN+rVV10 relaxed, and are repeated in LAK, a meta-GGA of another design, for an error bar. Their energies are Kohn–Sham levels, which put localised bands at too small a binding energy. Spin–orbit splitting, satellites, lifetimes and the angle of emission are left out. Spectra are broadened to 0.6 eV at half height.

A cross-section is for a whole electron, while D(E) counts only the part of each state that lies inside the atoms' spheres. So each cross-section is divided by the share of the free atom's orbital that lies inside the same sphere. That is rough where the share is small, as for a cation's empty outer shells.

Nothing bound by more than 34 eV is shown.

Ordering of polymorph F2: F2-1, C2, 44 atoms, standing for orderings with 100% of the polymorph's weight at 300 K. Taken as metals: Zn4Cu5Si2, Zn8Cu5, Cu4Si.

For reference, Zn8Cu5, Cu4Si and Si are relaxed in the same way and put through the same calculation. They made up the lowest mixture of competing phases at 0 K in the learned potential of the structure search. DFT may favour another mixture, so a sample that split could hold other phases, with other spectra.

The cross-sections are calculated for free atoms in their ground configurations, in the Hartree–Fock–Slater model, without relativity. For each electron of a shell l they are σ = (4π²αω/3)[l R(l − 1)² + (l + 1) R(l + 1)²]/(2l + 1), with R the radial dipole integral to the continuum. Each orbital is given the cross-section of the element's outermost shell of that kind. Where the filled s or p shell beneath is in the valence too, states within 6 eV of that deep band's peak are given the deep shell's cross-section instead. A d or f part with no such shell in the valence is mostly the neighbours' tails, and gets no weight.

| Shell | Level in the free atom (eV) | Barns per electron at 1.5 keV | Barns per electron at 6 keV | Radius set for the sphere (Å) | Share inside it |
| --- | --- | --- | --- | --- | --- |
| Si 3s | -13.6 | 538 | 16.4 | 1.11 | 0.571 |
| Si 3p | -6.5 | 92.5 | 0.771 | 1.11 | 0.358 |
| Cu 4s | -6.9 | 288 | 15.4 | 1.32 | 0.382 |
| Cu 4p | -3.4 | 62.2 | 1.28 | 1.32 | 0.0978 |
| Cu 3d | -10.2 | 784 | 3.57 | 1.32 | 0.975 |
| Zn 4s | -8.4 | 408 | 22.3 | 1.22 | 0.432 |
| Zn 4p | -3.8 | 107 | 2.31 | 1.22 | 0.129 |
| Zn 3d | -17.1 | 1080 | 5.15 | 1.22 | 0.985 |

### Zn4Cu5Si2, polymorph F2, ordering F2-1

In r²SCAN, on a 7×4×4 mesh, the Fermi level is at 7.4365 eV. The settings and the last cycles are below, and then, as a sample of VASP's projections, those of the highest filled band at the first k-point. The atoms are 8 Si, 20 Cu, 16 Zn, in that order.

```
ENCUT = 500
ISMEAR = 0
SIGMA = 0.1
METAGGA = R2SCAN
LORBIT = 1
RWIGS = 1.11 1.32 1.22

       N       E                     dE             d eps       ncg     rms          rms(c)
DAV:   9    -0.431621240965E+03    0.14111E-04   -0.14323E-03 27584   0.307E-01    0.231E-01
DAV:  10    -0.431621225136E+03    0.15829E-04   -0.26340E-04 16728   0.195E-01
   1 F= -.43162123E+03 E0= -.43160522E+03  d E =-.320178E-01

band   223 # energy    7.37085364 # occ.  1.64676382
ion      s     py     pz     px    dxy    dyz    dz2    dxz  x2-y2  fy3x2   fxyz   fyz2    fz3   fxz2   fzx2    fx3    tot
    1  0.009  0.000  0.000  0.000  0.000  0.000  0.000  0.000  0.001  0.000  0.000  0.000  0.000  0.000  0.000  0.000  0.011
    2  0.009  0.000  0.000  0.001  0.000  0.000  0.000  0.000  0.001  0.000  0.000  0.000  0.000  0.000  0.000  0.000  0.013
    3  0.008  0.000  0.001  0.001  0.000  0.000  0.001  0.000  0.001  0.000  0.000  0.000  0.000  0.000  0.000  0.000  0.012
    4  0.010  0.000  0.000  0.003  0.000  0.000  0.000  0.000  0.001  0.000  0.000  0.000  0.000  0.000  0.000  0.000  0.015
    5  0.010  0.000  0.000  0.003  0.000  0.000  0.000  0.000  0.001  0.000  0.000  0.000  0.000  0.000  0.000  0.000  0.015
    6  0.008  0.000  0.001  0.001  0.000  0.000  0.001  0.000  0.001  0.000  0.000  0.000  0.000  0.000  0.000  0.000  0.012
    7  0.009  0.000  0.000  0.001  0.000  0.000  0.000  0.000  0.001  0.000  0.000  0.000  0.000  0.000  0.000  0.000  0.013
    8  0.009  0.000  0.000  0.000  0.000  0.000  0.000  0.000  0.001  0.000  0.000  0.000  0.000  0.000  0.000  0.000  0.011
    9  0.000  0.000  0.001  0.002  0.000  0.051  0.000  0.000  0.000  0.000  0.000  0.000  0.000  0.000  0.000  0.000  0.054
   10  0.000  0.000  0.000  0.001  0.000  0.063  0.000  0.000  0.000  0.000  0.000  0.000  0.000  0.000  0.000  0.000  0.064
   11  0.000  0.000  0.000  0.000  0.000  0.004  0.000  0.000  0.002  0.000  0.000  0.000  0.000  0.000  0.000  0.000  0.007
   12  0.001  0.000  0.000  0.001  0.000  0.008  0.000  0.000  0.001  0.000  0.000  0.000  0.000  0.000  0.000  0.000  0.012
   13  0.000  0.000  0.000  0.003  0.000  0.006  0.000  0.000  0.000  0.000  0.000  0.000  0.000  0.000  0.000  0.000  0.012
   14  0.000  0.000  0.000  0.003  0.000  0.006  0.000  0.000  0.003  0.000  0.000  0.000  0.000  0.000  0.000  0.000  0.012
   15  0.000  0.000  0.000  0.000  0.000  0.006  0.001  0.000  0.003  0.000  0.000  0.000  0.000  0.000  0.000  0.000  0.010
   16  0.000  0.000  0.000  0.001  0.000  0.005  0.001  0.000  0.001  0.000  0.000  0.000  0.000  0.000  0.000  0.000  0.009
   17  0.000  0.000  0.000  0.002  0.001  0.006  0.001  0.000  0.001  0.000  0.000  0.000  0.000  0.000  0.000  0.000  0.012
   18  0.000  0.000  0.000  0.002  0.000  0.002  0.001  0.000  0.002  0.000  0.000  0.000  0.000  0.000  0.000  0.000  0.008
   19  0.000  0.000  0.001  0.003  0.000  0.057  0.000  0.000  0.000  0.000  0.000  0.000  0.000  0.000  0.000  0.000  0.061
   20  0.000  0.000  0.000  0.001  0.000  0.062  0.000  0.000  0.000  0.000  0.000  0.000  0.000  0.000  0.000  0.000  0.063
   21  0.000  0.000  0.000  0.003  0.000  0.006  0.000  0.000  0.003  0.000  0.000  0.000  0.000  0.000  0.000  0.000  0.012
   22  0.000  0.000  0.000  0.003  0.000  0.006  0.000  0.000  0.000  0.000  0.000  0.000  0.000  0.000  0.000  0.000  0.012
   23  0.001  0.000  0.000  0.001  0.000  0.008  0.000  0.000  0.001  0.000  0.000  0.000  0.000  0.000  0.000  0.000  0.012
   24  0.000  0.000  0.000  0.000  0.000  0.004  0.000  0.000  0.002  0.000  0.000  0.000  0.000  0.000  0.000  0.000  0.007
   25  0.000  0.000  0.000  0.002  0.000  0.002  0.001  0.000  0.002  0.000  0.000  0.000  0.000  0.000  0.000  0.000  0.008
   26  0.000  0.000  0.000  0.002  0.001  0.006  0.001  0.000  0.001  0.000  0.000  0.000  0.000  0.000  0.000  0.000  0.012
   27  0.000  0.000  0.000  0.001  0.000  0.005  0.001  0.000  0.001  0.000  0.000  0.000  0.000  0.000  0.000  0.000  0.009
   28  0.000  0.000  0.000  0.000  0.000  0.006  0.001  0.000  0.003  0.000  0.000  0.000  0.000  0.000  0.000  0.000  0.010
   29  0.029  0.000  0.000  0.001  0.000  0.000  0.000  0.000  0.000  0.000  0.000  0.000  0.000  0.000  0.000  0.000  0.030
   30  0.023  0.000  0.000  0.003  0.000  0.000  0.000  0.000  0.000  0.000  0.000  0.000  0.000  0.000  0.000  0.000  0.027
   31  0.027  0.000  0.000  0.001  0.000  0.000  0.000  0.000  0.000  0.000  0.000  0.000  0.000  0.000  0.000  0.000  0.029
   32  0.022  0.000  0.000  0.000  0.000  0.000  0.000  0.000  0.001  0.000  0.000  0.000  0.000  0.000  0.000  0.000  0.024
   33  0.000  0.000  0.000  0.002  0.000  0.000  0.000  0.000  0.000  0.000  0.000  0.000  0.000  0.000  0.000  0.000  0.002
   34  0.000  0.000  0.000  0.001  0.000  0.000  0.000  0.000  0.000  0.000  0.000  0.000  0.000  0.000  0.000  0.000  0.001
   35  0.000  0.000  0.000  0.003  0.000  0.000  0.000  0.000  0.000  0.000  0.000  0.000  0.000  0.000  0.000  0.000  0.003
   36  0.000  0.000  0.000  0.002  0.000  0.000  0.000  0.000  0.000  0.000  0.000  0.000  0.000  0.000  0.000  0.000  0.003
   37  0.027  0.000  0.000  0.001  0.000  0.000  0.000  0.000  0.000  0.000  0.000  0.000  0.000  0.000  0.000  0.000  0.029
   38  0.022  0.000  0.000  0.000  0.000  0.000  0.000  0.000  0.001  0.000  0.000  0.000  0.000  0.000  0.000  0.000  0.024
   39  0.029  0.000  0.000  0.001  0.000  0.000  0.000  0.000  0.000  0.000  0.000  0.000  0.000  0.000  0.000  0.000  0.030
   40  0.023  0.000  0.000  0.003  0.000  0.000  0.000  0.000  0.000  0.000  0.000  0.000  0.000  0.000  0.000  0.000  0.027
   41  0.000  0.000  0.000  0.002  0.000  0.000  0.000  0.000  0.000  0.000  0.000  0.000  0.000  0.000  0.000  0.000  0.003
   42  0.000  0.000  0.000  0.003  0.000  0.000  0.000  0.000  0.000  0.000  0.000  0.000  0.000  0.000  0.000  0.000  0.003
   43  0.000  0.000  0.000  0.001  0.000  0.000  0.000  0.000  0.000  0.000  0.000  0.000  0.000  0.000  0.000  0.000  0.001
   44  0.000  0.000  0.000  0.002  0.000  0.000  0.000  0.000  0.000  0.000  0.000  0.000  0.000  0.000  0.000  0.000  0.002
tot    0.281  0.002  0.012  0.068  0.007  0.319  0.014  0.001  0.038  0.000  0.002  0.000  0.000  0.001  0.000  0.001  0.746
```

In LAK, on a 7×4×4 mesh, the Fermi level is at 7.7422 eV. The settings and the last cycles are below, and then, as a sample of VASP's projections, those of the highest filled band at the first k-point. The atoms are 8 Si, 20 Cu, 16 Zn, in that order.

```
ENCUT = 500
ISMEAR = 0
SIGMA = 0.1
METAGGA = LAK
LORBIT = 1
RWIGS = 1.11 1.32 1.22

       N       E                     dE             d eps       ncg     rms          rms(c)
DAV:   9     0.428171716531E+03   -0.60323E-04   -0.87125E-04 28384   0.317E-01    0.149E-01
DAV:  10     0.428171746994E+03    0.30463E-04   -0.40716E-04 24408   0.210E-01
   1 F= 0.42817175E+03 E0= 0.42818843E+03  d E =-.333717E-01

band   222 # energy    7.35862660 # occ.  1.99999994
ion      s     py     pz     px    dxy    dyz    dz2    dxz  x2-y2  fy3x2   fxyz   fyz2    fz3   fxz2   fzx2    fx3    tot
    1  0.000  0.000  0.017  0.000  0.000  0.000  0.000  0.000  0.000  0.000  0.000  0.000  0.000  0.000  0.000  0.000  0.018
    2  0.000  0.000  0.023  0.000  0.000  0.000  0.000  0.000  0.000  0.000  0.000  0.000  0.000  0.000  0.000  0.000  0.023
    3  0.000  0.000  0.012  0.000  0.000  0.000  0.000  0.000  0.000  0.000  0.000  0.000  0.000  0.000  0.000  0.000  0.013
    4  0.000  0.000  0.018  0.000  0.000  0.000  0.000  0.001  0.000  0.000  0.000  0.000  0.000  0.000  0.000  0.000  0.020
    5  0.000  0.000  0.018  0.000  0.000  0.000  0.000  0.001  0.000  0.000  0.000  0.000  0.000  0.000  0.000  0.000  0.020
    6  0.000  0.000  0.012  0.000  0.000  0.000  0.000  0.000  0.000  0.000  0.000  0.000  0.000  0.000  0.000  0.000  0.013
    7  0.000  0.000  0.023  0.000  0.000  0.000  0.000  0.000  0.000  0.000  0.000  0.000  0.000  0.000  0.000  0.000  0.023
    8  0.000  0.000  0.017  0.000  0.000  0.000  0.000  0.000  0.000  0.000  0.000  0.000  0.000  0.000  0.000  0.000  0.018
    9  0.000  0.000  0.001  0.000  0.014  0.000  0.000  0.000  0.000  0.000  0.000  0.000  0.000  0.000  0.000  0.000  0.015
   10  0.000  0.000  0.001  0.000  0.013  0.000  0.000  0.000  0.000  0.000  0.000  0.000  0.000  0.000  0.000  0.000  0.014
   11  0.000  0.009  0.000  0.000  0.005  0.000  0.000  0.001  0.000  0.000  0.000  0.000  0.000  0.000  0.000  0.000  0.016
   12  0.000  0.011  0.000  0.000  0.002  0.000  0.000  0.002  0.000  0.000  0.000  0.000  0.000  0.000  0.000  0.000  0.015
   13  0.000  0.013  0.000  0.000  0.007  0.000  0.000  0.001  0.000  0.000  0.000  0.000  0.000  0.000  0.000  0.000  0.022
   14  0.001  0.012  0.000  0.000  0.011  0.000  0.000  0.001  0.000  0.000  0.000  0.000  0.000  0.000  0.000  0.000  0.025
   15  0.000  0.006  0.000  0.001  0.016  0.000  0.000  0.000  0.000  0.000  0.000  0.000  0.000  0.000  0.000  0.000  0.024
   16  0.000  0.006  0.000  0.000  0.012  0.000  0.000  0.000  0.000  0.000  0.000  0.000  0.000  0.000  0.000  0.000  0.020
   17  0.000  0.009  0.000  0.000  0.008  0.000  0.000  0.000  0.000  0.000  0.000  0.000  0.000  0.000  0.000  0.000  0.019
   18  0.000  0.007  0.000  0.001  0.012  0.000  0.000  0.000  0.000  0.000  0.000  0.000  0.000  0.000  0.000  0.000  0.021
   19  0.000  0.000  0.000  0.000  0.030  0.000  0.000  0.000  0.000  0.000  0.000  0.000  0.000  0.000  0.000  0.000  0.030
   20  0.000  0.000  0.000  0.000  0.032  0.000  0.000  0.000  0.000  0.000  0.000  0.000  0.000  0.000  0.000  0.000  0.033
   21  0.001  0.012  0.000  0.000  0.011  0.000  0.000  0.001  0.000  0.000  0.000  0.000  0.000  0.000  0.000  0.000  0.025
   22  0.000  0.013  0.000  0.000  0.007  0.000  0.000  0.001  0.000  0.000  0.000  0.000  0.000  0.000  0.000  0.000  0.022
   23  0.000  0.011  0.000  0.000  0.002  0.000  0.000  0.002  0.000  0.000  0.000  0.000  0.000  0.000  0.000  0.000  0.015
   24  0.000  0.009  0.000  0.000  0.005  0.000  0.000  0.001  0.000  0.000  0.000  0.000  0.000  0.000  0.000  0.000  0.016
   25  0.000  0.007  0.000  0.001  0.012  0.000  0.000  0.000  0.000  0.000  0.000  0.000  0.000  0.000  0.000  0.000  0.021
   26  0.000  0.009  0.000  0.000  0.008  0.000  0.000  0.000  0.000  0.000  0.000  0.000  0.000  0.000  0.000  0.000  0.019
   27  0.000  0.006  0.000  0.000  0.012  0.000  0.000  0.000  0.000  0.000  0.000  0.000  0.000  0.000  0.000  0.000  0.020
   28  0.000  0.006  0.000  0.001  0.016  0.000  0.000  0.000  0.000  0.000  0.000  0.000  0.000  0.000  0.000  0.000  0.024
   29  0.002  0.000  0.002  0.000  0.000  0.000  0.001  0.001  0.000  0.000  0.000  0.000  0.000  0.000  0.000  0.000  0.006
   30  0.001  0.000  0.005  0.000  0.000  0.000  0.000  0.001  0.000  0.000  0.000  0.000  0.000  0.000  0.000  0.000  0.007
   31  0.000  0.000  0.005  0.000  0.000  0.000  0.000  0.002  0.000  0.000  0.000  0.000  0.000  0.000  0.000  0.000  0.007
   32  0.001  0.000  0.003  0.000  0.000  0.000  0.000  0.001  0.000  0.000  0.000  0.000  0.000  0.000  0.000  0.000  0.007
   33  0.000  0.000  0.001  0.000  0.000  0.000  0.000  0.005  0.000  0.000  0.000  0.000  0.000  0.000  0.000  0.000  0.006
   34  0.000  0.000  0.000  0.000  0.000  0.000  0.000  0.005  0.000  0.000  0.000  0.000  0.000  0.000  0.000  0.000  0.006
   35  0.000  0.000  0.000  0.000  0.000  0.000  0.000  0.004  0.000  0.000  0.000  0.000  0.000  0.000  0.000  0.000  0.005
   36  0.000  0.000  0.000  0.000  0.000  0.000  0.000  0.005  0.000  0.000  0.000  0.000  0.000  0.000  0.000  0.000  0.006
   37  0.000  0.000  0.005  0.000  0.000  0.000  0.000  0.002  0.000  0.000  0.000  0.000  0.000  0.000  0.000  0.000  0.007
   38  0.001  0.000  0.003  0.000  0.000  0.000  0.000  0.001  0.000  0.000  0.000  0.000  0.000  0.000  0.000  0.000  0.007
   39  0.002  0.000  0.002  0.000  0.000  0.000  0.001  0.001  0.000  0.000  0.000  0.000  0.000  0.000  0.000  0.000  0.006
   40  0.001  0.000  0.005  0.000  0.000  0.000  0.000  0.001  0.000  0.000  0.000  0.000  0.000  0.000  0.000  0.000  0.007
   41  0.000  0.000  0.000  0.000  0.000  0.000  0.000  0.005  0.000  0.000  0.000  0.000  0.000  0.000  0.000  0.000  0.006
   42  0.000  0.000  0.000  0.000  0.000  0.000  0.000  0.004  0.000  0.000  0.000  0.000  0.000  0.000  0.000  0.000  0.005
   43  0.000  0.000  0.000  0.000  0.000  0.000  0.000  0.005  0.000  0.000  0.000  0.000  0.000  0.000  0.000  0.000  0.006
   44  0.000  0.000  0.001  0.000  0.000  0.000  0.000  0.005  0.000  0.000  0.000  0.000  0.000  0.000  0.000  0.000  0.006
tot    0.011  0.148  0.180  0.007  0.236  0.005  0.004  0.066  0.002  0.000  0.000  0.002  0.003  0.000  0.000  0.000  0.665
```

The filled states of r²SCAN, per eV and atom, summed from VASP's projections with a Gaussian of standard deviation 0.15 eV, and the two spectra in barns per eV and atom, are below. Rows with next to no filled states are left out.

| Binding energy (eV) | Si s | Si p | Si d | Cu s | Cu p | Cu d | Zn s | Zn p | Zn d | At 1.5 keV | At 6 keV |
| --- | --- | --- | --- | --- | --- | --- | --- | --- | --- | --- | --- |
| -0.4 | 0.000 | 0.000 | 0.000 | 0.000 | 0.000 | 0.000 | 0.000 | 0.000 | 0.000 | 5.13 | 0.0846 |
| -0.2 | 0.000 | 0.002 | 0.000 | 0.001 | 0.002 | 0.004 | 0.001 | 0.001 | 0.001 | 19.1 | 0.314 |
| 0.0 | 0.001 | 0.008 | 0.001 | 0.003 | 0.010 | 0.021 | 0.003 | 0.006 | 0.003 | 47 | 0.763 |
| 0.2 | 0.003 | 0.016 | 0.001 | 0.006 | 0.022 | 0.047 | 0.006 | 0.014 | 0.007 | 81.4 | 1.3 |
| 0.4 | 0.004 | 0.021 | 0.002 | 0.008 | 0.030 | 0.065 | 0.008 | 0.018 | 0.010 | 107 | 1.69 |
| 0.6 | 0.004 | 0.021 | 0.002 | 0.009 | 0.029 | 0.069 | 0.007 | 0.017 | 0.010 | 120 | 1.85 |
| 0.8 | 0.003 | 0.020 | 0.002 | 0.009 | 0.029 | 0.073 | 0.006 | 0.017 | 0.010 | 129 | 1.93 |
| 1.0 | 0.004 | 0.020 | 0.002 | 0.011 | 0.031 | 0.088 | 0.007 | 0.019 | 0.010 | 141 | 2.07 |
| 1.2 | 0.004 | 0.021 | 0.002 | 0.012 | 0.034 | 0.102 | 0.008 | 0.020 | 0.011 | 154 | 2.21 |
| 1.4 | 0.004 | 0.020 | 0.002 | 0.012 | 0.032 | 0.109 | 0.007 | 0.019 | 0.011 | 166 | 2.31 |
| 1.6 | 0.004 | 0.020 | 0.002 | 0.014 | 0.031 | 0.127 | 0.008 | 0.019 | 0.011 | 184 | 2.46 |
| 1.8 | 0.004 | 0.020 | 0.002 | 0.017 | 0.033 | 0.159 | 0.008 | 0.021 | 0.012 | 209 | 2.67 |
| 2.0 | 0.004 | 0.020 | 0.002 | 0.018 | 0.033 | 0.191 | 0.008 | 0.022 | 0.012 | 240 | 2.89 |
| 2.2 | 0.004 | 0.020 | 0.001 | 0.021 | 0.031 | 0.237 | 0.007 | 0.021 | 0.012 | 273 | 3.05 |
| 2.4 | 0.004 | 0.020 | 0.001 | 0.021 | 0.029 | 0.290 | 0.007 | 0.020 | 0.012 | 303 | 3.12 |
| 2.6 | 0.003 | 0.018 | 0.001 | 0.018 | 0.026 | 0.317 | 0.006 | 0.018 | 0.012 | 330 | 3.07 |
| 2.8 | 0.003 | 0.015 | 0.001 | 0.014 | 0.023 | 0.335 | 0.005 | 0.015 | 0.012 | 391 | 3.13 |
| 3.0 | 0.003 | 0.012 | 0.001 | 0.010 | 0.023 | 0.463 | 0.005 | 0.013 | 0.014 | 584 | 3.83 |
| 3.2 | 0.003 | 0.009 | 0.001 | 0.009 | 0.022 | 0.964 | 0.005 | 0.012 | 0.023 | 1000 | 5.63 |
| 3.4 | 0.002 | 0.009 | 0.002 | 0.009 | 0.023 | 2.002 | 0.004 | 0.014 | 0.043 | 1540 | 8.09 |
| 3.6 | 0.002 | 0.011 | 0.003 | 0.009 | 0.024 | 2.572 | 0.004 | 0.019 | 0.053 | 1910 | 9.79 |
| 3.8 | 0.002 | 0.013 | 0.004 | 0.009 | 0.027 | 2.385 | 0.004 | 0.024 | 0.048 | 1940 | 10 |
| 4.0 | 0.001 | 0.015 | 0.004 | 0.009 | 0.029 | 2.056 | 0.003 | 0.029 | 0.047 | 1790 | 9.43 |
| 4.2 | 0.001 | 0.016 | 0.004 | 0.010 | 0.030 | 1.861 | 0.004 | 0.031 | 0.056 | 1610 | 8.75 |
| 4.4 | 0.001 | 0.020 | 0.004 | 0.014 | 0.029 | 1.639 | 0.007 | 0.032 | 0.062 | 1410 | 8.04 |
| 4.6 | 0.002 | 0.027 | 0.004 | 0.018 | 0.028 | 1.277 | 0.010 | 0.032 | 0.059 | 1150 | 7.12 |
| 4.8 | 0.002 | 0.034 | 0.003 | 0.019 | 0.028 | 0.868 | 0.013 | 0.029 | 0.053 | 880 | 6.08 |
| 5.0 | 0.002 | 0.039 | 0.002 | 0.019 | 0.028 | 0.592 | 0.015 | 0.026 | 0.049 | 660 | 5.24 |
| 5.2 | 0.002 | 0.038 | 0.002 | 0.020 | 0.028 | 0.451 | 0.021 | 0.024 | 0.049 | 508 | 4.73 |
| 5.4 | 0.003 | 0.029 | 0.001 | 0.020 | 0.025 | 0.304 | 0.027 | 0.019 | 0.049 | 394 | 4.36 |
| 5.6 | 0.003 | 0.020 | 0.001 | 0.017 | 0.022 | 0.202 | 0.032 | 0.015 | 0.045 | 310 | 4.06 |
| 5.8 | 0.005 | 0.015 | 0.001 | 0.016 | 0.019 | 0.152 | 0.032 | 0.013 | 0.040 | 258 | 3.88 |
| 6.0 | 0.008 | 0.015 | 0.001 | 0.016 | 0.018 | 0.126 | 0.033 | 0.011 | 0.045 | 237 | 3.89 |
| 6.2 | 0.011 | 0.016 | 0.001 | 0.018 | 0.021 | 0.108 | 0.037 | 0.011 | 0.059 | 230 | 3.99 |
| 6.4 | 0.012 | 0.016 | 0.001 | 0.018 | 0.021 | 0.085 | 0.036 | 0.010 | 0.067 | 222 | 3.95 |
| 6.6 | 0.010 | 0.014 | 0.000 | 0.018 | 0.019 | 0.060 | 0.031 | 0.008 | 0.071 | 214 | 3.79 |
| 6.8 | 0.010 | 0.013 | 0.000 | 0.021 | 0.018 | 0.046 | 0.028 | 0.009 | 0.093 | 222 | 3.7 |
| 7.0 | 0.011 | 0.012 | 0.000 | 0.022 | 0.016 | 0.035 | 0.025 | 0.009 | 0.121 | 261 | 3.73 |
| 7.2 | 0.010 | 0.009 | 0.000 | 0.020 | 0.013 | 0.024 | 0.021 | 0.008 | 0.186 | 402 | 4.18 |
| 7.4 | 0.009 | 0.007 | 0.000 | 0.018 | 0.012 | 0.020 | 0.019 | 0.007 | 0.400 | 825 | 5.97 |
| 7.6 | 0.008 | 0.006 | 0.000 | 0.015 | 0.013 | 0.028 | 0.017 | 0.007 | 1.184 | 1730 | 10.1 |
| 7.8 | 0.006 | 0.008 | 0.000 | 0.013 | 0.019 | 0.057 | 0.017 | 0.006 | 2.856 | 2930 | 15.9 |
| 8.0 | 0.004 | 0.012 | 0.001 | 0.017 | 0.028 | 0.081 | 0.018 | 0.007 | 3.899 | 3740 | 20.1 |
| 8.2 | 0.003 | 0.017 | 0.000 | 0.032 | 0.032 | 0.084 | 0.022 | 0.007 | 3.703 | 3630 | 20.1 |
| 8.4 | 0.004 | 0.018 | 0.000 | 0.054 | 0.026 | 0.067 | 0.027 | 0.008 | 2.431 | 2690 | 16.2 |
| 8.6 | 0.004 | 0.014 | 0.000 | 0.054 | 0.016 | 0.035 | 0.028 | 0.006 | 0.992 | 1520 | 10.8 |
| 8.8 | 0.007 | 0.010 | 0.000 | 0.039 | 0.013 | 0.015 | 0.031 | 0.004 | 0.285 | 690 | 6.5 |
| 9.0 | 0.008 | 0.007 | 0.000 | 0.030 | 0.012 | 0.008 | 0.031 | 0.003 | 0.112 | 286 | 3.97 |
| 9.2 | 0.005 | 0.003 | 0.000 | 0.016 | 0.007 | 0.003 | 0.018 | 0.002 | 0.042 | 122 | 2.33 |
| 9.4 | 0.002 | 0.001 | 0.000 | 0.006 | 0.003 | 0.001 | 0.008 | 0.001 | 0.010 | 51.3 | 1.21 |
| 9.6 | 0.001 | 0.000 | 0.000 | 0.003 | 0.001 | 0.000 | 0.004 | 0.000 | 0.003 | 28 | 0.714 |
| 9.8 | 0.009 | 0.000 | 0.000 | 0.001 | 0.003 | 0.002 | 0.001 | 0.000 | 0.007 | 38.4 | 0.888 |
| 10.0 | 0.032 | 0.000 | 0.000 | 0.005 | 0.009 | 0.006 | 0.003 | 0.002 | 0.023 | 68.7 | 1.61 |
| 10.2 | 0.049 | 0.001 | 0.000 | 0.014 | 0.013 | 0.008 | 0.005 | 0.004 | 0.025 | 98.6 | 2.51 |
| 10.4 | 0.060 | 0.001 | 0.000 | 0.024 | 0.015 | 0.009 | 0.008 | 0.006 | 0.021 | 113 | 3.15 |
| 10.6 | 0.055 | 0.001 | 0.000 | 0.026 | 0.013 | 0.007 | 0.010 | 0.005 | 0.014 | 109 | 3.3 |
| 10.8 | 0.042 | 0.001 | 0.000 | 0.025 | 0.010 | 0.005 | 0.010 | 0.004 | 0.008 | 94.8 | 3.08 |
| 11.0 | 0.035 | 0.001 | 0.000 | 0.025 | 0.008 | 0.003 | 0.011 | 0.003 | 0.005 | 79.4 | 2.76 |
| 11.2 | 0.029 | 0.001 | 0.000 | 0.023 | 0.006 | 0.002 | 0.011 | 0.003 | 0.004 | 65.6 | 2.4 |
| 11.4 | 0.021 | 0.001 | 0.000 | 0.019 | 0.004 | 0.001 | 0.009 | 0.002 | 0.002 | 53.5 | 2.05 |
| 11.6 | 0.019 | 0.001 | 0.000 | 0.018 | 0.003 | 0.001 | 0.009 | 0.001 | 0.001 | 44 | 1.74 |
| 11.8 | 0.015 | 0.000 | 0.000 | 0.014 | 0.002 | 0.001 | 0.007 | 0.001 | 0.001 | 36.1 | 1.46 |
| 12.0 | 0.012 | 0.000 | 0.000 | 0.012 | 0.001 | 0.000 | 0.006 | 0.001 | 0.000 | 29.9 | 1.24 |
| 12.2 | 0.011 | 0.000 | 0.000 | 0.012 | 0.001 | 0.000 | 0.006 | 0.000 | 0.000 | 25.3 | 1.07 |
| 12.4 | 0.009 | 0.000 | 0.000 | 0.010 | 0.001 | 0.000 | 0.005 | 0.000 | 0.000 | 19.4 | 0.83 |
| 12.6 | 0.004 | 0.000 | 0.000 | 0.005 | 0.000 | 0.000 | 0.002 | 0.000 | 0.000 | 11.5 | 0.494 |
| 12.8 | 0.001 | 0.000 | 0.000 | 0.001 | 0.000 | 0.000 | 0.000 | 0.000 | 0.000 | 4.56 | 0.198 |

The peaks at 1.5 keV are below. A peak's place in LAK is the energy that has the same share of the electrons above it.

| Phase | Binding energy (eV) | In LAK (eV) | Height (b/eV per atom) | Made of |
| --- | --- | --- | --- | --- |
| F2-1 | 3.7 ± <0.1 | 3.7 | 1960 | Cu d 95% |
| F2-1 | 8.1 ± <0.1 | 8.1 | 3810 | Zn d 97% |

### Zn8Cu5, a competing phase

In r²SCAN, on a 6×6×6 mesh, the Fermi level is at 6.6859 eV. The settings and the last cycles are below, and then, as a sample of VASP's projections, those of the highest filled band at the first k-point. The atoms are 10 Cu, 16 Zn, in that order.

```
ENCUT = 500
ISMEAR = 0
SIGMA = 0.1
METAGGA = R2SCAN
LORBIT = 1
RWIGS = 1.32 1.22

       N       E                     dE             d eps       ncg     rms          rms(c)
DAV:  11    -0.254119374819E+03    0.42505E-04   -0.39819E-05  3248   0.931E-02    0.161E-02
DAV:  12    -0.254119353975E+03    0.20844E-04   -0.56330E-05  3856   0.149E-01
   1 F= -.25411935E+03 E0= -.25410566E+03  d E =-.273842E-01

band   149 # energy    5.57361023 # occ.  2.00000000
ion      s     py     pz     px    dxy    dyz    dz2    dxz  x2-y2  fy3x2   fxyz   fyz2    fz3   fxz2   fzx2    fx3    tot
    1  0.013  0.002  0.002  0.002  0.004  0.004  0.000  0.004  0.000  0.000  0.000  0.000  0.000  0.000  0.000  0.000  0.033
    2  0.002  0.003  0.003  0.002  0.000  0.000  0.012  0.001  0.031  0.000  0.000  0.000  0.000  0.000  0.000  0.000  0.054
    3  0.001  0.002  0.003  0.002  0.001  0.000  0.044  0.000  0.000  0.000  0.000  0.000  0.000  0.000  0.000  0.000  0.054
    4  0.002  0.002  0.003  0.003  0.000  0.001  0.012  0.000  0.031  0.000  0.000  0.000  0.000  0.000  0.000  0.000  0.054
    5  0.002  0.006  0.000  0.006  0.001  0.001  0.024  0.001  0.000  0.000  0.000  0.000  0.000  0.000  0.000  0.000  0.041
    6  0.002  0.007  0.007  0.000  0.001  0.001  0.005  0.001  0.016  0.000  0.000  0.000  0.000  0.000  0.000  0.000  0.039
    7  0.002  0.004  0.005  0.000  0.001  0.001  0.005  0.001  0.016  0.000  0.000  0.000  0.000  0.000  0.000  0.000  0.036
    8  0.002  0.005  0.000  0.005  0.001  0.001  0.024  0.001  0.000  0.000  0.000  0.000  0.000  0.000  0.000  0.000  0.039
    9  0.002  0.000  0.005  0.004  0.001  0.001  0.005  0.001  0.016  0.000  0.000  0.000  0.000  0.000  0.000  0.000  0.036
   10  0.002  0.000  0.007  0.007  0.001  0.001  0.005  0.001  0.016  0.000  0.000  0.000  0.000  0.000  0.000  0.000  0.039
   11  0.024  0.001  0.001  0.001  0.000  0.000  0.000  0.000  0.000  0.000  0.000  0.000  0.000  0.000  0.000  0.000  0.029
   12  0.002  0.000  0.000  0.000  0.001  0.000  0.009  0.000  0.000  0.000  0.000  0.000  0.000  0.000  0.000  0.000  0.013
   13  0.003  0.000  0.000  0.000  0.000  0.000  0.002  0.001  0.006  0.000  0.000  0.000  0.000  0.000  0.000  0.000  0.013
   14  0.003  0.000  0.000  0.000  0.000  0.001  0.002  0.000  0.006  0.000  0.000  0.000  0.000  0.000  0.000  0.000  0.013
   15  0.007  0.003  0.003  0.006  0.000  0.000  0.001  0.000  0.002  0.000  0.000  0.000  0.000  0.000  0.000  0.000  0.024
   16  0.000  0.002  0.002  0.004  0.000  0.000  0.003  0.000  0.000  0.000  0.000  0.000  0.000  0.000  0.000  0.000  0.011
   17  0.000  0.002  0.002  0.003  0.000  0.000  0.001  0.000  0.001  0.000  0.000  0.000  0.000  0.000  0.000  0.000  0.011
   18  0.000  0.004  0.002  0.002  0.000  0.000  0.003  0.000  0.000  0.000  0.000  0.000  0.000  0.000  0.000  0.000  0.011
   19  0.013  0.002  0.003  0.003  0.000  0.000  0.000  0.000  0.000  0.000  0.000  0.000  0.000  0.000  0.000  0.000  0.021
   20  0.012  0.003  0.002  0.003  0.000  0.000  0.000  0.000  0.000  0.000  0.000  0.000  0.000  0.000  0.000  0.000  0.021
   21  0.000  0.002  0.004  0.002  0.000  0.000  0.000  0.000  0.002  0.000  0.000  0.000  0.000  0.000  0.000  0.000  0.011
   22  0.000  0.002  0.004  0.002  0.000  0.000  0.000  0.000  0.002  0.000  0.000  0.000  0.000  0.000  0.000  0.000  0.011
   23  0.000  0.003  0.002  0.002  0.000  0.000  0.001  0.000  0.001  0.000  0.000  0.000  0.000  0.000  0.000  0.000  0.011
   24  0.007  0.006  0.003  0.003  0.000  0.000  0.001  0.000  0.002  0.000  0.000  0.000  0.000  0.000  0.000  0.000  0.024
   25  0.006  0.003  0.007  0.003  0.000  0.000  0.003  0.000  0.000  0.000  0.000  0.000  0.000  0.000  0.000  0.000  0.023
   26  0.013  0.003  0.003  0.002  0.000  0.000  0.000  0.000  0.000  0.000  0.000  0.000  0.000  0.000  0.000  0.000  0.021
tot    0.121  0.068  0.076  0.068  0.014  0.014  0.164  0.014  0.151  0.001  0.000  0.000  0.001  0.000  0.000  0.001  0.695
```

In LAK, on a 6×6×6 mesh, the Fermi level is at 7.0440 eV. The settings and the last cycles are below, and then, as a sample of VASP's projections, those of the highest filled band at the first k-point. The atoms are 10 Cu, 16 Zn, in that order.

```
ENCUT = 500
ISMEAR = 0
SIGMA = 0.1
METAGGA = LAK
LORBIT = 1
RWIGS = 1.32 1.22

       N       E                     dE             d eps       ncg     rms          rms(c)
DAV:  13     0.346633812621E+03   -0.54125E-04   -0.28463E-05  3184   0.537E-02    0.542E-03
DAV:  14     0.346633808961E+03   -0.36593E-05   -0.14222E-05  3176   0.579E-02
   1 F= 0.34663381E+03 E0= 0.34664691E+03  d E =-.261950E-01

band   149 # energy    5.94476610 # occ.  2.00000000
ion      s     py     pz     px    dxy    dyz    dz2    dxz  x2-y2  fy3x2   fxyz   fyz2    fz3   fxz2   fzx2    fx3    tot
    1  0.000  0.004  0.000  0.004  0.000  0.000  0.000  0.000  0.049  0.000  0.000  0.000  0.000  0.000  0.000  0.000  0.057
    2  0.008  0.003  0.000  0.003  0.004  0.003  0.016  0.003  0.000  0.000  0.000  0.000  0.000  0.000  0.000  0.000  0.042
    3  0.000  0.004  0.000  0.004  0.000  0.000  0.000  0.000  0.049  0.000  0.000  0.000  0.000  0.000  0.000  0.000  0.057
    4  0.008  0.003  0.000  0.003  0.004  0.003  0.016  0.003  0.000  0.000  0.000  0.000  0.000  0.000  0.000  0.000  0.042
    5  0.000  0.007  0.000  0.007  0.000  0.002  0.000  0.002  0.000  0.000  0.000  0.000  0.000  0.000  0.000  0.000  0.019
    6  0.003  0.009  0.000  0.000  0.001  0.001  0.008  0.000  0.025  0.000  0.000  0.000  0.000  0.000  0.000  0.000  0.048
    7  0.003  0.009  0.000  0.000  0.001  0.001  0.008  0.000  0.025  0.000  0.000  0.000  0.000  0.000  0.000  0.000  0.048
    8  0.000  0.010  0.000  0.010  0.000  0.001  0.000  0.001  0.000  0.000  0.000  0.000  0.000  0.000  0.000  0.000  0.022
    9  0.003  0.000  0.000  0.009  0.001  0.000  0.008  0.001  0.025  0.000  0.000  0.000  0.000  0.000  0.000  0.000  0.048
   10  0.003  0.000  0.000  0.009  0.001  0.000  0.008  0.001  0.025  0.000  0.000  0.000  0.000  0.000  0.000  0.000  0.048
   11  0.000  0.000  0.000  0.000  0.000  0.001  0.000  0.001  0.010  0.000  0.000  0.000  0.000  0.000  0.000  0.000  0.011
   12  0.000  0.000  0.000  0.000  0.000  0.001  0.000  0.001  0.010  0.000  0.000  0.000  0.000  0.000  0.000  0.000  0.011
   13  0.015  0.001  0.000  0.001  0.001  0.000  0.003  0.000  0.000  0.000  0.000  0.000  0.000  0.000  0.000  0.000  0.022
   14  0.015  0.001  0.000  0.001  0.001  0.000  0.003  0.000  0.000  0.000  0.000  0.000  0.000  0.000  0.000  0.000  0.022
   15  0.006  0.004  0.000  0.004  0.000  0.000  0.001  0.000  0.000  0.000  0.000  0.000  0.000  0.000  0.000  0.000  0.014
   16  0.002  0.004  0.000  0.008  0.000  0.000  0.000  0.000  0.003  0.000  0.000  0.000  0.000  0.000  0.000  0.000  0.017
   17  0.006  0.004  0.000  0.004  0.000  0.000  0.001  0.000  0.000  0.000  0.000  0.000  0.000  0.000  0.000  0.000  0.014
   18  0.002  0.008  0.000  0.004  0.000  0.000  0.000  0.000  0.003  0.000  0.000  0.000  0.000  0.000  0.000  0.000  0.017
   19  0.002  0.008  0.000  0.004  0.000  0.000  0.000  0.000  0.003  0.000  0.000  0.000  0.000  0.000  0.000  0.000  0.017
   20  0.000  0.003  0.000  0.003  0.000  0.000  0.000  0.000  0.004  0.000  0.000  0.000  0.000  0.000  0.000  0.000  0.010
   21  0.013  0.005  0.001  0.005  0.000  0.000  0.002  0.000  0.000  0.000  0.000  0.000  0.000  0.000  0.000  0.000  0.026
   22  0.013  0.005  0.001  0.005  0.000  0.000  0.002  0.000  0.000  0.000  0.000  0.000  0.000  0.000  0.000  0.000  0.026
   23  0.006  0.004  0.000  0.004  0.000  0.000  0.001  0.000  0.000  0.000  0.000  0.000  0.000  0.000  0.000  0.000  0.014
   24  0.006  0.004  0.000  0.004  0.000  0.000  0.001  0.000  0.000  0.000  0.000  0.000  0.000  0.000  0.000  0.000  0.014
   25  0.000  0.003  0.000  0.003  0.000  0.000  0.000  0.000  0.004  0.000  0.000  0.000  0.000  0.000  0.000  0.000  0.010
   26  0.002  0.004  0.000  0.008  0.000  0.000  0.000  0.000  0.003  0.000  0.000  0.000  0.000  0.000  0.000  0.000  0.017
tot    0.112  0.104  0.003  0.104  0.017  0.014  0.079  0.014  0.237  0.001  0.000  0.001  0.000  0.001  0.000  0.001  0.691
```

The filled states of r²SCAN, per eV and atom, summed from VASP's projections with a Gaussian of standard deviation 0.15 eV, and the two spectra in barns per eV and atom, are below. Rows with next to no filled states are left out.

| Binding energy (eV) | Cu s | Cu p | Cu d | Zn s | Zn p | Zn d | At 1.5 keV | At 6 keV |
| --- | --- | --- | --- | --- | --- | --- | --- | --- |
| -0.4 | 0.000 | 0.000 | 0.000 | 0.000 | 0.000 | 0.000 | 5.66 | 0.105 |
| -0.2 | 0.001 | 0.003 | 0.005 | 0.001 | 0.004 | 0.001 | 17.1 | 0.312 |
| 0.0 | 0.002 | 0.009 | 0.015 | 0.004 | 0.013 | 0.004 | 34 | 0.609 |
| 0.2 | 0.001 | 0.013 | 0.017 | 0.004 | 0.017 | 0.006 | 53.9 | 0.949 |
| 0.4 | 0.002 | 0.018 | 0.028 | 0.006 | 0.025 | 0.008 | 83.5 | 1.45 |
| 0.6 | 0.004 | 0.031 | 0.054 | 0.012 | 0.042 | 0.015 | 125 | 2.16 |
| 0.8 | 0.007 | 0.038 | 0.076 | 0.017 | 0.051 | 0.018 | 169 | 2.9 |
| 1.0 | 0.011 | 0.048 | 0.107 | 0.021 | 0.063 | 0.023 | 199 | 3.4 |
| 1.2 | 0.013 | 0.043 | 0.115 | 0.022 | 0.054 | 0.022 | 200 | 3.38 |
| 1.4 | 0.009 | 0.031 | 0.094 | 0.017 | 0.039 | 0.016 | 183 | 3.01 |
| 1.6 | 0.007 | 0.029 | 0.088 | 0.014 | 0.034 | 0.013 | 184 | 2.88 |
| 1.8 | 0.011 | 0.036 | 0.144 | 0.020 | 0.040 | 0.018 | 214 | 3.17 |
| 2.0 | 0.014 | 0.036 | 0.197 | 0.025 | 0.039 | 0.021 | 248 | 3.42 |
| 2.2 | 0.010 | 0.026 | 0.192 | 0.022 | 0.026 | 0.017 | 287 | 3.46 |
| 2.4 | 0.011 | 0.024 | 0.292 | 0.021 | 0.023 | 0.019 | 400 | 3.8 |
| 2.6 | 0.012 | 0.022 | 0.554 | 0.019 | 0.022 | 0.022 | 668 | 4.89 |
| 2.8 | 0.013 | 0.019 | 1.262 | 0.015 | 0.021 | 0.032 | 1070 | 6.58 |
| 3.0 | 0.014 | 0.019 | 1.873 | 0.012 | 0.023 | 0.045 | 1410 | 8.05 |
| 3.2 | 0.014 | 0.017 | 1.838 | 0.008 | 0.026 | 0.056 | 1580 | 8.75 |
| 3.4 | 0.015 | 0.024 | 1.895 | 0.008 | 0.034 | 0.069 | 1610 | 8.99 |
| 3.6 | 0.012 | 0.031 | 1.776 | 0.009 | 0.039 | 0.069 | 1600 | 9.09 |
| 3.8 | 0.012 | 0.032 | 1.747 | 0.012 | 0.046 | 0.074 | 1570 | 9.27 |
| 4.0 | 0.019 | 0.028 | 1.777 | 0.018 | 0.052 | 0.091 | 1460 | 9.28 |
| 4.2 | 0.023 | 0.021 | 1.342 | 0.032 | 0.051 | 0.094 | 1190 | 8.42 |
| 4.4 | 0.021 | 0.016 | 0.696 | 0.034 | 0.040 | 0.070 | 814 | 6.75 |
| 4.6 | 0.021 | 0.013 | 0.324 | 0.028 | 0.033 | 0.047 | 513 | 5.32 |
| 4.8 | 0.023 | 0.015 | 0.248 | 0.035 | 0.035 | 0.051 | 359 | 4.67 |
| 5.0 | 0.022 | 0.015 | 0.168 | 0.037 | 0.032 | 0.049 | 281 | 4.31 |
| 5.2 | 0.018 | 0.014 | 0.109 | 0.035 | 0.028 | 0.044 | 227 | 3.94 |
| 5.4 | 0.014 | 0.012 | 0.071 | 0.033 | 0.023 | 0.042 | 195 | 3.73 |
| 5.6 | 0.017 | 0.015 | 0.062 | 0.042 | 0.025 | 0.056 | 184 | 3.74 |
| 5.8 | 0.018 | 0.014 | 0.047 | 0.040 | 0.023 | 0.059 | 172 | 3.61 |
| 6.0 | 0.014 | 0.011 | 0.029 | 0.033 | 0.017 | 0.054 | 155 | 3.27 |
| 6.2 | 0.013 | 0.010 | 0.020 | 0.030 | 0.014 | 0.057 | 146 | 3.03 |
| 6.4 | 0.014 | 0.010 | 0.018 | 0.032 | 0.015 | 0.069 | 155 | 3.04 |
| 6.6 | 0.014 | 0.009 | 0.016 | 0.033 | 0.015 | 0.087 | 194 | 3.19 |
| 6.8 | 0.012 | 0.009 | 0.012 | 0.031 | 0.012 | 0.121 | 356 | 3.83 |
| 7.0 | 0.011 | 0.007 | 0.009 | 0.026 | 0.010 | 0.376 | 877 | 6.13 |
| 7.2 | 0.012 | 0.007 | 0.013 | 0.024 | 0.011 | 1.451 | 1950 | 11.1 |
| 7.4 | 0.011 | 0.008 | 0.026 | 0.021 | 0.013 | 3.287 | 3300 | 17.5 |
| 7.6 | 0.009 | 0.011 | 0.043 | 0.018 | 0.016 | 4.339 | 4230 | 21.9 |
| 7.8 | 0.008 | 0.018 | 0.054 | 0.021 | 0.019 | 4.064 | 4510 | 23.6 |
| 8.0 | 0.012 | 0.028 | 0.058 | 0.033 | 0.024 | 3.946 | 4480 | 24.2 |
| 8.2 | 0.023 | 0.031 | 0.060 | 0.047 | 0.026 | 4.045 | 4280 | 24.3 |
| 8.4 | 0.042 | 0.027 | 0.061 | 0.068 | 0.022 | 3.602 | 3630 | 22.2 |
| 8.6 | 0.056 | 0.021 | 0.041 | 0.071 | 0.016 | 2.120 | 2460 | 16.9 |
| 8.8 | 0.041 | 0.014 | 0.014 | 0.058 | 0.011 | 0.629 | 1240 | 10.4 |
| 9.0 | 0.027 | 0.009 | 0.004 | 0.047 | 0.008 | 0.118 | 476 | 5.99 |
| 9.2 | 0.025 | 0.007 | 0.002 | 0.043 | 0.007 | 0.038 | 179 | 3.98 |
| 9.4 | 0.022 | 0.005 | 0.001 | 0.037 | 0.005 | 0.019 | 93.9 | 3.16 |
| 9.6 | 0.019 | 0.004 | 0.001 | 0.031 | 0.004 | 0.009 | 67.4 | 2.73 |
| 9.8 | 0.020 | 0.003 | 0.001 | 0.032 | 0.004 | 0.006 | 55.2 | 2.45 |
| 10.0 | 0.016 | 0.003 | 0.000 | 0.026 | 0.003 | 0.003 | 46.8 | 2.2 |
| 10.2 | 0.016 | 0.002 | 0.000 | 0.024 | 0.002 | 0.002 | 40.7 | 1.99 |
| 10.4 | 0.016 | 0.002 | 0.000 | 0.024 | 0.002 | 0.001 | 36 | 1.81 |
| 10.6 | 0.013 | 0.001 | 0.000 | 0.020 | 0.001 | 0.001 | 30.6 | 1.57 |
| 10.8 | 0.011 | 0.001 | 0.000 | 0.016 | 0.001 | 0.000 | 24.1 | 1.26 |
| 11.0 | 0.008 | 0.000 | 0.000 | 0.012 | 0.000 | 0.000 | 16.9 | 0.891 |
| 11.2 | 0.004 | 0.000 | 0.000 | 0.006 | 0.000 | 0.000 | 9.48 | 0.505 |
| 11.4 | 0.001 | 0.000 | 0.000 | 0.001 | 0.000 | 0.000 | 3.84 | 0.205 |

The peaks at 1.5 keV are below. A peak's place in LAK is the energy that has the same share of the electrons above it.

| Phase | Binding energy (eV) | In LAK (eV) | Height (b/eV per atom) | Made of |
| --- | --- | --- | --- | --- |
| Zn8Cu5 | 3.4 ± <0.1 | 3.4 | 1610 | Cu d 92% |
| Zn8Cu5 | 7.9 ± <0.1 | 7.9 | 4510 | Zn d 98% |

### Cu4Si, a competing phase

In r²SCAN, on a 6×6×6 mesh, the Fermi level is at 7.4145 eV. The settings and the last cycles are below, and then, as a sample of VASP's projections, those of the highest filled band at the first k-point. The atoms are 4 Si, 16 Cu, in that order.

```
ENCUT = 500
ISMEAR = 0
SIGMA = 0.1
METAGGA = R2SCAN
LORBIT = 1
RWIGS = 1.11 1.32

       N       E                     dE             d eps       ncg     rms          rms(c)
DAV:   9    -0.210605793325E+03    0.66670E-04   -0.66177E-04  5904   0.252E-01    0.424E-02
DAV:  10    -0.210605801845E+03   -0.85205E-05   -0.98863E-05  5064   0.721E-02
   1 F= -.21060580E+03 E0= -.21059984E+03  d E =-.119234E-01

band    99 # energy    7.21943538 # occ.  1.99418769
ion      s     py     pz     px    dxy    dyz    dz2    dxz  x2-y2  fy3x2   fxyz   fyz2    fz3   fxz2   fzx2    fx3    tot
    1  0.002  0.001  0.000  0.004  0.002  0.000  0.000  0.000  0.001  0.000  0.000  0.000  0.000  0.000  0.000  0.000  0.011
    2  0.002  0.001  0.000  0.004  0.002  0.000  0.000  0.000  0.001  0.000  0.000  0.000  0.000  0.000  0.000  0.000  0.011
    3  0.002  0.001  0.000  0.004  0.002  0.000  0.000  0.000  0.001  0.000  0.000  0.000  0.000  0.000  0.000  0.000  0.011
    4  0.002  0.001  0.000  0.004  0.002  0.000  0.000  0.000  0.001  0.000  0.000  0.000  0.000  0.000  0.000  0.000  0.011
    5  0.009  0.006  0.000  0.017  0.000  0.000  0.000  0.002  0.007  0.000  0.000  0.000  0.000  0.000  0.000  0.000  0.042
    6  0.009  0.006  0.000  0.017  0.000  0.000  0.000  0.002  0.007  0.000  0.000  0.000  0.000  0.000  0.000  0.000  0.042
    7  0.009  0.006  0.000  0.017  0.000  0.000  0.000  0.002  0.007  0.000  0.000  0.000  0.000  0.000  0.000  0.000  0.042
    8  0.004  0.000  0.000  0.001  0.016  0.011  0.001  0.026  0.000  0.000  0.000  0.000  0.000  0.000  0.000  0.000  0.058
    9  0.009  0.006  0.000  0.017  0.000  0.000  0.000  0.002  0.007  0.000  0.000  0.000  0.000  0.000  0.000  0.000  0.042
   10  0.003  0.000  0.000  0.001  0.015  0.011  0.001  0.026  0.000  0.000  0.000  0.000  0.000  0.000  0.000  0.000  0.058
   11  0.004  0.000  0.000  0.001  0.015  0.011  0.001  0.026  0.000  0.000  0.000  0.000  0.000  0.000  0.000  0.000  0.058
   12  0.004  0.000  0.000  0.001  0.015  0.011  0.001  0.026  0.000  0.000  0.000  0.000  0.000  0.000  0.000  0.000  0.058
   13  0.009  0.010  0.010  0.000  0.000  0.001  0.009  0.006  0.001  0.000  0.000  0.000  0.000  0.000  0.000  0.000  0.047
   14  0.009  0.010  0.010  0.000  0.000  0.001  0.009  0.006  0.001  0.000  0.000  0.000  0.000  0.000  0.000  0.000  0.047
   15  0.009  0.010  0.010  0.000  0.000  0.001  0.009  0.006  0.001  0.000  0.000  0.000  0.000  0.000  0.000  0.000  0.047
   16  0.009  0.010  0.010  0.000  0.000  0.001  0.009  0.006  0.001  0.000  0.000  0.000  0.000  0.000  0.000  0.000  0.047
   17  0.005  0.000  0.004  0.000  0.002  0.008  0.015  0.000  0.000  0.000  0.000  0.000  0.000  0.000  0.000  0.000  0.035
   18  0.006  0.000  0.004  0.000  0.002  0.008  0.015  0.000  0.000  0.000  0.000  0.000  0.000  0.000  0.000  0.000  0.035
   19  0.006  0.000  0.004  0.000  0.002  0.008  0.015  0.000  0.000  0.000  0.000  0.000  0.000  0.000  0.000  0.000  0.035
   20  0.006  0.000  0.004  0.000  0.002  0.008  0.015  0.000  0.000  0.000  0.000  0.000  0.000  0.000  0.000  0.000  0.035
tot    0.119  0.067  0.056  0.089  0.079  0.079  0.102  0.136  0.037  0.001  0.000  0.000  0.000  0.001  0.001  0.001  0.768
```

In LAK, on a 6×6×6 mesh, the Fermi level is at 7.7529 eV. The settings and the last cycles are below, and then, as a sample of VASP's projections, those of the highest filled band at the first k-point. The atoms are 4 Si, 16 Cu, in that order.

```
ENCUT = 500
ISMEAR = 0
SIGMA = 0.1
METAGGA = LAK
LORBIT = 1
RWIGS = 1.11 1.32

       N       E                     dE             d eps       ncg     rms          rms(c)
DAV:  11     0.163870297673E+03   -0.79071E-04   -0.39750E-05  3376   0.559E-02    0.645E-03
DAV:  12     0.163870303158E+03    0.54853E-05   -0.12357E-05  3312   0.224E-02
   1 F= 0.16387030E+03 E0= 0.16387640E+03  d E =-.121900E-01

band    99 # energy    7.58971327 # occ.  1.97898240
ion      s     py     pz     px    dxy    dyz    dz2    dxz  x2-y2  fy3x2   fxyz   fyz2    fz3   fxz2   fzx2    fx3    tot
    1  0.002  0.004  0.001  0.000  0.000  0.002  0.000  0.000  0.001  0.000  0.000  0.000  0.000  0.000  0.000  0.000  0.011
    2  0.002  0.004  0.001  0.000  0.000  0.002  0.000  0.000  0.001  0.000  0.000  0.000  0.000  0.000  0.000  0.000  0.011
    3  0.002  0.004  0.001  0.000  0.000  0.002  0.000  0.000  0.001  0.000  0.000  0.000  0.000  0.000  0.000  0.000  0.011
    4  0.002  0.004  0.001  0.000  0.000  0.002  0.000  0.000  0.001  0.000  0.000  0.000  0.000  0.000  0.000  0.000  0.011
    5  0.010  0.000  0.010  0.009  0.005  0.000  0.000  0.001  0.010  0.000  0.000  0.000  0.000  0.000  0.000  0.000  0.046
    6  0.008  0.000  0.010  0.010  0.007  0.001  0.000  0.001  0.009  0.000  0.000  0.000  0.000  0.000  0.000  0.000  0.046
    7  0.009  0.000  0.009  0.010  0.006  0.000  0.000  0.001  0.010  0.000  0.000  0.000  0.000  0.000  0.000  0.000  0.046
    8  0.009  0.016  0.006  0.000  0.002  0.000  0.005  0.000  0.003  0.000  0.000  0.000  0.000  0.000  0.000  0.000  0.041
    9  0.009  0.000  0.010  0.009  0.007  0.001  0.000  0.001  0.010  0.000  0.000  0.000  0.000  0.000  0.000  0.000  0.046
   10  0.008  0.018  0.006  0.000  0.002  0.000  0.004  0.000  0.003  0.000  0.000  0.000  0.000  0.000  0.000  0.000  0.040
   11  0.008  0.018  0.006  0.000  0.001  0.000  0.004  0.000  0.003  0.000  0.000  0.000  0.000  0.000  0.000  0.000  0.041
   12  0.009  0.016  0.006  0.000  0.001  0.000  0.005  0.000  0.003  0.000  0.000  0.000  0.000  0.000  0.000  0.000  0.041
   13  0.003  0.001  0.000  0.000  0.024  0.016  0.001  0.011  0.000  0.000  0.000  0.000  0.000  0.000  0.000  0.000  0.057
   14  0.004  0.001  0.000  0.000  0.024  0.016  0.001  0.011  0.000  0.000  0.000  0.000  0.000  0.000  0.000  0.000  0.058
   15  0.004  0.001  0.000  0.000  0.024  0.015  0.001  0.012  0.000  0.000  0.000  0.000  0.000  0.000  0.000  0.000  0.058
   16  0.003  0.001  0.000  0.000  0.025  0.016  0.001  0.011  0.000  0.000  0.000  0.000  0.000  0.000  0.000  0.000  0.057
   17  0.005  0.000  0.000  0.003  0.000  0.002  0.004  0.008  0.013  0.000  0.000  0.000  0.000  0.000  0.000  0.000  0.036
   18  0.006  0.000  0.000  0.003  0.000  0.002  0.004  0.009  0.011  0.000  0.000  0.000  0.000  0.000  0.000  0.000  0.036
   19  0.005  0.000  0.000  0.003  0.000  0.002  0.003  0.008  0.013  0.000  0.000  0.000  0.000  0.000  0.000  0.000  0.036
   20  0.006  0.000  0.000  0.003  0.000  0.002  0.004  0.009  0.011  0.000  0.000  0.000  0.000  0.000  0.000  0.000  0.036
tot    0.116  0.087  0.068  0.054  0.129  0.082  0.038  0.084  0.102  0.000  0.000  0.001  0.000  0.001  0.000  0.001  0.764
```

The filled states of r²SCAN, per eV and atom, summed from VASP's projections with a Gaussian of standard deviation 0.15 eV, and the two spectra in barns per eV and atom, are below. Rows with next to no filled states are left out.

| Binding energy (eV) | Si s | Si p | Si d | Cu s | Cu p | Cu d | At 1.5 keV | At 6 keV |
| --- | --- | --- | --- | --- | --- | --- | --- | --- |
| -0.4 | 0.000 | 0.000 | 0.000 | 0.000 | 0.000 | 0.000 | 7.72 | 0.102 |
| -0.2 | 0.000 | 0.001 | 0.000 | 0.001 | 0.004 | 0.008 | 30.9 | 0.41 |
| 0.0 | 0.002 | 0.009 | 0.002 | 0.007 | 0.029 | 0.055 | 73.3 | 0.984 |
| 0.2 | 0.005 | 0.016 | 0.003 | 0.017 | 0.059 | 0.112 | 107 | 1.45 |
| 0.4 | 0.003 | 0.011 | 0.002 | 0.013 | 0.043 | 0.083 | 109 | 1.45 |
| 0.6 | 0.001 | 0.008 | 0.001 | 0.008 | 0.028 | 0.063 | 104 | 1.3 |
| 0.8 | 0.002 | 0.012 | 0.002 | 0.011 | 0.037 | 0.098 | 121 | 1.4 |
| 1.0 | 0.003 | 0.015 | 0.002 | 0.012 | 0.042 | 0.131 | 163 | 1.76 |
| 1.2 | 0.004 | 0.021 | 0.002 | 0.016 | 0.054 | 0.202 | 225 | 2.28 |
| 1.4 | 0.005 | 0.025 | 0.003 | 0.021 | 0.064 | 0.290 | 298 | 2.83 |
| 1.6 | 0.005 | 0.027 | 0.002 | 0.023 | 0.066 | 0.384 | 364 | 3.22 |
| 1.8 | 0.005 | 0.024 | 0.002 | 0.023 | 0.056 | 0.447 | 419 | 3.37 |
| 2.0 | 0.005 | 0.016 | 0.001 | 0.019 | 0.038 | 0.461 | 523 | 3.62 |
| 2.2 | 0.004 | 0.010 | 0.001 | 0.016 | 0.028 | 0.715 | 803 | 4.69 |
| 2.4 | 0.003 | 0.008 | 0.001 | 0.015 | 0.027 | 1.558 | 1290 | 6.76 |
| 2.6 | 0.003 | 0.006 | 0.002 | 0.012 | 0.026 | 2.390 | 1780 | 8.96 |
| 2.8 | 0.002 | 0.006 | 0.003 | 0.011 | 0.033 | 2.632 | 2120 | 10.5 |
| 3.0 | 0.002 | 0.007 | 0.005 | 0.012 | 0.040 | 2.999 | 2250 | 11.1 |
| 3.2 | 0.001 | 0.007 | 0.006 | 0.009 | 0.040 | 2.762 | 2140 | 10.6 |
| 3.4 | 0.001 | 0.008 | 0.005 | 0.008 | 0.044 | 2.139 | 1910 | 9.53 |
| 3.6 | 0.001 | 0.010 | 0.006 | 0.009 | 0.057 | 2.028 | 1770 | 9.09 |
| 3.8 | 0.001 | 0.012 | 0.007 | 0.013 | 0.074 | 2.161 | 1770 | 9.32 |
| 4.0 | 0.001 | 0.017 | 0.007 | 0.017 | 0.095 | 2.152 | 1750 | 9.53 |
| 4.2 | 0.002 | 0.020 | 0.006 | 0.018 | 0.102 | 1.990 | 1680 | 9.35 |
| 4.4 | 0.002 | 0.018 | 0.005 | 0.021 | 0.094 | 1.823 | 1600 | 9.04 |
| 4.6 | 0.002 | 0.019 | 0.007 | 0.022 | 0.081 | 1.829 | 1550 | 8.91 |
| 4.8 | 0.002 | 0.021 | 0.007 | 0.030 | 0.074 | 1.899 | 1470 | 8.77 |
| 5.0 | 0.002 | 0.023 | 0.007 | 0.050 | 0.070 | 1.500 | 1240 | 8.11 |
| 5.2 | 0.002 | 0.024 | 0.007 | 0.064 | 0.059 | 1.009 | 918 | 6.74 |
| 5.4 | 0.001 | 0.025 | 0.004 | 0.044 | 0.040 | 0.555 | 628 | 5.17 |
| 5.6 | 0.001 | 0.042 | 0.002 | 0.035 | 0.044 | 0.415 | 472 | 4.32 |
| 5.8 | 0.002 | 0.053 | 0.002 | 0.048 | 0.052 | 0.441 | 420 | 4.32 |
| 6.0 | 0.002 | 0.052 | 0.002 | 0.063 | 0.053 | 0.385 | 375 | 4.43 |
| 6.2 | 0.003 | 0.043 | 0.002 | 0.065 | 0.047 | 0.260 | 298 | 4.09 |
| 6.4 | 0.003 | 0.028 | 0.001 | 0.051 | 0.032 | 0.146 | 219 | 3.5 |
| 6.6 | 0.005 | 0.024 | 0.001 | 0.047 | 0.025 | 0.109 | 174 | 3.22 |
| 6.8 | 0.006 | 0.028 | 0.001 | 0.059 | 0.028 | 0.110 | 167 | 3.46 |
| 7.0 | 0.008 | 0.031 | 0.001 | 0.072 | 0.032 | 0.109 | 171 | 3.88 |
| 7.2 | 0.009 | 0.031 | 0.001 | 0.082 | 0.033 | 0.098 | 164 | 4.07 |
| 7.4 | 0.007 | 0.025 | 0.000 | 0.072 | 0.028 | 0.066 | 148 | 4.02 |
| 7.6 | 0.006 | 0.024 | 0.000 | 0.075 | 0.025 | 0.049 | 139 | 4.13 |
| 7.8 | 0.008 | 0.029 | 0.000 | 0.101 | 0.031 | 0.056 | 135 | 4.28 |
| 8.0 | 0.006 | 0.024 | 0.000 | 0.088 | 0.026 | 0.038 | 114 | 3.82 |
| 8.2 | 0.003 | 0.013 | 0.000 | 0.055 | 0.015 | 0.018 | 77.1 | 2.71 |
| 8.4 | 0.001 | 0.007 | 0.000 | 0.030 | 0.007 | 0.007 | 42 | 1.55 |
| 8.6 | 0.000 | 0.002 | 0.000 | 0.010 | 0.002 | 0.002 | 18.1 | 0.695 |
| 8.8 | 0.000 | 0.000 | 0.000 | 0.001 | 0.000 | 0.000 | 5.58 | 0.22 |
| 9.6 | 0.001 | 0.000 | 0.000 | 0.000 | 0.000 | 0.000 | 11.2 | 0.294 |
| 9.8 | 0.013 | 0.000 | 0.000 | 0.002 | 0.005 | 0.005 | 36.8 | 0.979 |
| 10.0 | 0.050 | 0.000 | 0.000 | 0.011 | 0.021 | 0.019 | 75.9 | 2.07 |
| 10.2 | 0.072 | 0.001 | 0.000 | 0.021 | 0.031 | 0.025 | 108 | 3.06 |
| 10.4 | 0.072 | 0.001 | 0.000 | 0.031 | 0.030 | 0.022 | 118 | 3.48 |
| 10.6 | 0.064 | 0.001 | 0.000 | 0.036 | 0.027 | 0.018 | 105 | 3.22 |
| 10.8 | 0.036 | 0.001 | 0.000 | 0.023 | 0.015 | 0.009 | 80.8 | 2.6 |
| 11.0 | 0.026 | 0.001 | 0.000 | 0.021 | 0.010 | 0.005 | 69.7 | 2.37 |
| 11.2 | 0.044 | 0.001 | 0.000 | 0.040 | 0.016 | 0.007 | 74 | 2.63 |
| 11.4 | 0.038 | 0.001 | 0.000 | 0.039 | 0.013 | 0.006 | 74.7 | 2.73 |
| 11.6 | 0.032 | 0.001 | 0.000 | 0.037 | 0.010 | 0.004 | 66.9 | 2.51 |
| 11.8 | 0.026 | 0.001 | 0.000 | 0.034 | 0.007 | 0.003 | 56.2 | 2.17 |
| 12.0 | 0.019 | 0.000 | 0.000 | 0.027 | 0.004 | 0.002 | 45.4 | 1.8 |
| 12.2 | 0.016 | 0.000 | 0.000 | 0.025 | 0.003 | 0.002 | 36.3 | 1.47 |
| 12.4 | 0.013 | 0.000 | 0.000 | 0.020 | 0.002 | 0.001 | 27.8 | 1.15 |
| 12.6 | 0.008 | 0.000 | 0.000 | 0.013 | 0.001 | 0.001 | 18.4 | 0.768 |
| 12.8 | 0.003 | 0.000 | 0.000 | 0.006 | 0.000 | 0.000 | 9.46 | 0.4 |

The peaks at 1.5 keV are below. A peak's place in LAK is the energy that has the same share of the electrons above it.

| Phase | Binding energy (eV) | In LAK (eV) | Height (b/eV per atom) | Made of |
| --- | --- | --- | --- | --- |
| Cu4Si | 3.0 ± <0.1 | 3.0 | 2250 | Cu d 98% |

### Si, a competing phase

In r²SCAN, on a 9×9×9 mesh, the highest filled level is at 5.7273 eV. The settings and the last cycles are below, and then, as a sample of VASP's projections, those of the highest filled band at the first k-point. The atoms are 2 Si, in that order.

```
ENCUT = 500
ISMEAR = 0
SIGMA = 0.03
METAGGA = R2SCAN
LORBIT = 1
RWIGS = 1.11

       N       E                     dE             d eps       ncg     rms          rms(c)
DAV:   5    -0.175491033489E+02   -0.22474E-05   -0.96557E-07  1088   0.523E-03    0.122E-03
DAV:   6    -0.175491031800E+02    0.16893E-06   -0.43585E-08   896   0.123E-03
   1 F= -.17549103E+02 E0= -.17549103E+02  d E =-.772185E-17

band     4 # energy    5.72733462 # occ.  2.00000000
ion      s     py     pz     px    dxy    dyz    dz2    dxz  x2-y2    tot
    1  0.000  0.083  0.060  0.069  0.009  0.011  0.000  0.013  0.000  0.244
    2  0.000  0.083  0.060  0.069  0.009  0.011  0.000  0.013  0.000  0.244
tot    0.000  0.165  0.120  0.138  0.018  0.021  0.000  0.026  0.000  0.488
```

In LAK, on a 9×9×9 mesh, the highest filled level is at 5.7084 eV. The settings and the last cycles are below, and then, as a sample of VASP's projections, those of the highest filled band at the first k-point. The atoms are 2 Si, in that order.

```
ENCUT = 500
ISMEAR = 0
SIGMA = 0.03
METAGGA = LAK
LORBIT = 1
RWIGS = 1.11

       N       E                     dE             d eps       ncg     rms          rms(c)
DAV:   6    -0.863182308146E+01   -0.10344E-04   -0.36840E-06  1416   0.119E-02    0.387E-03
DAV:   7    -0.863182386725E+01   -0.78579E-06   -0.18388E-07   888   0.282E-03
   1 F= -.86318239E+01 E0= -.86318239E+01  d E =-.736730E-11

band     4 # energy    5.70843334 # occ.  1.99999999
ion      s     py     pz     px    dxy    dyz    dz2    dxz  x2-y2    tot
    1  0.000  0.067  0.071  0.070  0.011  0.011  0.000  0.011  0.000  0.242
    2  0.000  0.067  0.071  0.070  0.011  0.011  0.000  0.011  0.000  0.242
tot    0.000  0.134  0.143  0.140  0.023  0.022  0.000  0.021  0.000  0.484
```

The filled states of r²SCAN, per eV and atom, summed from VASP's projections with a Gaussian of standard deviation 0.15 eV, and the two spectra in barns per eV and atom, are below. Rows with next to no filled states are left out.

| Binding energy (eV) | Si s | Si p | Si d | At 1.5 keV | At 6 keV |
| --- | --- | --- | --- | --- | --- |
| -0.2 | 0.000 | 0.002 | 0.000 | 1.97 | 0.0165 |
| 0.0 | 0.000 | 0.016 | 0.002 | 5.19 | 0.0433 |
| 0.2 | 0.000 | 0.044 | 0.006 | 9.1 | 0.0762 |
| 0.4 | 0.000 | 0.040 | 0.005 | 13 | 0.111 |
| 0.6 | 0.000 | 0.071 | 0.008 | 18.5 | 0.172 |
| 0.8 | 0.001 | 0.080 | 0.008 | 27.9 | 0.291 |
| 1.0 | 0.007 | 0.138 | 0.013 | 41.4 | 0.462 |
| 1.2 | 0.008 | 0.205 | 0.018 | 53.5 | 0.601 |
| 1.4 | 0.008 | 0.191 | 0.016 | 59.9 | 0.662 |
| 1.6 | 0.008 | 0.243 | 0.018 | 61.9 | 0.675 |
| 1.8 | 0.006 | 0.179 | 0.012 | 63.2 | 0.702 |
| 2.0 | 0.011 | 0.227 | 0.014 | 71 | 0.839 |
| 2.2 | 0.019 | 0.285 | 0.018 | 80.5 | 1.01 |
| 2.4 | 0.022 | 0.248 | 0.015 | 80.9 | 1.04 |
| 2.6 | 0.010 | 0.232 | 0.012 | 76.6 | 0.984 |
| 2.8 | 0.017 | 0.227 | 0.011 | 76.4 | 1.05 |
| 3.0 | 0.029 | 0.200 | 0.011 | 80.4 | 1.19 |
| 3.2 | 0.031 | 0.248 | 0.013 | 80.7 | 1.22 |
| 3.4 | 0.020 | 0.200 | 0.009 | 71.5 | 1.08 |
| 3.6 | 0.016 | 0.139 | 0.006 | 61.9 | 0.986 |
| 3.8 | 0.030 | 0.126 | 0.007 | 61.6 | 1.08 |
| 4.0 | 0.033 | 0.137 | 0.007 | 66.6 | 1.2 |
| 4.2 | 0.031 | 0.182 | 0.007 | 67.7 | 1.23 |
| 4.4 | 0.034 | 0.128 | 0.006 | 58.3 | 1.12 |
| 4.6 | 0.025 | 0.044 | 0.003 | 42.3 | 0.909 |
| 4.8 | 0.020 | 0.025 | 0.002 | 32.2 | 0.778 |
| 5.0 | 0.025 | 0.022 | 0.002 | 33 | 0.861 |
| 5.2 | 0.030 | 0.020 | 0.002 | 44.3 | 1.19 |
| 5.4 | 0.067 | 0.045 | 0.004 | 57.9 | 1.57 |
| 5.6 | 0.063 | 0.043 | 0.004 | 57.2 | 1.55 |
| 5.8 | 0.021 | 0.015 | 0.001 | 50.2 | 1.36 |
| 6.0 | 0.050 | 0.034 | 0.002 | 60.5 | 1.65 |
| 6.2 | 0.084 | 0.046 | 0.004 | 82.1 | 2.26 |
| 6.4 | 0.092 | 0.050 | 0.004 | 98.8 | 2.73 |
| 6.6 | 0.103 | 0.057 | 0.004 | 111 | 3.06 |
| 6.8 | 0.104 | 0.061 | 0.004 | 126 | 3.48 |
| 7.0 | 0.142 | 0.077 | 0.004 | 144 | 4.01 |
| 7.2 | 0.173 | 0.078 | 0.005 | 141 | 3.95 |
| 7.4 | 0.091 | 0.032 | 0.003 | 102 | 2.9 |
| 7.6 | 0.040 | 0.012 | 0.001 | 60.2 | 1.73 |
| 7.8 | 0.034 | 0.009 | 0.001 | 39.7 | 1.15 |
| 8.0 | 0.029 | 0.008 | 0.001 | 37.3 | 1.09 |
| 8.2 | 0.047 | 0.010 | 0.001 | 44.1 | 1.29 |
| 8.4 | 0.054 | 0.010 | 0.001 | 52.8 | 1.55 |
| 8.6 | 0.054 | 0.010 | 0.001 | 66.3 | 1.96 |
| 8.8 | 0.089 | 0.015 | 0.002 | 90.4 | 2.68 |
| 9.0 | 0.143 | 0.022 | 0.003 | 109 | 3.25 |
| 9.2 | 0.099 | 0.014 | 0.002 | 112 | 3.33 |
| 9.4 | 0.110 | 0.015 | 0.002 | 120 | 3.57 |
| 9.6 | 0.145 | 0.018 | 0.002 | 143 | 4.26 |
| 9.8 | 0.199 | 0.022 | 0.003 | 156 | 4.67 |
| 10.0 | 0.144 | 0.015 | 0.002 | 144 | 4.3 |
| 10.2 | 0.114 | 0.011 | 0.001 | 125 | 3.74 |
| 10.4 | 0.122 | 0.012 | 0.001 | 118 | 3.55 |
| 10.6 | 0.135 | 0.012 | 0.001 | 111 | 3.35 |
| 10.8 | 0.090 | 0.008 | 0.001 | 94.3 | 2.84 |
| 11.0 | 0.071 | 0.005 | 0.000 | 79.9 | 2.41 |
| 11.2 | 0.081 | 0.005 | 0.000 | 76.1 | 2.3 |
| 11.4 | 0.087 | 0.005 | 0.000 | 71.9 | 2.17 |
| 11.6 | 0.057 | 0.003 | 0.000 | 61.2 | 1.85 |
| 11.8 | 0.051 | 0.002 | 0.000 | 51.7 | 1.57 |
| 12.0 | 0.054 | 0.002 | 0.000 | 43.9 | 1.34 |
| 12.2 | 0.032 | 0.001 | 0.000 | 32.5 | 0.99 |
| 12.4 | 0.021 | 0.000 | 0.000 | 19.6 | 0.597 |
| 12.6 | 0.005 | 0.000 | 0.000 | 8.9 | 0.271 |

The peaks at 1.5 keV are below. A peak's place in LAK is the energy that has the same share of the electrons above it.

| Phase | Binding energy (eV) | In LAK (eV) | Height (b/eV per atom) | Made of |
| --- | --- | --- | --- | --- |
| Si | 2.3 ± <0.1 | 2.3 | 81.9 | Si p 80%, Si s 20% |
| Si | 3.1 ± 0.1 | 3.0 | 81.6 | Si p 70%, Si s 30% |
| Si | 4.1 ± 0.1 | 4.0 | 68.2 | Si p 56%, Si s 44% |
| Si | 5.5 ± <0.1 | 5.5 | 59.8 | Si s 84%, Si p 16% |
| Si | 7.1 ± <0.1 | 7.1 | 147 | Si s 88%, Si p 12% |
| Si | 9.8 ± <0.1 | 9.8 | 156 | Si s 97% |

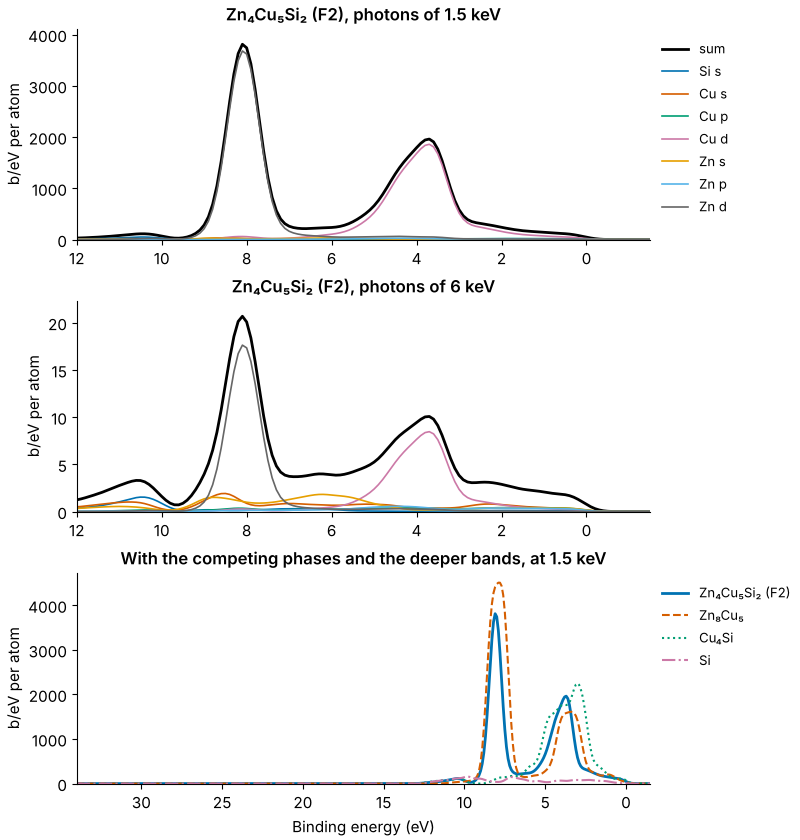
The valence photoemission of Zn4Cu5Si2 (F2) in r²SCAN without spin–orbit coupling, by orbital at two photon energies, and beside its competing phases. Each crystal's energies are counted from its own valence top, or Fermi level if it has no gap, and lines are drawn 0.6 eV wide. The first two panels are scaled to the upper band, so a deeper peak may run off them.


Each is the whole time from the start to the converged result. Like runs can differ several times over from one machine to another.

```
```

## X-ray absorption at the K edges of Zn4Cu5Si2, polymorph F2

At a K edge an X-ray lifts a 1s electron into the empty states that have p character at the same atom. The edge's place follows the atom's charge, and its shape the neighbours' arrangement, so it is a fingerprint of the site that needs no long-range order. An electron-loss spectrum at small angles has the same shape.

The hole pulls those states down, so it is put in. For each absorbing site a supercell is converged in r²SCAN at a cutoff of 450 eV, with the atoms held and one electron taken from that atom's 1s shell. With that density held, many more bands are found on a mesh at least as fine, and VASP sums the dipole transitions into the imaginary permittivity ε₂. It prints that multiplied by the factor CH_AMPLIFICATION, and the cross-section is σ = ωε₂V/c, with V the supercell's volume.

A transition's energy is the cost of making the hole, plus the empty level's own energy, which in a metal is counted from the Fermi level. That holds a constant of the absorber's PAW file, so only differences between crystals have meaning. The absorbing atom can have a fuller PAW file than the others, with its hole or without, so one supercell's energy and count of electrons can differ from one absorbing element to the next. The holes are made on sites that are picked to differ in the ground state's core levels and in neighbours, and each stands for the sites that are most like it in both. Quadrupole transitions, spin–orbit coupling, vibrations, multiplets and the hole's lifetime are left out.

Ordering of polymorph F2: F2-1, C2, 44 atoms, standing for orderings with 100% of the polymorph's weight at 300 K. Taken as metals: Zn4Cu5Si2, Zn8Cu5, Cu4Si.

For reference, Zn8Cu5, Cu4Si and Si are relaxed in the same way and put through the same calculation. They made up the lowest mixture of competing phases at 0 K in the learned potential of the structure search. DFT may favour another mixture, so a sample that split could hold other phases, with other spectra.

### Zn4Cu5Si2, polymorph F2, ordering F2-1

Within 0.02 Å its space group is C2, and its cell of 44 atoms has these vectors in Å, which fix x, y and z: a₁ = (0.0011, 0.0000, 5.6791); a₂ = (8.5545, -5.7531, 0.0030); a₃ = (8.5545, 5.7531, 0.0030). Each atom's number in VASP's tables for this cell (a supercell has its own), its site and its fractional coordinates are:

(This output is printed above, under “Field gradients at the nuclei of Zn4Cu5Si2, polymorph F2”.)

(This table is printed above, under “Field gradients at the nuclei of Zn4Cu5Si2, polymorph F2”.)

Its holes are made in a supercell of 88 atoms, in which a hole's images lie at least 11.4 Å away. It has no gap, so the electron stays in the cell, at the Fermi level.

A hole in Si1's 1s shell, on a 4×4×4 mesh. The settings with the hole are below, and then the last cycles without it and with it.

```
ENCUT = 450
LREAL = Auto
NBANDS = 488
ISMEAR = 0
SIGMA = 0.1
NELECT = 897.0
METAGGA = R2SCAN
ICORELEVEL = 2
CLNT = 1
CLN = 1
CLL = 0
CLZ = 1

       N       E                     dE             d eps       ncg     rms          rms(c)
DAV:   9    -0.860736136726E+03   -0.11020E-03   -0.89438E-04 35745   0.196E-01    0.309E-02
DAV:  10    -0.860736186986E+03   -0.50260E-04   -0.11652E-04 19470   0.765E-02
   1 F= -.86073619E+03 E0= -.86069725E+03  d E =-.778751E-01
the core state eigenenergies are
   1-  1s  -1800.9655

       N       E                     dE             d eps       ncg     rms          rms(c)
DAV:  12    -0.130501922121E+04    0.16923E-03   -0.41578E-04 28350   0.155E-01    0.633E-02
DAV:  13    -0.130501915890E+04    0.62305E-04   -0.29577E-04 29520   0.872E-02
   1 F= -.13050192E+04 E0= -.13049841E+04  d E =-.701894E-01
```

The transitions use 1080 bands on a 4×4×5 mesh, and are amplified 100000 times. These are VASP's rows round the strongest, with the energy in eV on its own scale and ε₂ along xx, yy and zz, cut of the off-diagonal columns, which aren't used:

```
   1797.897849534734      0.151130395396      0.187626031741      0.183426923178
   1797.935450652591      0.168070976664      0.251643698979      0.202780115178
   1797.973051770449      0.171136945302      0.288975786648      0.204849669492
   1798.010652888306      0.174579898787      0.269707044288      0.190373351536
   1798.048254006163      0.182874242822      0.241618012741      0.200632569683
   1798.085855124021      0.215868217666      0.225360764091      0.252140386923
   1798.123456241878      0.230389697596      0.211506224830      0.279358072573
   1798.161057359735      0.192566784795      0.171971916420      0.247097056342
   1798.198658477593      0.159829079222      0.150146402755      0.212443953333
   1798.236259595450      0.143098272724      0.149058534095      0.198742130450
   1798.273860713307      0.120558640217      0.159242862536      0.186019340096
   1798.311461831164      0.118109241008      0.204821040218      0.190058892331
   1798.349062949022      0.135785367810      0.255643049845      0.199947758840
```

In the strongest row the mean of xx, yy and zz is 0.24, so before any further broadening σ = 1798.1 eV × (0.24/100000) × 1118 Å³/(ħc = 1973.3 eV Å) = 0.245 Mb, as 1 Å² is 100 Mb. The table's scale differs from the bands' by a constant, and on theirs that row is at 11.44 eV.

With the PAW file's arbitrary constant, the hole changes the energy by (-1304.984) − (-860.697) = -444.287 eV, and the lowest empty level is at 7.013 eV, with the Fermi level at 6.989. So on the scale with that constant, which isn't the photon's energy, the transitions begin at -444.264 eV. This site stands for Si1.

A hole in Si2's 1s shell, on a 4×4×4 mesh. The settings with the hole are below, and then the last cycles without it and with it.

```
ENCUT = 450
LREAL = Auto
NBANDS = 488
ISMEAR = 0
SIGMA = 0.1
NELECT = 897.0
METAGGA = R2SCAN
ICORELEVEL = 2
CLNT = 1
CLN = 1
CLL = 0
CLZ = 1

       N       E                     dE             d eps       ncg     rms          rms(c)
DAV:   9    -0.860737476445E+03   -0.11079E-03   -0.90145E-04 35985   0.196E-01    0.308E-02
DAV:  10    -0.860737524201E+03   -0.47757E-04   -0.11630E-04 19485   0.785E-02
   1 F= -.86073752E+03 E0= -.86069859E+03  d E =-.778738E-01
the core state eigenenergies are
   1-  1s  -1801.1761

       N       E                     dE             d eps       ncg     rms          rms(c)
DAV:  12    -0.130484029620E+04    0.11683E-03   -0.62549E-04 34575   0.173E-01    0.461E-02
DAV:  13    -0.130484022745E+04    0.68749E-04   -0.27156E-04 26400   0.928E-02
   1 F= -.13048402E+04 E0= -.13048050E+04  d E =-.705019E-01
```

The transitions use 1080 bands on a 4×4×5 mesh, and are amplified 100000 times. These are VASP's rows round the strongest, with the energy in eV on its own scale and ε₂ along xx, yy and zz, cut of the off-diagonal columns, which aren't used:

```
   1797.863047940342      0.137055187107      0.183468246382      0.152220809280
   1797.900664513273      0.191486124802      0.202080803137      0.196315218685
   1797.938281086205      0.209590394353      0.226608708584      0.228687041424
   1797.975897659136      0.200530148301      0.239179080727      0.244345902254
   1798.013514232067      0.191408013898      0.212977842067      0.237971876054
   1798.051130804999      0.244332538175      0.204773471940      0.210725615591
   1798.088747377930      0.297049553626      0.210578387474      0.211142124644
   1798.126363950862      0.271416145436      0.190663981679      0.247770039190
   1798.163980523793      0.220886904205      0.187544672552      0.253072073952
   1798.201597096725      0.194938896759      0.181028437545      0.225605235072
   1798.239213669656      0.166903477126      0.169400590699      0.206806845525
   1798.276830242588      0.141793665234      0.193844929356      0.187810261205
   1798.314446815519      0.152435361389      0.223249256675      0.194810914029
```

In the strongest row the mean of xx, yy and zz is 0.24, so before any further broadening σ = 1798.1 eV × (0.24/100000) × 1118 Å³/(ħc = 1973.3 eV Å) = 0.244 Mb, as 1 Å² is 100 Mb. The table's scale differs from the bands' by a constant, and on theirs that row is at 11.41 eV.

With the PAW file's arbitrary constant, the hole changes the energy by (-1304.805) − (-860.699) = -444.106 eV, and the lowest empty level is at 7.004 eV, with the Fermi level at 6.988. So on the scale with that constant, which isn't the photon's energy, the transitions begin at -444.091 eV. This site stands for Si2, Si3, Si4.

A hole in Cu1's 1s shell, on a 4×4×4 mesh. The settings with the hole are below, and then the last cycles without it and with it.

```
ENCUT = 450
LREAL = Auto
NBANDS = 484
ISMEAR = 0
SIGMA = 0.1
METAGGA = R2SCAN
ICORELEVEL = 2
CLNT = 2
CLN = 1
CLL = 0
CLZ = 1
NELECT = 889.0

       N       E                     dE             d eps       ncg     rms          rms(c)
DAV:   9    -0.861506117797E+03   -0.39721E-04   -0.10641E-03 24555   0.277E-01    0.393E-02
DAV:  10    -0.861506134818E+03   -0.17021E-04   -0.19478E-04 15435   0.133E-01
   1 F= -.86150613E+03 E0= -.86146717E+03  d E =-.779322E-01
the core state eigenenergies are
  17-  1s  -8904.4121  2s  -1074.8933  2p   -930.5444  3s   -114.6516  3p    -71.2459

       N       E                     dE             d eps       ncg     rms          rms(c)
DAV:  11    -0.915656660825E+03   -0.10902E-03   -0.68933E-04 24420   0.121E-01    0.102E-01
DAV:  12    -0.915656611793E+03    0.49032E-04   -0.14862E-04 14520   0.774E-02
   1 F= -.91565661E+03 E0= -.91561998E+03  d E =-.732673E-01
```

The transitions use 1080 bands on a 4×4×5 mesh, and are amplified 3e+06 times. These are VASP's rows round the strongest, with the energy in eV on its own scale and ε₂ along xx, yy and zz, cut of the off-diagonal columns, which aren't used:

```
   8871.391614171869      0.226290548172      0.282924470681      0.291281211767
   8871.415372959818      0.250403132369      0.305464176284      0.326185654614
   8871.439131747769      0.256886998006      0.298306074450      0.329774150620
   8871.462890535720      0.260033097322      0.287677617363      0.305933421441
   8871.486649323671      0.282365110689      0.306266839745      0.287021853569
   8871.510408111622      0.317770727705      0.345286462709      0.289655854711
   8871.534166899572      0.337381618478      0.365738216925      0.305670080970
   8871.557925687523      0.326250789758      0.344412951855      0.315642739809
   8871.581684475474      0.297091651071      0.295689754578      0.306759557260
   8871.605443263425      0.281204889276      0.252216415567      0.295888121761
   8871.629202051374      0.299704196221      0.234429041559      0.318548047618
   8871.652960839325      0.330280271344      0.239596672569      0.371132280311
   8871.676719627276      0.333449665166      0.256991685836      0.400387711550
```

In the strongest row the mean of xx, yy and zz is 0.336, so before any further broadening σ = 8871.5 eV × (0.336/3e+06) × 1118 Å³/(ħc = 1973.3 eV Å) = 0.0563 Mb, as 1 Å² is 100 Mb. The table's scale differs from the bands' by a constant, and on theirs that row is at 21.09 eV.

With the PAW file's arbitrary constant, the hole changes the energy by (-915.620) − (-861.467) = -54.153 eV, and the lowest empty level is at 7.039 eV, with the Fermi level at 7.021. So on the scale with that constant, which isn't the photon's energy, the transitions begin at -54.135 eV. This site stands for Cu1, Cu2, Cu11, Cu12.

A hole in Cu4's 1s shell, on a 4×4×4 mesh. The settings with the hole are below, and then the last cycles without it and with it.

```
ENCUT = 450
LREAL = Auto
NBANDS = 484
ISMEAR = 0
SIGMA = 0.1
METAGGA = R2SCAN
ICORELEVEL = 2
CLNT = 2
CLN = 1
CLL = 0
CLZ = 1
NELECT = 889.0

       N       E                     dE             d eps       ncg     rms          rms(c)
DAV:   9    -0.861502099945E+03   -0.25449E-04   -0.11043E-03 32325   0.290E-01    0.440E-02
DAV:  10    -0.861502129138E+03   -0.29193E-04   -0.22658E-04 23775   0.114E-01
   1 F= -.86150213E+03 E0= -.86146318E+03  d E =-.778909E-01
the core state eigenenergies are
  17-  1s  -8904.2633  2s  -1074.7226  2p   -930.3757  3s   -114.4744  3p    -71.0678

       N       E                     dE             d eps       ncg     rms          rms(c)
DAV:  11    -0.915752240221E+03   -0.15386E-03   -0.13985E-03 41130   0.110E-01    0.193E-01
DAV:  12    -0.915752174542E+03    0.65679E-04   -0.21840E-04 20640   0.114E-01
   1 F= -.91575217E+03 E0= -.91571582E+03  d E =-.727132E-01
```

The transitions use 1080 bands on a 4×4×5 mesh, and are amplified 3e+06 times. These are VASP's rows round the strongest, with the energy in eV on its own scale and ε₂ along xx, yy and zz, cut of the off-diagonal columns, which aren't used:

```
   8874.756500043479      0.253607332957      0.267924320486      0.301845919743
   8874.780261083084      0.267229008486      0.248648677281      0.292667126063
   8874.804022122691      0.276679778907      0.226558230194      0.281933442219
   8874.827783162298      0.283962158352      0.220448030735      0.273909530240
   8874.851544201905      0.285969856725      0.243891202899      0.270258759720
   8874.875305241512      0.281169656175      0.287819445795      0.272640900899
   8874.899066281119      0.269733409281      0.322493009242      0.274314267027
   8874.922827320726      0.252320582258      0.325108773375      0.263659766693
   8874.946588360332      0.235407973612      0.297017577725      0.240602112427
   8874.970349399939      0.227898363810      0.256708228210      0.219811037753
   8874.994110439546      0.232324432763      0.228415255205      0.214922385216
   8875.017871479153      0.242218292347      0.225833862098      0.226810869256
   8875.041632518760      0.246413435753      0.242849350871      0.248317550097
```

In the strongest row the mean of xx, yy and zz is 0.289, so before any further broadening σ = 8874.9 eV × (0.289/3e+06) × 1118 Å³/(ħc = 1973.3 eV Å) = 0.0484 Mb, as 1 Å² is 100 Mb. The table's scale differs from the bands' by a constant, and on theirs that row is at 24.46 eV.

With the PAW file's arbitrary constant, the hole changes the energy by (-915.716) − (-861.463) = -54.253 eV, and the lowest empty level is at 7.049 eV, with the Fermi level at 7.030. So on the scale with that constant, which isn't the photon's energy, the transitions begin at -54.234 eV. This site stands for Cu3, Cu4, Cu5, Cu6, Cu7, Cu8, Cu9, Cu10.

A hole in Zn4's 1s shell, on a 4×4×4 mesh. The settings with the hole are below, and then the last cycles without it and with it.

```
ENCUT = 450
LREAL = Auto
NBANDS = 484
ISMEAR = 0
SIGMA = 0.1
METAGGA = R2SCAN
ICORELEVEL = 2
CLNT = 3
CLN = 1
CLL = 0
CLZ = 1
NELECT = 889.0

       N       E                     dE             d eps       ncg     rms          rms(c)
DAV:   9    -0.861462847469E+03   -0.89277E-04   -0.11397E-03 33105   0.239E-01    0.378E-02
DAV:  10    -0.861462856655E+03   -0.91866E-05   -0.30713E-04 25515   0.121E-01
   1 F= -.86146286E+03 E0= -.86142392E+03  d E =-.778770E-01
the core state eigenenergies are
  57-  1s  -9579.2948  2s  -1169.4647  2p  -1016.3833  3s   -128.0028  3p    -81.3800

       N       E                     dE             d eps       ncg     rms          rms(c)
DAV:  11    -0.955719158664E+03   -0.85861E-04   -0.14067E-03 42810   0.239E-01    0.689E-02
DAV:  12    -0.955719158282E+03    0.38123E-06   -0.24988E-04 24315   0.710E-02
   1 F= -.95571916E+03 E0= -.95568222E+03  d E =-.738844E-01
```

The transitions use 1080 bands on a 4×4×5 mesh, and are amplified 4e+06 times. These are VASP's rows round the strongest, with the energy in eV on its own scale and ε₂ along xx, yy and zz, cut of the off-diagonal columns, which aren't used:

```
   9537.748679951197      0.312131764813      0.373767394704      0.306767670587
   9537.772683992813      0.314954545488      0.342848027307      0.339174026633
   9537.796688034430      0.321087395814      0.341671834573      0.358506789151
   9537.820692076046      0.332430329213      0.361655598476      0.344375639058
   9537.844696117663      0.362221174652      0.393750433043      0.317086321457
   9537.868700159279      0.420563389874      0.426500583042      0.305988940078
   9537.892704200896      0.475272013213      0.437605568735      0.305232382671
   9537.916708242512      0.479385481732      0.403495157133      0.291552295377
   9537.940712284129      0.434626510293      0.330439368435      0.266229294875
   9537.964716325745      0.381732011588      0.259874115694      0.251061879542
   9537.988720367361      0.353499005446      0.227385016344      0.252374100965
   9538.012724408978      0.358504044150      0.237559868877      0.259961117741
   9538.036728450594      0.379313729418      0.271061452985      0.269922122458
```

In the strongest row the mean of xx, yy and zz is 0.406, so before any further broadening σ = 9537.9 eV × (0.406/4e+06) × 1118 Å³/(ħc = 1973.3 eV Å) = 0.0549 Mb, as 1 Å² is 100 Mb. The table's scale differs from the bands' by a constant, and on theirs that row is at 12.95 eV.

With the PAW file's arbitrary constant, the hole changes the energy by (-955.682) − (-861.424) = -94.258 eV, and the lowest empty level is at 7.118 eV, with the Fermi level at 7.101. So on the scale with that constant, which isn't the photon's energy, the transitions begin at -94.241 eV. This site stands for Zn1, Zn3, Zn4.

A hole in Zn5's 1s shell, on a 4×4×4 mesh. The settings with the hole are below, and then the last cycles without it and with it.

```
ENCUT = 450
LREAL = Auto
NBANDS = 484
ISMEAR = 0
SIGMA = 0.1
METAGGA = R2SCAN
ICORELEVEL = 2
CLNT = 3
CLN = 1
CLL = 0
CLZ = 1
NELECT = 889.0

       N       E                     dE             d eps       ncg     rms          rms(c)
DAV:   9    -0.861466871994E+03   -0.10865E-03   -0.13361E-03 33075   0.264E-01    0.365E-02
DAV:  10    -0.861466887341E+03   -0.15347E-04   -0.32283E-04 25905   0.126E-01
   1 F= -.86146689E+03 E0= -.86142794E+03  d E =-.778848E-01
the core state eigenenergies are
  57-  1s  -9579.3507  2s  -1169.5372  2p  -1016.4550  3s   -128.0379  3p    -81.4123

       N       E                     dE             d eps       ncg     rms          rms(c)
DAV:  11    -0.955730961645E+03   -0.14672E-03   -0.17112E-03 45015   0.176E-01    0.719E-02
DAV:  12    -0.955730954320E+03    0.73257E-05   -0.99216E-05 19920   0.785E-02
   1 F= -.95573095E+03 E0= -.95569484E+03  d E =-.722300E-01
```

The transitions use 1080 bands on a 4×4×5 mesh, and are amplified 4e+06 times. These are VASP's rows round the strongest, with the energy in eV on its own scale and ε₂ along xx, yy and zz, cut of the off-diagonal columns, which aren't used:

```
   9542.637733372098      0.219215367667      0.310079525295      0.242861619552
   9542.661736033726      0.230829362661      0.323563343954      0.230469609718
   9542.685738695352      0.259624830749      0.352728448576      0.214966275961
   9542.709741356981      0.291362757849      0.396833366863      0.217832906407
   9542.733744018607      0.311749624562      0.425820420773      0.250736619488
   9542.757746680236      0.315381357982      0.415831236938      0.307267804722
   9542.781749341862      0.304983359120      0.382070155292      0.362169711346
   9542.805752003491      0.295718019440      0.355163441322      0.389242761241
   9542.829754665117      0.294017691945      0.347308557048      0.387170554819
   9542.853757326746      0.285581017158      0.345867383750      0.373171596173
   9542.877759988372      0.269524769965      0.333435133536      0.357626221976
   9542.901762650001      0.262261281868      0.307248820714      0.341814385992
   9542.925765311627      0.265514722175      0.279886838336      0.332171910958
```

In the strongest row the mean of xx, yy and zz is 0.35, so before any further broadening σ = 9542.8 eV × (0.35/4e+06) × 1118 Å³/(ħc = 1973.3 eV Å) = 0.0473 Mb, as 1 Å² is 100 Mb. The table's scale differs from the bands' by a constant, and on theirs that row is at 17.84 eV.

With the PAW file's arbitrary constant, the hole changes the energy by (-955.695) − (-861.428) = -94.267 eV, and the lowest empty level is at 7.125 eV, with the Fermi level at 7.104. So on the scale with that constant, which isn't the photon's energy, the transitions begin at -94.246 eV. This site stands for Zn2, Zn5, Zn6, Zn7, Zn8.

### Zn8Cu5, a competing phase

Within 0.02 Å its space group is I-43m, and its cell of 26 atoms has these vectors in Å, which fix x, y and z: a₁ = (-4.3510, 4.3510, 4.3510); a₂ = (4.3510, -4.3510, 4.3510); a₃ = (4.3510, 4.3510, -4.3510). Each atom's number in VASP's tables for this cell (a supercell has its own), its site and its fractional coordinates are:

(This output is printed above, under “Field gradients at the nuclei of Zn4Cu5Si2, polymorph F2”.)

(This table is printed above, under “Field gradients at the nuclei of Zn4Cu5Si2, polymorph F2”.)

Its holes are made in a supercell of 52 atoms, in which a hole's images lie at least 8.7 Å away. It has no gap, so the electron stays in the cell, at the Fermi level.

A hole in Cu1's 1s shell, on a 4×4×4 mesh. The settings with the hole are below, and then the last cycles without it and with it.

```
ENCUT = 450
LREAL = Auto
NBANDS = 326
ISMEAR = 0
SIGMA = 0.1
METAGGA = R2SCAN
ICORELEVEL = 2
CLNT = 1
CLN = 1
CLL = 0
CLZ = 1
NELECT = 605.0

       N       E                     dE             d eps       ncg     rms          rms(c)
DAV:   9    -0.507621669110E+03    0.88034E-04   -0.62185E-04  8643   0.190E-01    0.485E-02
DAV:  10    -0.507621645184E+03    0.23926E-04   -0.21002E-04  6168   0.134E-01
   1 F= -.50762165E+03 E0= -.50761032E+03  d E =-.226417E-01
the core state eigenenergies are
   1-  1s  -8905.9286  2s  -1076.3886  2p   -932.0422  3s   -116.1189  3p    -72.7102

       N       E                     dE             d eps       ncg     rms          rms(c)
DAV:  12    -0.562065761484E+03   -0.16578E-04   -0.63324E-04  9390   0.338E-01    0.852E-02
DAV:  13    -0.562065782765E+03   -0.21281E-04   -0.18231E-04  5583   0.749E-02
   1 F= -.56206578E+03 E0= -.56204899E+03  d E =-.335769E-01
```

The transitions use 720 bands on a 5×5×5 mesh, and are amplified 3e+06 times. These are VASP's rows round the strongest, with the energy in eV on its own scale and ε₂ along xx, yy and zz, cut of the off-diagonal columns, which aren't used:

```
   8873.037506904397      0.505271839232      0.505271839232      0.505271839232
   8873.061354506963      0.402530291128      0.402530291128      0.402530291128
   8873.085202109529      0.401451462591      0.401451462591      0.401451462591
   8873.109049712093      0.529950774418      0.529950774418      0.529950774418
   8873.132897314659      0.730992823700      0.730992823700      0.730992823700
   8873.156744917225      0.886061504356      0.886061504356      0.886061504356
   8873.180592519791      0.911043822171      0.911043822171      0.911043822171
   8873.204440122357      0.832779245155      0.832779245155      0.832779245155
   8873.228287724922      0.746710521105      0.746710521105      0.746710521105
   8873.252135327488      0.685033982283      0.685033982283      0.685033982283
   8873.275982930054      0.609331540499      0.609331540499      0.609331540499
   8873.299830532620      0.530770284399      0.530770284399      0.530770284399
   8873.323678135186      0.488710525560      0.488710525560      0.488710525560
```

In the strongest row the mean of xx, yy and zz is 0.911, so before any further broadening σ = 8873.2 eV × (0.911/3e+06) × 659 Å³/(ħc = 1973.3 eV Å) = 0.09 Mb, as 1 Å² is 100 Mb. The table's scale differs from the bands' by a constant, and on theirs that row is at 22.74 eV.

With the PAW file's arbitrary constant, the hole changes the energy by (-562.049) − (-507.610) = -54.439 eV, and the lowest empty level is at 5.116 eV, with the Fermi level at 5.262. So on the scale with that constant, which isn't the photon's energy, the transitions begin at -54.584 eV. This site stands for Cu1.

A hole in Cu2's 1s shell, on a 4×4×4 mesh. The settings with the hole are below, and then the last cycles without it and with it.

```
ENCUT = 450
LREAL = Auto
NBANDS = 326
ISMEAR = 0
SIGMA = 0.1
METAGGA = R2SCAN
ICORELEVEL = 2
CLNT = 1
CLN = 1
CLL = 0
CLZ = 1
NELECT = 605.0

       N       E                     dE             d eps       ncg     rms          rms(c)
DAV:   9    -0.507614826731E+03    0.89334E-04   -0.57644E-04 12951   0.190E-01    0.390E-02
DAV:  10    -0.507614820417E+03    0.63145E-05   -0.16729E-04 11025   0.922E-02
   1 F= -.50761482E+03 E0= -.50760352E+03  d E =-.226106E-01
the core state eigenenergies are
   1-  1s  -8905.6745  2s  -1076.1059  2p   -931.7612  3s   -115.8779  3p    -72.4729

       N       E                     dE             d eps       ncg     rms          rms(c)
DAV:  13    -0.562254551396E+03   -0.69359E-04   -0.18216E-04  9855   0.878E-02    0.606E-02
DAV:  14    -0.562254571173E+03   -0.19777E-04   -0.58519E-05  7539   0.402E-02
   1 F= -.56225457E+03 E0= -.56223745E+03  d E =-.342473E-01
```

The transitions use 720 bands on a 5×5×5 mesh, and are amplified 3e+06 times. These are VASP's rows round the strongest, with the energy in eV on its own scale and ε₂ along xx, yy and zz, cut of the off-diagonal columns, which aren't used:

```
   8873.049645771069      0.390408374592      0.390408374592      0.422689634815
   8873.073507485473      0.430787366840      0.430787366840      0.421520486398
   8873.097369199877      0.505111580942      0.505111580942      0.493208400607
   8873.121230914281      0.547302842010      0.547302842010      0.595974033911
   8873.145092628687      0.578430109481      0.578430109481      0.713266097218
   8873.168954343091      0.671351501506      0.671351501506      0.824630709542
   8873.192816057495      0.788492891919      0.788492891919      0.851626899440
   8873.216677771899      0.830813635468      0.830813635468      0.751358171113
   8873.240539486304      0.793744382053      0.793744382053      0.609172772106
   8873.264401200709      0.723072998785      0.723072998785      0.520857271464
   8873.288262915114      0.627127571693      0.627127571693      0.486316257325
   8873.312124629518      0.512130977905      0.512130977905      0.463400341107
   8873.335986343922      0.408464915711      0.408464915711      0.439708633360
```

In the strongest row the mean of xx, yy and zz is 0.81, so before any further broadening σ = 8873.2 eV × (0.81/3e+06) × 659 Å³/(ħc = 1973.3 eV Å) = 0.08 Mb, as 1 Å² is 100 Mb. The table's scale differs from the bands' by a constant, and on theirs that row is at 22.75 eV.

With the PAW file's arbitrary constant, the hole changes the energy by (-562.237) − (-507.604) = -54.634 eV, and the lowest empty level is at 5.118 eV, with the Fermi level at 5.263. So on the scale with that constant, which isn't the photon's energy, the transitions begin at -54.779 eV. This site stands for Cu2.

A hole in Zn1's 1s shell, on a 4×4×4 mesh. The settings with the hole are below, and then the last cycles without it and with it.

```
ENCUT = 450
LREAL = Auto
NBANDS = 326
ISMEAR = 0
SIGMA = 0.1
METAGGA = R2SCAN
ICORELEVEL = 2
CLNT = 2
CLN = 1
CLL = 0
CLZ = 1
NELECT = 605.0

       N       E                     dE             d eps       ncg     rms          rms(c)
DAV:   9    -0.507583665766E+03    0.89435E-04   -0.33554E-04  7320   0.114E-01    0.209E-02
DAV:  10    -0.507583675641E+03   -0.98745E-05   -0.68481E-05  4584   0.102E-01
   1 F= -.50758368E+03 E0= -.50757236E+03  d E =-.226257E-01
the core state eigenenergies are
  21-  1s  -9581.1217  2s  -1171.3230  2p  -1018.2402  3s   -129.8003  3p    -83.1742

       N       E                     dE             d eps       ncg     rms          rms(c)
DAV:  13    -0.601955814061E+03   -0.24335E-04   -0.57566E-04  8274   0.199E-01    0.288E-02
DAV:  14    -0.601955815053E+03   -0.99181E-06   -0.58505E-05  4656   0.691E-02
   1 F= -.60195582E+03 E0= -.60194000E+03  d E =-.316280E-01
```

The transitions use 720 bands on a 5×5×5 mesh, and are amplified 4e+06 times. These are VASP's rows round the strongest, with the energy in eV on its own scale and ε₂ along xx, yy and zz, cut of the off-diagonal columns, which aren't used:

```
   9541.856474843495      0.499881861668      0.499881861668      0.499881861668
   9541.880588828830      0.371300060229      0.371300060229      0.371300060229
   9541.904702814165      0.318233688806      0.318233688806      0.318233688806
   9541.928816799500      0.376409845269      0.376409845269      0.376409845269
   9541.952930784835      0.584355158712      0.584355158712      0.584355158712
   9541.977044770170      0.889231465490      0.889231465490      0.889231465490
   9542.001158755505      1.091161594053      1.091161594053      1.091161594053
   9542.025272740841      1.076067910999      1.076067910999      1.076067910999
   9542.049386726176      0.958673153848      0.958673153848      0.958673153848
   9542.073500711511      0.873981162573      0.873981162573      0.873981162573
   9542.097614696846      0.833945576723      0.833945576723      0.833945576723
   9542.121728682181      0.790711452494      0.790711452494      0.790711452494
   9542.145842667516      0.682976541469      0.682976541469      0.682976541469
```

In the strongest row the mean of xx, yy and zz is 1.09, so before any further broadening σ = 9542.0 eV × (1.09/4e+06) × 659 Å³/(ħc = 1973.3 eV Å) = 0.0869 Mb, as 1 Å² is 100 Mb. The table's scale differs from the bands' by a constant, and on theirs that row is at 17.06 eV.

With the PAW file's arbitrary constant, the hole changes the energy by (-601.940) − (-507.572) = -94.368 eV, and the lowest empty level is at 5.247 eV, with the Fermi level at 5.385. So on the scale with that constant, which isn't the photon's energy, the transitions begin at -94.506 eV. This site stands for Zn1.

A hole in Zn2's 1s shell, on a 4×4×4 mesh. The settings with the hole are below, and then the last cycles without it and with it.

```
ENCUT = 450
LREAL = Auto
NBANDS = 326
ISMEAR = 0
SIGMA = 0.1
METAGGA = R2SCAN
ICORELEVEL = 2
CLNT = 2
CLN = 1
CLL = 0
CLZ = 1
NELECT = 605.0

       N       E                     dE             d eps       ncg     rms          rms(c)
DAV:   8    -0.507581745015E+03    0.60176E-05   -0.18260E-03 22500   0.445E-01    0.621E-02
DAV:   9    -0.507581766659E+03   -0.21645E-04   -0.40720E-04 16850   0.329E-01
   1 F= -.50758177E+03 E0= -.50757046E+03  d E =-.226121E-01
the core state eigenenergies are
  21-  1s  -9581.1023  2s  -1171.2908  2p  -1018.2091  3s   -129.7700  3p    -83.1437

       N       E                     dE             d eps       ncg     rms          rms(c)
DAV:  12    -0.601933040953E+03    0.10454E-03   -0.22275E-04 14080   0.296E-01    0.455E-02
DAV:  13    -0.601933031842E+03    0.91109E-05   -0.41659E-04 15670   0.180E-01
   1 F= -.60193303E+03 E0= -.60191572E+03  d E =-.346274E-01
```

The transitions use 720 bands on a 5×5×5 mesh, and are amplified 4e+06 times. These are VASP's rows round the strongest, with the energy in eV on its own scale and ε₂ along xx, yy and zz, cut of the off-diagonal columns, which aren't used:

```
   9541.933217945430      0.265363784209      0.311462704822      0.311462704822
   9541.957333239883      0.336089939488      0.483854096582      0.483854096582
   9541.981448534334      0.415916557695      0.649798916251      0.649798916251
   9542.005563828787      0.519779448085      0.749891447991      0.749891447991
   9542.029679123238      0.651188240317      0.792015565101      0.792015565101
   9542.053794417690      0.760741723053      0.798886842797      0.798886842797
   9542.077909712141      0.810189834224      0.774864726610      0.774864726610
   9542.102025006594      0.809894390991      0.718476104188      0.718476104188
   9542.126140301047      0.754865460454      0.633847541559      0.633847541559
   9542.150255595498      0.631987685993      0.535355538787      0.535355538787
   9542.174370889950      0.484447576235      0.439296579465      0.439296579465
   9542.198486184401      0.362126378899      0.348349104073      0.348349104073
   9542.222601478854      0.272251461992      0.266700344614      0.266700344614
```

In the strongest row the mean of xx, yy and zz is 0.787, so before any further broadening σ = 9542.1 eV × (0.787/4e+06) × 659 Å³/(ħc = 1973.3 eV Å) = 0.0627 Mb, as 1 Å² is 100 Mb. The table's scale differs from the bands' by a constant, and on theirs that row is at 17.13 eV.

With the PAW file's arbitrary constant, the hole changes the energy by (-601.916) − (-507.570) = -94.345 eV, and the lowest empty level is at 5.236 eV, with the Fermi level at 5.383. So on the scale with that constant, which isn't the photon's energy, the transitions begin at -94.493 eV. This site stands for Zn2.

### Cu4Si, a competing phase

Within 0.02 Å its space group is P213, and its cell of 20 atoms has these vectors in Å, which fix x, y and z: a₁ = (6.1296, 0.0000, 0.0000); a₂ = (0.0000, 6.1296, 0.0000); a₃ = (0.0000, 0.0000, 6.1296). Each atom's number in VASP's tables for this cell (a supercell has its own), its site and its fractional coordinates are:

(This output is printed above, under “Field gradients at the nuclei of Zn4Cu5Si2, polymorph F2”.)

(This table is printed above, under “Field gradients at the nuclei of Zn4Cu5Si2, polymorph F2”.)

Its holes are made in a supercell of 40 atoms, in which a hole's images lie at least 8.7 Å away. It has no gap, so the electron stays in the cell, at the Fermi level.

A hole in Si1's 1s shell, on a 5×5×5 mesh. The settings with the hole are below, and then the last cycles without it and with it.

```
ENCUT = 450
LREAL = Auto
NBANDS = 214
ISMEAR = 0
SIGMA = 0.1
NELECT = 393.0
METAGGA = R2SCAN
ICORELEVEL = 2
CLNT = 1
CLN = 1
CLL = 0
CLZ = 1

       N       E                     dE             d eps       ncg     rms          rms(c)
DAV:   9    -0.418992136264E+03   -0.12612E-03   -0.22707E-03 11349   0.437E-01    0.596E-02
DAV:  10    -0.418992124147E+03    0.12117E-04   -0.15402E-04  7722   0.186E-01
   1 F= -.41899212E+03 E0= -.41897174E+03  d E =-.407745E-01
the core state eigenenergies are
   1-  1s  -1799.1624

       N       E                     dE             d eps       ncg     rms          rms(c)
DAV:  12    -0.862708261981E+03   -0.61654E-05   -0.41208E-04 11538   0.146E-01    0.273E-02
DAV:  13    -0.862708259299E+03    0.26823E-05   -0.12073E-04  7443   0.111E-01
   1 F= -.86270826E+03 E0= -.86269142E+03  d E =-.336788E-01
```

The transitions use 480 bands on a 5×6×5 mesh, and are amplified 100000 times. These are VASP's rows round the strongest, with the energy in eV on its own scale and ε₂ along xx, yy and zz, cut of the off-diagonal columns, which aren't used:

```
   1797.727974504866      0.348127087977      0.348127087977      0.348127087977
   1797.765864612745      0.427163772539      0.427163772539      0.427163772539
   1797.803754720624      0.421132962891      0.421132962891      0.421132962891
   1797.841644828503      0.408546304279      0.408546304279      0.408546304279
   1797.879534936382      0.433620938415      0.433620938415      0.433620938415
   1797.917425044261      0.544470731680      0.544470731680      0.544470731680
   1797.955315152140      0.597392626215      0.597392626215      0.597392626215
   1797.993205260018      0.522901271730      0.522901271730      0.522901271730
   1798.031095367897      0.474995150855      0.474995150855      0.474995150855
   1798.068985475776      0.424001089929      0.424001089929      0.424001089929
   1798.106875583655      0.341758116439      0.341758116439      0.341758116439
   1798.144765691534      0.312069976397      0.312069976397      0.312069976397
   1798.182655799413      0.352802352481      0.352802352481      0.352802352481
```

In the strongest row the mean of xx, yy and zz is 0.597, so before any further broadening σ = 1798.0 eV × (0.597/100000) × 461 Å³/(ħc = 1973.3 eV Å) = 0.251 Mb, as 1 Å² is 100 Mb. The table's scale differs from the bands' by a constant, and on theirs that row is at 11.28 eV.

With the PAW file's arbitrary constant, the hole changes the energy by (-862.691) − (-418.972) = -443.720 eV, and the lowest empty level is at 9.213 eV, with the Fermi level at 9.222. So on the scale with that constant, which isn't the photon's energy, the transitions begin at -443.728 eV. This site stands for Si1.

A hole in Cu1's 1s shell, on a 5×5×5 mesh. The settings with the hole are below, and then the last cycles without it and with it.

```
ENCUT = 450
LREAL = Auto
NBANDS = 210
ISMEAR = 0
SIGMA = 0.1
METAGGA = R2SCAN
ICORELEVEL = 2
CLNT = 2
CLN = 1
CLL = 0
CLZ = 1
NELECT = 385.0

       N       E                     dE             d eps       ncg     rms          rms(c)
DAV:  12    -0.419751000687E+03    0.53522E-04   -0.38219E-04 29835   0.175E-01    0.253E-02
DAV:  13    -0.419750992751E+03    0.79364E-05   -0.16015E-04 20043   0.159E-01
   1 F= -.41975099E+03 E0= -.41973060E+03  d E =-.407908E-01
the core state eigenenergies are
   9-  1s  -8901.6547  2s  -1072.0976  2p   -927.7511  3s   -111.9056  3p    -68.5037

       N       E                     dE             d eps       ncg     rms          rms(c)
DAV:  13    -0.474322611735E+03   -0.12418E-03   -0.16788E-04 18108   0.894E-02    0.793E-02
DAV:  14    -0.474322630690E+03   -0.18955E-04   -0.46218E-05 15390   0.428E-02
   1 F= -.47432263E+03 E0= -.47430666E+03  d E =-.319404E-01
```

The transitions use 480 bands on a 5×6×5 mesh, and are amplified 3e+06 times. These are VASP's rows round the strongest, with the energy in eV on its own scale and ε₂ along xx, yy and zz, cut of the off-diagonal columns, which aren't used:

```
   8874.305537916125      0.612627269244      0.675620386194      0.540141133628
   8874.329373118830      0.602855839878      0.750347126402      0.627869663421
   8874.353208321532      0.599637170682      0.819235501081      0.697692255253
   8874.377043524235      0.603118563594      0.873533749927      0.748064329957
   8874.400878726938      0.618429569606      0.898701114162      0.781754012979
   8874.424713929640      0.649810495303      0.900646396023      0.803438950516
   8874.448549132343      0.670974170259      0.883562488510      0.814007952399
   8874.472384335046      0.658296590066      0.850995089090      0.804227033509
   8874.496219537748      0.633607089514      0.824237453276      0.765928005395
   8874.520054740451      0.620880111164      0.802362779907      0.702285800040
   8874.543889943154      0.595908161942      0.763392706505      0.631559034892
   8874.567725145856      0.532858094391      0.725016198352      0.593536492951
   8874.591560348559      0.456312686401      0.713897642746      0.612195306547
```

In the strongest row the mean of xx, yy and zz is 0.79, so before any further broadening σ = 8874.4 eV × (0.79/3e+06) × 461 Å³/(ħc = 1973.3 eV Å) = 0.0545 Mb, as 1 Å² is 100 Mb. The table's scale differs from the bands' by a constant, and on theirs that row is at 24.01 eV.

With the PAW file's arbitrary constant, the hole changes the energy by (-474.307) − (-419.731) = -54.576 eV, and the lowest empty level is at 9.302 eV, with the Fermi level at 9.320. So on the scale with that constant, which isn't the photon's energy, the transitions begin at -54.594 eV. This site stands for Cu1.

A hole in Cu2's 1s shell, on a 5×5×5 mesh. The settings with the hole are below, and then the last cycles without it and with it.

```
ENCUT = 450
LREAL = Auto
NBANDS = 210
ISMEAR = 0
SIGMA = 0.1
METAGGA = R2SCAN
ICORELEVEL = 2
CLNT = 2
CLN = 1
CLL = 0
CLZ = 1
NELECT = 385.0

       N       E                     dE             d eps       ncg     rms          rms(c)
DAV:  12    -0.419767020102E+03    0.33842E-04   -0.72066E-04 12174   0.193E-01    0.426E-02
DAV:  13    -0.419767008410E+03    0.11692E-04   -0.12207E-04  6108   0.124E-01
   1 F= -.41976701E+03 E0= -.41974662E+03  d E =-.407700E-01
the core state eigenenergies are
   9-  1s  -8902.3749  2s  -1072.9206  2p   -928.5679  3s   -112.5930  3p    -69.1818

       N       E                     dE             d eps       ncg     rms          rms(c)
DAV:  11    -0.473798644477E+03   -0.41747E-04   -0.53597E-04 10599   0.266E-01    0.448E-01
DAV:  12    -0.473798681600E+03   -0.37122E-04   -0.21753E-04  7008   0.131E-01
   1 F= -.47379868E+03 E0= -.47378345E+03  d E =-.304712E-01
```

The transitions use 480 bands on a 5×6×5 mesh, and are amplified 3e+06 times. These are VASP's rows round the strongest, with the energy in eV on its own scale and ε₂ along xx, yy and zz, cut of the off-diagonal columns, which aren't used:

```
   8874.678389991459      0.548581781188      0.548581781188      0.548581781188
   8874.702226220697      0.511978871059      0.511978871059      0.511978871059
   8874.726062449934      0.492860146771      0.492860146771      0.492860146771
   8874.749898679172      0.531554088905      0.531554088905      0.531554088905
   8874.773734908411      0.645201021157      0.645201021157      0.645201021157
   8874.797571137649      0.796496689667      0.796496689667      0.796496689667
   8874.821407366886      0.893461599734      0.893461599734      0.893461599734
   8874.845243596124      0.869358060926      0.869358060926      0.869358060926
   8874.869079825363      0.763422948410      0.763422948410      0.763422948410
   8874.892916054599      0.662817684674      0.662817684674      0.662817684674
   8874.916752283838      0.603740437285      0.603740437285      0.603740437285
   8874.940588513076      0.572953730312      0.572953730312      0.572953730312
   8874.964424742315      0.549540984103      0.549540984103      0.549540984103
```

In the strongest row the mean of xx, yy and zz is 0.893, so before any further broadening σ = 8874.8 eV × (0.893/3e+06) × 461 Å³/(ħc = 1973.3 eV Å) = 0.0617 Mb, as 1 Å² is 100 Mb. The table's scale differs from the bands' by a constant, and on theirs that row is at 24.38 eV.

With the PAW file's arbitrary constant, the hole changes the energy by (-473.783) − (-419.747) = -54.037 eV, and the lowest empty level is at 9.295 eV, with the Fermi level at 9.310. So on the scale with that constant, which isn't the photon's energy, the transitions begin at -54.052 eV. This site stands for Cu2.

### Si, a competing phase

Within 0.02 Å its space group is Fd-3m, and its cell of 2 atoms has these vectors in Å, which fix x, y and z: a₁ = (0.0000, 2.7163, 2.7163); a₂ = (2.7163, 0.0000, 2.7163); a₃ = (2.7163, 2.7163, 0.0000). Each atom's number in VASP's tables for this cell (a supercell has its own), its site and its fractional coordinates are:

```
  1 Si1   0.25000 0.25000 0.25000
  2 Si1   0.00000 0.00000 0.00000
```

| Site | Atoms in the cell | Neighbours (within 1.2 times either atom's nearest, as they are or scaled by covalent radii, with no atom but hydrogen between; a cation among anions lists only those) |
| --- | --- | --- |
| Si1 | 2 | 4 Si at 2.35 Å |

Its holes are made in a supercell of 26 atoms, in which a hole's images lie at least 8.6 Å away. The electron leaves the cell, whose charge a uniform background cancels.

With this electronic permittivity, from r²SCAN for independent particles, the images' energy is 0.215 eV.

(This output is printed above, under “Core-level photoemission of Zn4Cu5Si2, polymorph F2”.)

A hole in Si1's 1s shell, on a 3×3×3 mesh. The settings with the hole are below, and then the last cycles without it and with it.

```
ENCUT = 450
LREAL = Auto
NBANDS = 64
ISMEAR = 0
SIGMA = 0.03
NELECT = 112.0
METAGGA = R2SCAN
ICORELEVEL = 2
CLNT = 1
CLN = 1
CLL = 0
CLZ = 1

       N       E                     dE             d eps       ncg     rms          rms(c)
DAV:   4    -0.227419668175E+03   -0.48453E-03   -0.72187E-04  1096   0.269E-01    0.101E-01
DAV:   5    -0.227419656552E+03    0.11624E-04   -0.33006E-05   528   0.556E-02
   1 F= -.22741966E+03 E0= -.22741966E+03  d E =-.196690E-73
the core state eigenenergies are
   1-  1s  -1801.3927

       N       E                     dE             d eps       ncg     rms          rms(c)
DAV:  10    -0.677918952822E+03   -0.25040E-04   -0.88496E-04  1048   0.150E-01    0.496E-02
DAV:  11    -0.677918950324E+03    0.24975E-05   -0.52975E-05   552   0.315E-02
   1 F= -.67791895E+03 E0= -.67791895E+03  d E =-.236109E-51
```

The transitions use 352 bands on a 4×4×4 mesh, and are amplified 100000 times. These are VASP's rows round the strongest, with the energy in eV on its own scale and ε₂ along xx, yy and zz, cut of the off-diagonal columns, which aren't used:

```
   1794.565754492218      0.460897288562      0.460897288562      0.460897288562
   1794.603305528880      0.440501753044      0.440501753044      0.440501753044
   1794.640856565542      0.487117135781      0.487117135781      0.487117135781
   1794.678407602204      0.494969587476      0.494969587476      0.494969587476
   1794.715958638866      0.555614633289      0.555614633289      0.555614633289
   1794.753509675528      0.736764305296      0.736764305296      0.736764305296
   1794.791060712190      0.771047623934      0.771047623934      0.771047623934
   1794.828611748852      0.682253607638      0.682253607638      0.682253607638
   1794.866162785514      0.544465095111      0.544465095111      0.544465095111
   1794.903713822176      0.431024704073      0.431024704073      0.431024704073
   1794.941264858838      0.356583949544      0.356583949544      0.356583949544
   1794.978815895500      0.264988170697      0.264988170697      0.264988170697
   1795.016366932162      0.305608095005      0.305608095005      0.305608095005
```

In the strongest row the mean of xx, yy and zz is 0.771, so before any further broadening σ = 1794.8 eV × (0.771/100000) × 521 Å³/(ħc = 1973.3 eV Å) = 0.365 Mb, as 1 Å² is 100 Mb. The table's scale differs from the bands' by a constant, and on theirs that row is at 8.11 eV.

With the PAW file's arbitrary constant, the hole changes the energy by (-677.919) − (-227.420) = -450.499 eV, and the lowest empty level is at 6.453 eV. So on the scale with that constant, which isn't the photon's energy, the transitions begin at -444.046 eV. This site stands for Si1.

### The spectra

Each is the mean over directions and sites, broadened by a Gaussian of 0.7 eV and a Lorentzian of 0.4 eV. Energies are counted from where the reference's curve first reaches half its greatest height. Two crystals' maxima need not be the same features. So the reference's whole curve is moved, in steps of 0.01 eV up to 4 either way, and scaled, until it fits the other best by least squares, leaving out the last 4 eV. The misfit is the root mean square of what is left, as a share of the curve's own, and the shift is given only where that is under 15%. Transitions are kept up to 20 eV above the lowest empty level, or until bands run out, so an edge with weak low states ends soon after its main peak. A charged cell's images would raise a tightly bound final state by their energy and lower a free one by as much, so they aren't corrected for. The error bar is the largest of the difference between two crystals' image energies, the fit's own uncertainty, taken as half the range of shifts whose misfit is within a tenth of the best, and the spectra's step of 0.05 eV. In F2-1 these sites' edges stand in for their element's other sites: Si1 and Si2 (of 4 sites); Cu1 and Cu4 (of 12 sites); Zn4 and Zn5 (of 8 sites).

#### Si

The curves' zero, the half height of Cu4Si's, lies at -443.65 eV on the scale with the file's constant. The cross-sections are in Mb per atom.

| Energy (eV) | Zn4Cu5Si2 (F2) | Cu4Si | Si |
| --- | --- | --- | --- |
| -3.60 | 0.0011 | 0.00111 | 0.00128 |
| -3.35 | 0.00133 | 0.0013 | 0.00153 |
| -3.10 | 0.00159 | 0.00154 | 0.0018 |
| -2.85 | 0.00192 | 0.00183 | 0.00213 |
| -2.60 | 0.00233 | 0.00218 | 0.00252 |
| -2.35 | 0.00283 | 0.00262 | 0.00303 |
| -2.10 | 0.00349 | 0.00318 | 0.00372 |
| -1.85 | 0.0044 | 0.00392 | 0.00475 |
| -1.60 | 0.00579 | 0.00496 | 0.0062 |
| -1.35 | 0.00828 | 0.00654 | 0.00788 |
| -1.10 | 0.0132 | 0.00933 | 0.00985 |
| -0.85 | 0.0224 | 0.015 | 0.0133 |
| -0.60 | 0.0357 | 0.0271 | 0.0202 |
| -0.35 | 0.05 | 0.0484 | 0.0326 |
| -0.10 | 0.063 | 0.0756 | 0.0517 |
| +0.15 | 0.0758 | 0.098 | 0.0781 |
| +0.40 | 0.0904 | 0.109 | 0.111 |
| +0.65 | 0.106 | 0.114 | 0.147 |
| +0.90 | 0.121 | 0.121 | 0.178 |
| +1.15 | 0.135 | 0.132 | 0.198 |
| +1.40 | 0.147 | 0.141 | 0.206 |
| +1.65 | 0.157 | 0.146 | 0.205 |
| +1.90 | 0.163 | 0.147 | 0.204 |
| +2.15 | 0.167 | 0.141 | 0.199 |
| +2.40 | 0.171 | 0.132 | 0.187 |
| +2.65 | 0.176 | 0.13 | 0.17 |
| +2.90 | 0.182 | 0.133 | 0.159 |
| +3.15 | 0.188 | 0.137 | 0.152 |
| +3.40 | 0.191 | 0.14 | 0.146 |
| +3.65 | 0.194 | 0.142 | 0.14 |
| +3.90 | 0.195 | 0.142 | 0.137 |
| +4.15 | 0.193 | 0.142 | 0.135 |
| +4.40 | 0.189 | 0.143 | 0.132 |
| +4.65 | 0.183 | 0.148 | 0.13 |
| +4.90 | 0.175 | 0.156 | 0.129 |
| +5.15 | 0.168 | 0.163 | 0.127 |
| +5.40 | 0.163 | 0.166 | 0.126 |
| +5.65 | 0.159 | 0.167 | 0.127 |
| +5.90 | 0.157 | 0.169 | 0.129 |
| +6.15 | 0.155 | 0.168 | 0.128 |
| +6.40 | 0.15 | 0.163 | 0.127 |
| +6.65 | 0.142 | 0.155 | 0.127 |
| +6.90 | 0.134 | 0.147 | 0.129 |
| +7.15 | 0.128 | 0.141 | 0.133 |
| +7.40 | 0.125 | 0.138 | 0.135 |
| +7.65 | 0.123 | 0.138 | 0.134 |
| +7.90 | 0.121 | 0.138 | 0.129 |
| +8.15 | 0.117 | 0.14 | 0.123 |
| +8.40 | 0.114 | 0.144 | 0.119 |
| +8.65 | 0.111 | 0.146 | 0.119 |
| +8.90 | 0.11 | 0.148 | 0.122 |
| +9.15 | 0.111 | 0.15 | 0.126 |
| +9.40 | 0.112 | 0.153 | 0.13 |
| +9.65 | 0.112 | 0.155 | 0.129 |
| +9.90 | 0.112 | 0.155 | 0.124 |
| +10.15 | 0.113 | 0.151 | 0.12 |
| +10.40 | 0.115 | 0.144 | 0.12 |
| +10.65 | 0.118 | 0.139 | 0.121 |
| +10.90 | 0.122 | 0.135 | 0.122 |
| +11.15 | 0.125 | 0.134 | 0.127 |
| +11.40 | 0.125 | 0.134 | 0.133 |
| +11.65 | 0.126 | 0.138 | 0.137 |
| +11.90 | 0.128 | 0.142 | 0.141 |
| +12.15 | 0.13 | 0.145 | 0.145 |
| +12.40 | 0.13 | 0.149 | 0.147 |
| +12.65 | 0.128 | 0.149 | 0.145 |
| +12.90 | 0.126 | 0.146 | 0.142 |
| +13.15 | 0.123 | 0.14 | 0.142 |
| +13.40 | 0.121 | 0.136 | 0.144 |
| +13.65 | 0.12 | 0.131 | 0.146 |
| +13.90 | 0.119 | 0.126 | 0.143 |
| +14.15 | 0.118 | 0.122 | 0.135 |
| +14.40 | 0.116 | 0.12 | 0.126 |
| +14.65 | 0.114 | 0.118 | 0.116 |
| +14.90 | 0.112 | 0.116 | 0.108 |
| +15.15 | 0.108 | 0.115 | 0.101 |
| +15.40 | 0.104 | 0.114 | 0.0949 |
| +15.65 | 0.101 | 0.113 | 0.0911 |
| +15.90 | 0.0981 | 0.11 | 0.0926 |
| +16.15 | 0.0961 | 0.105 | 0.0976 |
| +16.40 | 0.0948 | 0.0983 | 0.102 |
| +16.65 | 0.0935 | 0.0907 | 0.105 |
| +16.90 | 0.0917 | 0.0845 | 0.109 |
| +17.15 | 0.0897 | 0.081 | 0.109 |
| +17.40 | 0.0879 | 0.08 | 0.105 |
| +17.65 | 0.0857 | 0.0801 | 0.0998 |
| +17.90 | 0.0824 | 0.0802 | 0.1 |
| +18.15 | 0.0786 | 0.0794 | 0.105 |
| +18.40 |  | 0.0769 | 0.109 |
| +18.65 |  | 0.0727 |  |

#### Cu

The curves' zero, the half height of Zn8Cu5's, lies at -48.77 eV on the scale with the file's constant. The cross-sections are in Mb per atom.

| Energy (eV) | Zn4Cu5Si2 (F2) | Zn8Cu5 | Cu4Si |
| --- | --- | --- | --- |
| -9.00 | 0.0000808 | 0.000118 | 0.000124 |
| -8.75 | 0.0000981 | 0.000143 | 0.000149 |
| -8.50 | 0.000119 | 0.000172 | 0.000178 |
| -8.25 | 0.000144 | 0.000207 | 0.000215 |
| -8.00 | 0.000174 | 0.00025 | 0.000262 |
| -7.75 | 0.000212 | 0.000306 | 0.000322 |
| -7.50 | 0.00026 | 0.000385 | 0.000402 |
| -7.25 | 0.00032 | 0.000504 | 0.000516 |
| -7.00 | 0.000399 | 0.000709 | 0.000697 |
| -6.75 | 0.000515 | 0.00112 | 0.00103 |
| -6.50 | 0.000701 | 0.00193 | 0.00172 |
| -6.25 | 0.00106 | 0.00325 | 0.00309 |
| -6.00 | 0.0018 | 0.00484 | 0.0053 |
| -5.75 | 0.00314 | 0.00648 | 0.00785 |
| -5.50 | 0.00491 | 0.00822 | 0.00991 |
| -5.25 | 0.00656 | 0.00986 | 0.0111 |
| -5.00 | 0.00779 | 0.011 | 0.0115 |
| -4.75 | 0.00889 | 0.0116 | 0.0115 |
| -4.50 | 0.01 | 0.0118 | 0.0113 |
| -4.25 | 0.0111 | 0.0114 | 0.0112 |
| -4.00 | 0.0119 | 0.0111 | 0.0117 |
| -3.75 | 0.0126 | 0.0111 | 0.0125 |
| -3.50 | 0.0133 | 0.0121 | 0.0135 |
| -3.25 | 0.0142 | 0.0137 | 0.0142 |
| -3.00 | 0.0152 | 0.0151 | 0.015 |
| -2.75 | 0.0163 | 0.0154 | 0.0159 |
| -2.50 | 0.0176 | 0.0151 | 0.0168 |
| -2.25 | 0.0191 | 0.0148 | 0.0177 |
| -2.00 | 0.0205 | 0.0152 | 0.0185 |
| -1.75 | 0.0217 | 0.0165 | 0.0191 |
| -1.50 | 0.0223 | 0.0181 | 0.0196 |
| -1.25 | 0.0228 | 0.0194 | 0.02 |
| -1.00 | 0.0233 | 0.0204 | 0.0205 |
| -0.75 | 0.0241 | 0.0211 | 0.0213 |
| -0.50 | 0.0248 | 0.022 | 0.0221 |
| -0.25 | 0.0255 | 0.0231 | 0.023 |
| +0.00 | 0.026 | 0.0241 | 0.0238 |
| +0.25 | 0.0263 | 0.0252 | 0.0247 |
| +0.50 | 0.0268 | 0.0268 | 0.0254 |
| +0.75 | 0.0274 | 0.0288 | 0.0259 |
| +1.00 | 0.0285 | 0.0308 | 0.0264 |
| +1.25 | 0.0297 | 0.0328 | 0.0271 |
| +1.50 | 0.0303 | 0.0348 | 0.0279 |
| +1.75 | 0.0304 | 0.0369 | 0.0289 |
| +2.00 | 0.0303 | 0.039 | 0.0298 |
| +2.25 | 0.0302 | 0.0402 | 0.0303 |
| +2.50 | 0.0305 | 0.0404 | 0.0305 |
| +2.75 | 0.0309 | 0.0402 | 0.0303 |
| +3.00 | 0.0312 | 0.0399 | 0.03 |
| +3.25 | 0.0314 | 0.0389 | 0.0298 |
| +3.50 | 0.0317 | 0.037 | 0.0299 |
| +3.75 | 0.0321 | 0.035 | 0.0302 |
| +4.00 | 0.0324 | 0.0336 | 0.0307 |
| +4.25 | 0.0326 | 0.0331 | 0.0313 |
| +4.50 | 0.0327 | 0.0331 | 0.0321 |
| +4.75 | 0.0327 | 0.0332 | 0.0331 |
| +5.00 | 0.0327 | 0.0332 | 0.0339 |
| +5.25 | 0.0327 | 0.0327 | 0.0342 |
| +5.50 | 0.0328 | 0.0321 | 0.0342 |
| +5.75 | 0.0333 | 0.0321 | 0.0344 |
| +6.00 | 0.0342 | 0.0325 | 0.0346 |
| +6.25 | 0.0352 | 0.0331 | 0.0347 |
| +6.50 | 0.036 | 0.0343 | 0.035 |
| +6.75 | 0.0366 | 0.0362 | 0.0355 |
| +7.00 | 0.0373 | 0.0379 | 0.0362 |
| +7.25 | 0.0377 | 0.0386 | 0.0371 |
| +7.50 | 0.038 | 0.0386 | 0.0381 |
| +7.75 | 0.0384 | 0.0386 | 0.0392 |
| +8.00 | 0.0389 | 0.039 | 0.0405 |
| +8.25 | 0.0393 | 0.0397 | 0.0418 |
| +8.50 | 0.0394 | 0.0403 | 0.0427 |
| +8.75 | 0.0391 | 0.0407 | 0.0432 |
| +9.00 | 0.0384 | 0.0414 | 0.0433 |
| +9.25 | 0.0377 | 0.0424 | 0.0434 |
| +9.50 | 0.0373 | 0.0429 | 0.0438 |
| +9.75 | 0.0375 | 0.042 | 0.0444 |
| +10.00 | 0.0378 | 0.0407 | 0.0447 |
| +10.25 | 0.038 | 0.0403 | 0.0445 |
| +10.50 | 0.0381 | 0.0411 | 0.0436 |
| +10.75 | 0.0386 | 0.0425 | 0.0418 |
| +11.00 | 0.0394 | 0.0445 | 0.0391 |
| +11.25 | 0.0402 | 0.0465 | 0.0365 |
| +11.50 | 0.0411 | 0.0478 | 0.0348 |
| +11.75 | 0.0418 | 0.0471 | 0.0342 |
| +12.00 | 0.0421 | 0.0442 | 0.0345 |
| +12.25 | 0.0418 | 0.0398 | 0.0348 |
| +12.50 | 0.041 | 0.0352 | 0.035 |
| +12.75 | 0.0399 | 0.032 | 0.0347 |
| +13.00 | 0.0384 |  | 0.0336 |
| +13.25 | 0.0365 |  |  |

#### Zn

The curves' zero, the half height of Zn8Cu5's, lies at -92.18 eV on the scale with the file's constant. The cross-sections are in Mb per atom.

| Energy (eV) | Zn4Cu5Si2 (F2) | Zn8Cu5 |
| --- | --- | --- |
| -5.35 | 0.000156 | 0.000193 |
| -5.10 | 0.000186 | 0.000233 |
| -4.85 | 0.000222 | 0.00028 |
| -4.60 | 0.000266 | 0.000332 |
| -4.35 | 0.000319 | 0.000398 |
| -4.10 | 0.000386 | 0.000487 |
| -3.85 | 0.000471 | 0.000608 |
| -3.60 | 0.000585 | 0.000782 |
| -3.35 | 0.000747 | 0.00107 |
| -3.10 | 0.00101 | 0.00162 |
| -2.85 | 0.00149 | 0.0027 |
| -2.60 | 0.00247 | 0.00448 |
| -2.35 | 0.00424 | 0.00675 |
| -2.10 | 0.00666 | 0.00946 |
| -1.85 | 0.00923 | 0.0127 |
| -1.60 | 0.0117 | 0.016 |
| -1.35 | 0.0143 | 0.0185 |
| -1.10 | 0.0167 | 0.0199 |
| -0.85 | 0.0189 | 0.0202 |
| -0.60 | 0.0203 | 0.0198 |
| -0.35 | 0.0212 | 0.0196 |
| -0.10 | 0.0219 | 0.0205 |
| +0.15 | 0.0224 | 0.0228 |
| +0.40 | 0.0227 | 0.025 |
| +0.65 | 0.0228 | 0.0256 |
| +0.90 | 0.0233 | 0.0246 |
| +1.15 | 0.0242 | 0.0233 |
| +1.40 | 0.0253 | 0.0232 |
| +1.65 | 0.0264 | 0.0248 |
| +1.90 | 0.0274 | 0.0268 |
| +2.15 | 0.0285 | 0.0279 |
| +2.40 | 0.0297 | 0.0282 |
| +2.65 | 0.0309 | 0.0284 |
| +2.90 | 0.0322 | 0.0289 |
| +3.15 | 0.0334 | 0.0298 |
| +3.40 | 0.0345 | 0.0306 |
| +3.65 | 0.0355 | 0.031 |
| +3.90 | 0.0364 | 0.0316 |
| +4.15 | 0.0372 | 0.0325 |
| +4.40 | 0.038 | 0.0332 |
| +4.65 | 0.0385 | 0.0333 |
| +4.90 | 0.0385 | 0.0329 |
| +5.15 | 0.0384 | 0.0323 |
| +5.40 | 0.0381 | 0.0325 |
| +5.65 | 0.0376 | 0.0332 |
| +5.90 | 0.037 | 0.0331 |
| +6.15 | 0.0364 | 0.0324 |
| +6.40 | 0.0361 | 0.0316 |
| +6.65 | 0.0361 | 0.031 |
| +6.90 | 0.0362 | 0.0303 |
| +7.15 | 0.036 | 0.0296 |
| +7.40 | 0.0354 | 0.0297 |
| +7.65 | 0.0346 | 0.0308 |
| +7.90 | 0.034 | 0.0326 |
| +8.15 | 0.0338 | 0.0345 |
| +8.40 | 0.034 | 0.0359 |
| +8.65 | 0.0342 | 0.0364 |
| +8.90 | 0.0338 | 0.0364 |
| +9.15 | 0.0329 | 0.0368 |
| +9.40 | 0.032 | 0.0381 |
| +9.65 | 0.0314 | 0.0393 |
| +9.90 | 0.0314 | 0.0399 |
| +10.15 | 0.0318 | 0.0405 |
| +10.40 | 0.0321 | 0.0415 |
| +10.65 | 0.032 | 0.0419 |
| +10.90 | 0.0315 | 0.0414 |
| +11.15 | 0.031 | 0.0407 |
| +11.40 | 0.0311 | 0.0404 |
| +11.65 | 0.0319 | 0.0407 |
| +11.90 | 0.0328 | 0.0412 |
| +12.15 | 0.0332 | 0.041 |
| +12.40 | 0.0331 | 0.04 |
| +12.65 | 0.033 | 0.0389 |
| +12.90 | 0.0335 | 0.0379 |
| +13.15 | 0.0344 | 0.0361 |
| +13.40 | 0.0352 | 0.0338 |
| +13.65 | 0.0355 | 0.0325 |
| +13.90 | 0.0355 | 0.0328 |
| +14.15 | 0.0353 | 0.0335 |
| +14.40 | 0.0352 | 0.034 |
| +14.65 | 0.0352 | 0.0343 |
| +14.90 | 0.0352 | 0.0346 |
| +15.15 | 0.0349 | 0.034 |
| +15.40 | 0.0344 | 0.0319 |
| +15.65 | 0.0339 | 0.0286 |
| +15.90 | 0.0332 | 0.0252 |
| +16.15 | 0.0325 | 0.0227 |
| +16.40 | 0.0319 | 0.0218 |
| +16.65 | 0.0315 |  |

| Element | Phase | Fitted shift (eV) | The fit's uncertainty (eV) | Difference of image energies (eV) |
| --- | --- | --- | --- | --- |
| Cu | Zn4Cu5Si2 (F2) | -0.42 | 0.70 | none |
| Cu | Cu4Si | -0.42 | 0.59 | none |

| Element | Phase | Reference | Up to five most prominent maxima, in eV (height in Mb) | Misfit to the reference (%) | Shift that aligns them (eV) |
| --- | --- | --- | --- | --- | --- |
| Si | Zn4Cu5Si2 (F2) | Cu4Si | +3.9 (0.195), +12.3 (0.13) | 19.0 | shapes differ |
| Si | Cu4Si | Cu4Si | +1.8 (0.147), +6.0 (0.169), +9.8 (0.155), +12.6 (0.149) | the reference |  |
| Si | Si | Cu4Si | +1.5 (0.206), +7.4 (0.135), +9.5 (0.13), +12.4 (0.147), +17.0 (0.109) | 20.2 | shapes differ |
| Cu | Zn4Cu5Si2 (F2) | Zn8Cu5 | +8.4 (0.0394), +12.0 (0.0421) | 12.0 | -0.42 ± 0.70 |
| Cu | Zn8Cu5 | Zn8Cu5 | +2.4 (0.0404), +9.4 (0.0429), +11.5 (0.0479) | the reference |  |
| Cu | Cu4Si | Zn8Cu5 | +10.0 (0.0447) | 12.1 | -0.42 ± 0.59 |
| Zn | Zn4Cu5Si2 (F2) | Zn8Cu5 | +4.8 (0.0386), +13.7 (0.0355) | 16.3 | shapes differ |
| Zn | Zn8Cu5 | Zn8Cu5 | +0.6 (0.0257), +4.5 (0.0334), +10.6 (0.0419), +14.9 (0.0346) | the reference |  |

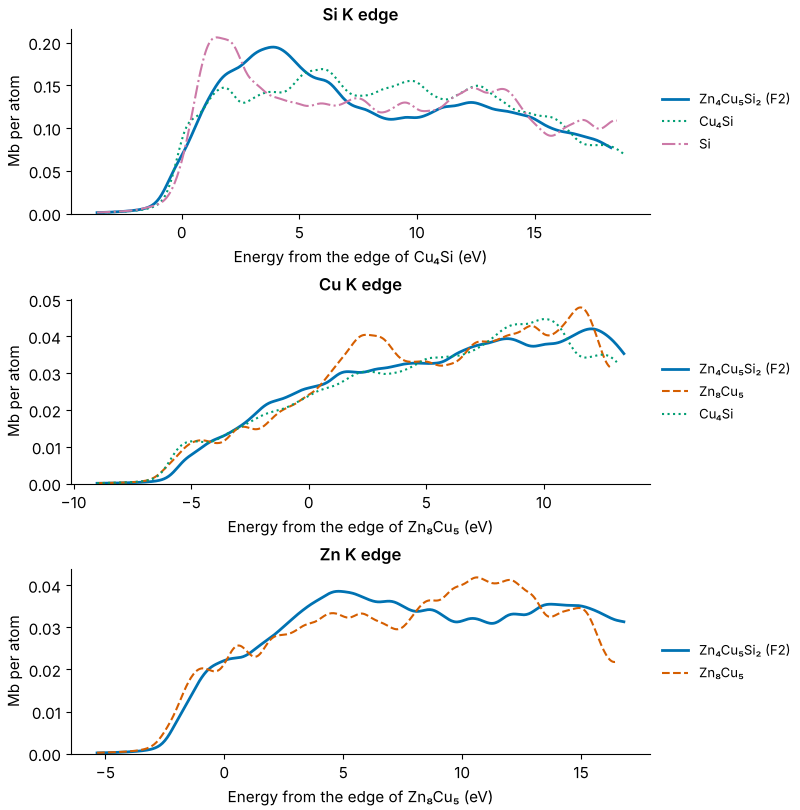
The K edges of a powder of Zn4Cu5Si2 (F2) and of its competing phases, with a whole core hole, in r²SCAN. Lines are broadened by a Gaussian of 0.7 eV and a Lorentzian of 0.4 eV. The hole's lifetime isn't included, and would blur a heavy element's edge much more.

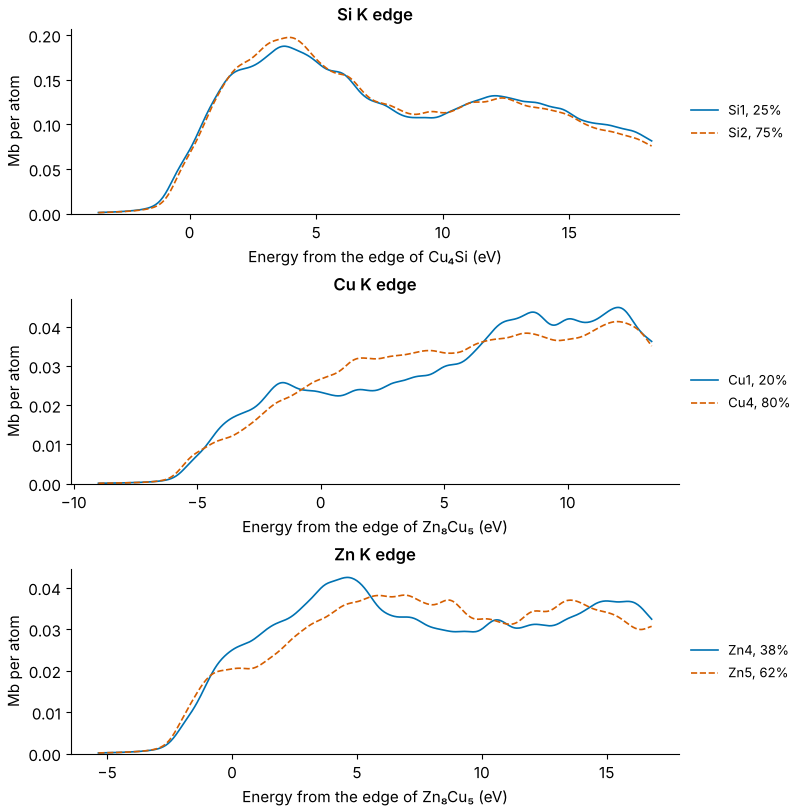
The K edges of single sites of Zn4Cu5Si2 (F2-1), each with the share of the element's atoms that it stands for.


Each is the whole time from the start to the converged result. Like runs can differ several times over from one machine to another.

```
```

Further known sources of error: a numerical error that none of the above covers; the limited number of empty bands.

## Surface energies, cleavage and equilibrium shape of Zn₄Cu₅Si₂, polymorph F2

### Set-up

The slabs are cut from polymorph F2, in its state F2-1, as DFT relaxed it. Miller indices refer to the conventional C2 cell with a = 17.109, b = 11.506 and c = 5.679 Å, α = 90.0°, β = 90.0° and γ = 90.0°.

A face's energy γ is what it costs to make a unit of its area, found from a slab with two faces: γ = (E_slab − N e_crystal)/2A, where the slab has N atoms and A is the area of one side. It sets which faces a crystal shows, where it cleaves, and how much small particles or thin films pay for their surface.

The many faces and cuts are ranked first in PET-MAD, an open machine-learned potential trained on r²SCAN, with the D3 dispersion correction added. The faces tried are the lattice's densest planes and those whose planes of atoms lie furthest apart. Each is cut between every two planes of atoms, through a plane whose atoms can be shared between the two sides, and along the path that breaks the weakest bonds, which needn't be flat. Every slab has the crystal's own composition. The lowest cuts are relaxed with their middle held, first in their own symmetry and then after a random shake of 0.1 Å.

### The ranking in PET-MAD

| Face | Spacing of lattice planes (Å) | Widest empty space between planes of atoms (Å) | Faces of its kind, with their opposites |
| --- | --- | --- | --- |
| (110) | 9.55 | 0.68 | 4 |
| (100) | 8.55 | 1.25 | 2 |
| (010) | 5.75 | 1.26 | 2 |
| (001) | 5.68 | 1.26 | 2 |
| (310) | 5.11 | 0.60 | 4 |
| (1 1 −1) | 4.88 | 0.28 | 4 |
| (111) | 4.88 | 0.34 | 4 |
| (2 0 −1) | 4.73 | 0.40 | 2 |
| (201) | 4.73 | 0.45 | 2 |
| (021) | 4.04 | 1.50 | 4 |
| (3 0 −1) | 2.01 | 1.28 | 2 |

(3 0 −1) gave no usable slab, being too large or rejected as below.

For the cuts that were relaxed the program returned the following, with energies in J/m². Each relaxation has at most 90 steps, and a shake is kept only if it gains over 0.02 J/m² and 4%. A result is rejected if an atom moves over 3 Å, atoms come too close, the slab swells by 2.4 Å or its surface energy falls below −0.03 J/m², which may also drop a real reconstruction. Broken bonds are counted for one surface cell, whose area is given. A bond's cutoff is put in the widest gap among that pair's distances in the crystal, between 1.15 and 1.4 times the shortest, which gives 3.28 Å for Cu–Cu, 3.02 Å for Cu–Si, 3.15 Å for Cu–Zn, 2.94 Å for Si–Zn and 3.42 Å for Zn–Zn.

| Face | Atoms | Area (Å²) | Like sides | Broken bonds | Largest move (Å) | As cut | Relaxed | Shaken |
| --- | --- | --- | --- | --- | --- | --- | --- | --- |
| (021) | 132 | 138.3 | no | 9 Si–Zn, 10 Zn–Zn, 28 Cu–Zn, 18 Cu–Cu, 12 Cu–Si | 0.39 | 1.609 | 1.531 | 1.530 |
| (021) | 132 | 138.3 | no | 10 Zn–Zn, 28 Cu–Zn, 11 Si–Zn, 18 Cu–Cu, 12 Cu–Si | 0.25 | 1.604 | 1.536 | 1.536 |
| (110) | 44 | 58.5 | no | 5 Si–Zn, 6 Zn–Zn, 12 Cu–Zn, 4 Cu–Si, 5 Cu–Cu | 0.48 | 1.628 | 1.542 | 1.542 |
| (201) | 176 | 236.4 | no | 52 Cu–Zn, 24 Cu–Cu, 20 Cu–Si, 24 Si–Zn, 20 Zn–Zn | 0.52 | 1.659 | 1.570 | 1.570 |
| (201) | 88 | 118.2 | no | 26 Cu–Zn, 12 Cu–Cu, 10 Cu–Si, 12 Si–Zn, 10 Zn–Zn | 0.53 | 1.659 | 1.570 | 1.570 |
| (2 0 −1) | 176 | 236.2 | no | 52 Cu–Zn, 24 Cu–Cu, 20 Cu–Si, 20 Si–Zn, 20 Zn–Zn | 0.55 | 1.680 | 1.574 | 1.574 |
| (2 0 −1) | 88 | 118.1 | no | 26 Cu–Zn, 12 Cu–Cu, 10 Cu–Si, 10 Si–Zn, 10 Zn–Zn | 0.55 | 1.680 | 1.577 | 1.577 |
| (110) | 88 | 117.1 | no | 14 Cu–Cu, 28 Cu–Zn, 12 Cu–Si, 12 Si–Zn, 8 Zn–Zn | 0.50 | 1.676 | 1.586 | 1.586 |
| (110) | 44 | 58.5 | no | 6 Si–Zn, 6 Cu–Si, 14 Cu–Zn, 4 Zn–Zn, 7 Cu–Cu | 0.45 | 1.674 | 1.587 | 1.587 |
| (110) | 88 | 117.1 | no | 14 Cu–Cu, 28 Cu–Zn, 12 Cu–Si, 12 Si–Zn, 8 Zn–Zn | 0.47 | 1.676 | 1.593 | 1.593 |
| (201) | 88 | 118.2 | no | 27 Cu–Zn, 13 Si–Zn, 9 Zn–Zn, 12 Cu–Cu, 10 Cu–Si | 0.49 | 1.689 | 1.595 | 1.595 |
| (1 1 −1) | 88 | 114.5 | no | 9 Si–Zn, 7 Zn–Zn, 29 Cu–Zn, 11 Cu–Si, 14 Cu–Cu | 1.67 | 1.817 | 1.627 | 1.627 |
| (2 0 −1) | 176 | 236.2 | yes | 28 Cu–Si, 60 Cu–Zn, 32 Cu–Cu, 12 Si–Zn, 16 Zn–Zn | 1.44 | 1.765 | 1.629 | 1.629 |
| (201) | 88 | 118.2 | no | 11 Si–Zn, 12 Cu–Si, 27 Cu–Zn, 9 Zn–Zn, 12 Cu–Cu | 0.60 | 1.751 | 1.635 | 1.635 |
| (1 1 −1) | 176 | 229.0 | no | 18 Si–Zn, 16 Zn–Zn, 56 Cu–Zn, 22 Cu–Si, 28 Cu–Cu | 1.70 | 1.807 | 1.639 | 1.639 |
| (201) | 176 | 236.4 | yes | 28 Cu–Si, 60 Cu–Zn, 32 Cu–Cu, 8 Si–Zn, 16 Zn–Zn | 0.59 | 1.771 | 1.649 | 1.649 |
| (1 1 −1) | 88 | 114.5 | no | 9 Si–Zn, 11 Cu–Si, 14 Cu–Cu, 27 Cu–Zn, 9 Zn–Zn | 0.57 | 1.797 | 1.655 | 1.655 |
| (310) | 88 | 109.4 | no | 12 Cu–Si, 10 Si–Zn, 20 Cu–Zn, 8 Zn–Zn, 12 Cu–Cu | 0.48 | 1.748 | 1.663 | 1.663 |
| (111) | 88 | 114.5 | no | 27 Cu–Zn, 8 Si–Zn, 9 Zn–Zn, 11 Cu–Si, 14 Cu–Cu | 0.49 | 1.784 | 1.663 | 1.663 |
| (1 1 −1) | 88 | 114.5 | no | 27 Cu–Zn, 8 Si–Zn, 10 Zn–Zn, 15 Cu–Cu, 11 Cu–Si | 0.47 | 1.777 | 1.664 | 1.664 |
| (310) | 88 | 109.4 | no | 11 Si–Zn, 9 Zn–Zn, 25 Cu–Zn, 9 Cu–Si, 11 Cu–Cu | 0.42 | 1.760 | 1.666 | 1.666 |
| (100) | 88 | 65.3 | no | 8 Cu–Si, 8 Cu–Zn, 5 Cu–Cu, 8 Si–Zn, 4 Zn–Zn | 0.73 | 1.833 | 1.674 | 1.674 |
| (100) | 88 | 65.3 | no | 8 Cu–Zn, 4 Cu–Cu, 8 Cu–Si, 8 Si–Zn, 4 Zn–Zn | 0.79 | 1.817 | 1.674 | 1.674 |
| (111) | 176 | 229.1 | no | 16 Si–Zn, 24 Cu–Si, 54 Cu–Zn, 18 Zn–Zn, 28 Cu–Cu | 0.86 | 1.828 | 1.685 | 1.685 |
| (310) | 176 | 218.8 | no | 24 Cu–Cu, 62 Cu–Zn, 14 Cu–Si, 18 Si–Zn, 18 Zn–Zn | 0.64 | 1.811 | 1.690 | 1.690 |
| (310) | 88 | 109.4 | no | 12 Cu–Cu, 31 Cu–Zn, 7 Cu–Si, 9 Si–Zn, 9 Zn–Zn | 0.64 | 1.811 | 1.690 | 1.690 |
| (310) | 88 | 109.4 | no | 11 Cu–Cu, 27 Cu–Zn, 11 Cu–Si, 9 Si–Zn, 9 Zn–Zn | 0.45 | 1.800 | 1.692 | 1.692 |
| (111) | 176 | 229.1 | no | 55 Cu–Zn, 19 Si–Zn, 17 Zn–Zn, 21 Cu–Si, 28 Cu–Cu | 0.63 | 1.828 | 1.697 | 1.697 |
| (111) | 176 | 229.1 | no | 55 Cu–Zn, 19 Si–Zn, 17 Zn–Zn, 21 Cu–Si, 28 Cu–Cu | 0.66 | 1.829 | 1.697 | 1.697 |
| (310) | 88 | 109.4 | no | 14 Si–Zn, 8 Zn–Zn, 20 Cu–Zn, 12 Cu–Si, 10 Cu–Cu | 0.57 | 1.794 | 1.704 | 1.704 |
| (100) | 88 | 65.3 | no | 7 Cu–Cu, 8 Cu–Zn, 8 Cu–Si, 8 Si–Zn, 4 Zn–Zn | 0.36 | 1.904 | 1.725 | 1.725 |
| (100) | 88 | 65.3 | no | 8 Cu–Si, 8 Cu–Zn, 8 Cu–Cu, 8 Si–Zn, 4 Zn–Zn | 0.34 | 1.930 | 1.760 | 1.760 |
| (001) | 88 | 98.4 | no | 14 Cu–Cu, 26 Cu–Zn, 10 Cu–Si, 8 Si–Zn, 6 Zn–Zn | 0.65 | 1.959 | 1.776 | 1.775 |
| (010) | 88 | 97.2 | no | 11 Cu–Cu, 26 Cu–Zn, 10 Cu–Si, 6 Zn–Zn, 8 Si–Zn | 0.52 | 1.923 | 1.786 | 1.786 |
| (001) | 88 | 98.4 | no | 9 Cu–Cu, 26 Cu–Zn, 10 Cu–Si, 8 Si–Zn, 6 Zn–Zn | 0.47 | 1.910 | 1.796 | 1.796 |
| (001) | 88 | 98.4 | no | 12 Cu–Cu, 26 Cu–Zn, 10 Cu–Si, 8 Si–Zn, 6 Zn–Zn | 0.44 | 1.945 | 1.801 | 1.801 |
| (010) | 88 | 97.2 | no | 26 Cu–Zn, 10 Cu–Si, 9 Cu–Cu, 6 Zn–Zn, 8 Si–Zn | 0.38 | 1.900 | 1.806 | 1.806 |
| (010) | 88 | 97.2 | no | 12 Cu–Cu, 26 Cu–Zn, 10 Cu–Si, 6 Zn–Zn, 8 Si–Zn | 0.40 | 1.934 | 1.813 | 1.813 |
| (010) | 88 | 97.2 | no | 6 Zn–Zn, 26 Cu–Zn, 8 Si–Zn, 10 Cu–Si, 9 Cu–Cu | 0.25 | 1.912 | 1.815 | 1.815 |
| (001) | 176 | 196.9 | no | 18 Si–Zn, 12 Zn–Zn, 54 Cu–Zn, 18 Cu–Cu, 20 Cu–Si | 0.77 | 1.945 | 1.823 | 1.823 |
| (001) | 88 | 98.4 | no | 26 Cu–Zn, 13 Cu–Cu, 10 Cu–Si, 8 Si–Zn, 6 Zn–Zn | 0.48 | 1.975 | 1.832 | 1.832 |
| (100) | 88 | 65.3 | yes | 8 Zn–Zn, 32 Cu–Zn, 2 Si–Zn, 6 Cu–Cu | 0.22 | 2.027 | 1.962 | 1.962 |

A face's best cut is its lowest, though a tie within 5% goes to one with like sides, and then to the one with fewest atoms.

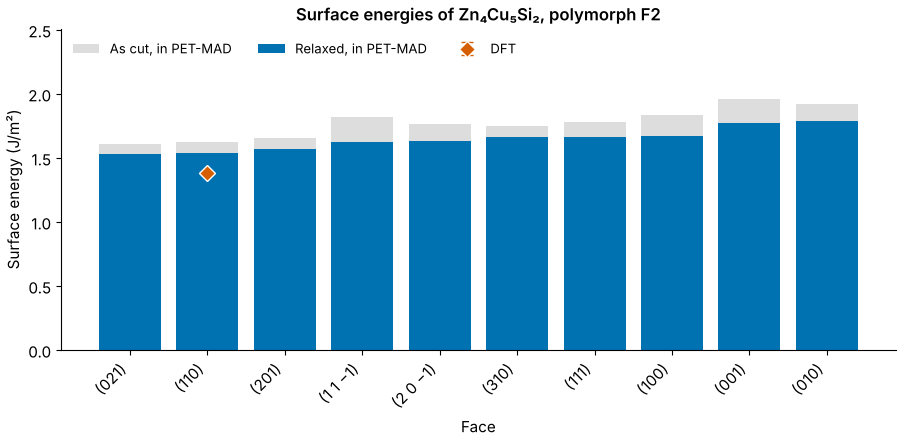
The energy of each face's best cut, before and after relaxing in PET-MAD, and in DFT for the faces that were run there, with their numerical errors where those are larger than the markers.

### The equilibrium shape

By Wulff's construction, the shape of least surface energy for its volume has each face at a distance from the centre in proportion to its γ. A face whose plane lies outside the others' doesn't appear. Where a slab's sides differ, both get their mean energy.

| Face | γ (J/m²) | Share of the area |
| --- | --- | --- |
| (021) | 1.531 | 21% |
| (110) | 1.542 | 26% |
| (201) | 1.570 | 12% |
| (1 1 −1) | 1.627 | 9% |
| (2 0 −1) | 1.629 | 8% |
| (310) | 1.663 | 12% |
| (111) | 1.663 | 4% |
| (100) | 1.674 | 6% |
| (001) | 1.776 | 1% |
| (010) | 1.786 | 1% |

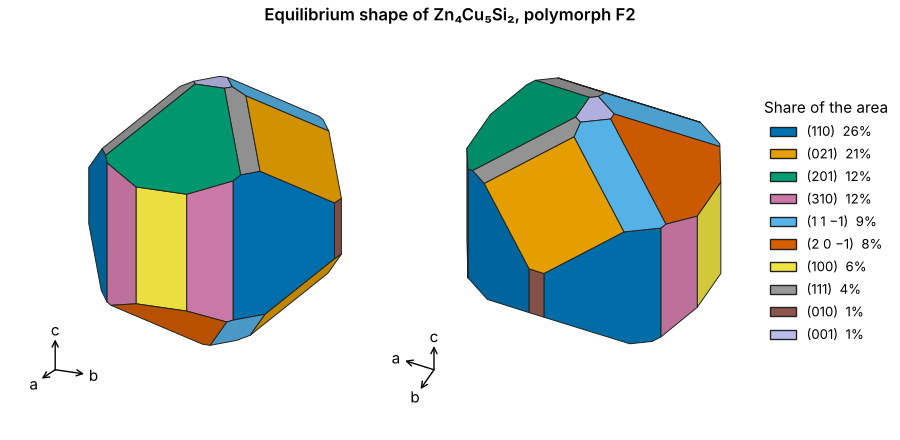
The equilibrium shape by Wulff's construction from PET-MAD's surface energies, seen from two directions. Faces that symmetry makes equal share a colour with their opposites, and the arrows are the cell's edges. It lacks (3 0 −1), which gave no usable slab.

The mean over the area is Σ share × γ = 1.590 J/m², and the faces' spread about it is 4% of that. With the distances in units of γ, the shape has an area of 38.06 and a volume of 20.17, so its shape factor A/V^(2/3) is 5.14, against (36π)^(1/3) = 4.84 for a sphere. The crystal has 12.70 Å³ an atom, so a particle whose volume is that of a cube of side L has a surface energy per atom of 99.24 meV/Å² × 5.14 × 12.70 Å³/L, which is 130 meV for 5 nm, 32 meV for 20 nm and 6 meV for 100 nm.

### Slabs in DFT

The face (110) is calculated in r²SCAN+rVV10, in VASP with a 600 eV cutoff. As it is calculated here, without spin or U, the crystal is a metal, so its levels are smeared by a Gaussian of 0.1 eV, and the energies used are energy(sigma->0). Each run starts from PET-MAD's slab. After each DFT point, the next geometry is the least of PET-MAD's energy with its slope corrected to DFT's forces, within 0.2 Å.

#### The (110) face

The slab has 44 atoms in 1 repeat of the crystal, and as cut is 8.9 Å thick between its outermost atoms, with 14.1 Å of vacuum. Its surface cell is 5.679 by 10.309 Å at 90.0°, with an area of 58.55 Å², and its k-mesh is 6×4×1. The cut breaks 5 Si–Zn bonds, 6 Zn–Zn bonds, 12 Cu–Zn bonds, 4 Cu–Si bonds and 5 Cu–Cu bonds in each surface cell. Its two sides differ, so a dipole correction is applied, and the energy is the mean of the two. The 19 atoms nearest the middle are held.

The crystal itself is calculated first, in a cell with the same surface vectors and a 6×4×4 mesh, so that errors of the mesh cancel. VASP printed:

```
  FREE ENERGIE OF THE ION-ELECTRON SYSTEM (eV)
  ---------------------------------------------------
  free  energy   TOTEN  =      -418.53976166 eV

  energy  without entropy=     -418.50176639  energy(sigma->0) =     -418.52076402

 POSITION                                       TOTAL-FORCE (eV/Angst)
 -----------------------------------------------------------------------------------
      4.31596     -1.82358      9.20850        -0.007275      0.018620     -0.002581
      1.42010      3.58184      1.96882         0.005939      0.023291     -0.010376
      4.30226     -1.06990      5.26254        -0.022719     -0.017771      0.001249
      1.36967      7.62950      2.95506         0.004470     -0.040901      0.010607
      4.30940      5.31272      4.51315        -0.004470      0.025249     -0.033881
      1.38138      6.84271      6.87426         0.022719      0.007859     -0.015987
      4.25896      5.92582      0.39244        -0.005939     -0.018394      0.017658
      1.37227      0.47240      7.66440         0.007275     -0.009413      0.016271
      2.84412     -1.46926      7.25632         0.000000     -0.000177     -0.000263
      2.83953      7.28768      4.94831         0.000000      0.001659      0.002466
      2.75903     -0.77279      3.45426        -0.004783     -0.003117      0.010479
      2.85485      0.72210      5.83743         0.000907     -0.009816      0.004108
      2.90759      3.47823      3.82519         0.005449      0.004119     -0.006496
      2.82419      1.65072      1.55182        -0.001747      0.004479     -0.006243
      0.01374      1.57286      1.66888         0.004279     -0.012308      0.010304
      5.61317      3.36720      3.83760        -0.010218     -0.014615      0.005346
      5.65744      0.87829      5.76574        -0.002040      0.014580     -0.013141
      0.06757     -0.63018      3.31874         0.006760      0.010243     -0.002171
      2.83953      5.62446      2.47520         0.000000     -0.000603     -0.000897
     -0.00000      5.59259      2.42782         0.000000     -0.008120     -0.012074
      2.85945      2.37996      7.99453         0.001747     -0.007471      0.001794
      2.77147      7.68419      0.99658        -0.005449     -0.007570      0.001365
      2.82880      6.69933      8.75075        -0.000907      0.007506     -0.007542
      2.92461      5.05591      6.46746         0.004783      0.010881      0.001065
      5.61608      4.87662      6.54843        -0.006760     -0.005873      0.008668
      0.02621      6.57402      8.86836         0.002040     -0.017669      0.008547
      0.06589      7.73756      0.89843         0.010218      0.010463     -0.011519
      5.66991      2.51774      7.96657        -0.004279      0.014185     -0.007513
      1.08233     -1.33868      5.47434         0.012819      0.010071     -0.005651
      4.37605      7.64044      3.02960        -0.008221      0.004574     -0.014771
      4.25706      3.67867      1.59035        -0.001929      0.000069      0.021271
      1.24453     -1.47709      9.19534         0.002797     -0.005917      0.015366
      4.18550      1.29629      3.70903         0.006792      0.017960     -0.016812
      1.48926     -0.47480      1.26460        -0.003116      0.013981     -0.006008
      4.20575     -0.47172      1.29135         0.007047     -0.019500      0.022619
      1.48661      1.38045      3.73865        -0.003910     -0.011968      0.000085
      1.42200      5.53878      0.33938         0.001929      0.019674      0.008086
      4.44370      0.32954      7.98034        -0.002797      0.016463      0.000315
      4.60132      7.14024      6.70520        -0.012819     -0.009031      0.007196
      1.30301      5.37762      4.55140         0.008221     -0.015405     -0.001334
      4.19704      4.50723      8.56895         0.003910      0.004592     -0.011052
      1.47790      2.93917      5.93059        -0.007047      0.028303     -0.009530
      4.19438      2.91556      5.91765         0.003116     -0.010837      0.010682
      1.49815      4.51154      8.47984        -0.006792     -0.022344      0.010294
 -----------------------------------------------------------------------------------
    total drift:                               -0.000142      0.016029      0.023858
```

Its 44 atoms have −418.5208 eV, or −9.51184 eV each, and its largest force is 0.042 eV/Å. Those leftover forces are taken off the slab's, and the work that they do is added back to its energy, so that only the face moves the atoms.

The slab's point 1:

```
       N       E                     dE             d eps       ncg     rms          rms(c)
DAV:   1    -0.409111246840E+03   -0.40911E+03   -0.11159E+01 14235   0.267E+01    0.926E+00
DAV:   2    -0.408418058231E+03    0.69319E+00   -0.26669E+00 11430   0.262E+01    0.516E+00
DAV:   3    -0.408389082471E+03    0.28976E-01   -0.13080E+00 11775   0.157E+01    0.333E+00
DAV:   4    -0.408404961392E+03   -0.15879E-01   -0.54952E-01 12915   0.908E+00    0.248E+00
DAV:   5    -0.408418522847E+03   -0.13561E-01   -0.14968E-01 12255   0.656E+00    0.170E+00
DAV:   6    -0.408415867882E+03    0.26550E-02   -0.82358E-02 12405   0.359E+00    0.590E-01
DAV:   7    -0.408411439922E+03    0.44280E-02   -0.15787E-02 11940   0.228E+00    0.431E-01
DAV:   8    -0.408410553871E+03    0.88605E-03   -0.94245E-03 12555   0.915E-01    0.215E-01
DAV:   9    -0.408410379294E+03    0.17458E-03   -0.11331E-03 12480   0.409E-01    0.130E-01
DAV:  10    -0.408410687674E+03   -0.30838E-03   -0.50821E-04 11655   0.226E-01    0.100E-01
DAV:  11    -0.408410879995E+03   -0.19232E-03   -0.25259E-04 12600   0.166E-01    0.294E-02
DAV:  12    -0.408410961178E+03   -0.81183E-04   -0.66380E-05  8325   0.972E-02    0.218E-02
DAV:  13    -0.408411071821E+03   -0.11064E-03   -0.32929E-05  6690   0.458E-02    0.161E-02
DAV:  14    -0.408411225231E+03   -0.15341E-03   -0.33468E-05  6495   0.407E-02    0.956E-03
DAV:  15    -0.408411362668E+03   -0.13744E-03   -0.42073E-05  6690   0.417E-02    0.716E-03
DAV:  16    -0.408411470306E+03   -0.10764E-03   -0.30445E-05  6405   0.267E-02    0.658E-03
DAV:  17    -0.408411497495E+03   -0.27189E-04   -0.95507E-06  6345   0.320E-02    0.518E-03
DAV:  18    -0.408411615353E+03   -0.11786E-03   -0.75368E-05  7290   0.349E-02    0.498E-03
DAV:  19    -0.408411621475E+03   -0.61219E-05   -0.14389E-05  6690   0.210E-02
   1 F= -.40841162E+03 E0= -.40837726E+03  d E =-.687183E-01

  FREE ENERGIE OF THE ION-ELECTRON SYSTEM (eV)
  ---------------------------------------------------
  free  energy   TOTEN  =      -408.41162148 eV

  energy  without entropy=     -408.34290319  energy(sigma->0) =     -408.37726233

 dipolmoment           0.000000      0.000000      0.002321 electrons x Angstroem

 POSITION                                       TOTAL-FORCE (eV/Angst)
 -----------------------------------------------------------------------------------
      4.22222      6.07507      7.16598         0.018562     -0.079478      0.121358
      1.41385      3.60571      8.55357         0.007159      0.197171     -0.050783
      1.36967      7.62950      9.68568        -0.041764      0.116268     -0.128146
      4.30940      5.31272     11.24377         0.012737     -0.035478      0.130306
      4.29768      9.23923     11.99316        -0.004634      0.088339     -0.002634
      1.38588      6.79927     13.60844         0.016186      0.104281      0.064470
      1.40319      0.56492     14.51890         0.043675     -0.127641     -0.003585
      4.25924      8.35431     15.90577        -0.034726      0.002696     -0.045046
      5.66720      7.89932      7.67642        -0.021345     -0.050592     -0.047856
      2.83405      7.90727      7.77141         0.029019     -0.105878      0.015180
      2.81994      1.70533      8.36248         0.047865      0.006244     -0.006507
      5.67582      1.66765      8.44244        -0.020113     -0.030351      0.037230
      5.66030      5.58831      9.20363        -0.015285      0.039852      0.051132
      2.86754      5.65714      9.29324         0.016870      0.099000      0.102536
      0.06299      9.67895     10.04936         0.088095      0.019558     -0.151843
      2.75445      9.53634     10.18488        -0.092827     -0.006773      0.057317
      2.90759      3.47823     10.55581        -0.199356      0.000555     -0.268394
      5.61317      3.36720     10.56822         0.160049      0.026759     -0.152116
      2.83953      7.28768     11.67893         0.001061     -0.081939     -0.165442
      5.65744      0.87829     12.49636         0.153844     -0.064199      0.065109
      2.85485      0.72210     12.56805        -0.194406     -0.054570      0.117116
      2.92461      5.05591     13.19808         0.075457     -0.158215      0.017664
      5.61608      4.87662     13.27905        -0.080102     -0.096970      0.165255
      2.84816      8.85647     13.96737        -0.023874     -0.010825     -0.013374
      5.66496      2.48826     14.65214        -0.038476      0.032440     -0.034677
      2.87136      2.39288     14.72463         0.004041     -0.006434     -0.016507
      2.88713      6.56357     15.40183         0.033060      0.084104     -0.081390
      5.58875      6.40663     15.52090        -0.024218      0.008697      0.013960
      1.46486      5.91547      7.18248        -0.010087     -0.051695      0.060659
      1.44317      9.96836      7.88604         0.022206      0.081393      0.005820
      4.22116     10.00163      7.95039        -0.015648     -0.003730     -0.048067
      4.25013      3.72085      8.16749        -0.015922     -0.052181     -0.147947
      4.37605      7.64044      9.76022         0.025466      0.004980     -0.028087
      4.18550      1.29629     10.43965         0.030138      0.040569      0.074803
      1.48661      1.38045     10.46927        -0.072313     -0.031554      0.013141
      1.30301      5.37762     11.28202         0.021692     -0.120958     -0.082030
      1.07774      8.97045     12.20496         0.036323      0.077494      0.195777
      4.19438      2.91556     12.64827        -0.022426     -0.039878     -0.031820
      1.47790      2.93917     12.66121         0.016561      0.027671      0.046380
      4.61170      7.17897     13.40977         0.018367      0.006191      0.013654
      4.42254      0.33461     14.82014        -0.037692      0.112137      0.130149
      1.47470      4.42237     15.33280         0.037417     -0.025313     -0.067226
      4.19049      4.36540     15.38219        -0.015446     -0.012273      0.060380
      0.99045      8.63693     15.56619         0.064808      0.070528      0.014082
 -----------------------------------------------------------------------------------
    total drift:                                0.008068     -0.016020     -0.012538
```

The slab's point 2, which is its lowest:

```
       N       E                     dE             d eps       ncg     rms          rms(c)
DAV:   1    -0.406546912877E+03   -0.40655E+03   -0.58124E+02 10500   0.736E+01    0.407E+00
DAV:   2    -0.408415822599E+03   -0.18689E+01   -0.15483E+01 12060   0.159E+01    0.197E+00
DAV:   3    -0.408445560182E+03   -0.29738E-01   -0.48007E-01 12495   0.511E+00    0.582E-01
DAV:   4    -0.408450832626E+03   -0.52724E-02   -0.42687E-02 12510   0.132E+00    0.645E-01
DAV:   5    -0.408452290254E+03   -0.14576E-02   -0.61103E-03 12270   0.551E-01    0.475E-01
DAV:   6    -0.408454936371E+03   -0.26461E-02   -0.46719E-03 12540   0.542E-01    0.203E-01
DAV:   7    -0.408455495459E+03   -0.55909E-03   -0.13806E-03 12885   0.267E-01    0.828E-02
DAV:   8    -0.408455573068E+03   -0.77609E-04   -0.32261E-04 12045   0.185E-01    0.563E-02
DAV:   9    -0.408455626186E+03   -0.53118E-04   -0.14315E-04 10905   0.974E-02    0.275E-02
DAV:  10    -0.408455656120E+03   -0.29934E-04   -0.40914E-05  7680   0.627E-02    0.189E-02
DAV:  11    -0.408455694558E+03   -0.38438E-04   -0.23000E-05  6285   0.407E-02    0.130E-02
DAV:  12    -0.408455715712E+03   -0.21153E-04   -0.10497E-05  5730   0.294E-02    0.785E-03
DAV:  13    -0.408455729553E+03   -0.13842E-04   -0.69600E-06  5580   0.310E-02    0.576E-03
DAV:  14    -0.408455743518E+03   -0.13965E-04   -0.69753E-06  5625   0.211E-02    0.377E-03
DAV:  15    -0.408455750824E+03   -0.73055E-05   -0.53686E-06  5745   0.175E-02
   1 F= -.40845575E+03 E0= -.40842429E+03  d E =-.629121E-01

  FREE ENERGIE OF THE ION-ELECTRON SYSTEM (eV)
  ---------------------------------------------------
  free  energy   TOTEN  =      -408.45575082 eV

  energy  without entropy=     -408.39283869  energy(sigma->0) =     -408.42429476

 dipolmoment           0.000000      0.000000     -0.003869 electrons x Angstroem

 POSITION                                       TOTAL-FORCE (eV/Angst)
 -----------------------------------------------------------------------------------
      4.22470      6.04727      7.19136         0.007278     -0.019061      0.013275
      1.41710      3.62182      8.54905         0.004521      0.020274      0.005524
      1.36967      7.62950      9.68568        -0.083607      0.131279     -0.149778
      4.30940      5.31272     11.24377         0.045160     -0.082118      0.281232
      4.29768      9.23923     11.99316         0.015578      0.147841     -0.044012
      1.39130      6.81661     13.62252         0.013962      0.013472     -0.016100
      1.40648      0.56681     14.51565         0.008930     -0.002347     -0.005947
      4.27737      8.38548     15.89787        -0.000474      0.030789     -0.020475
      5.67062      7.87265      7.66601         0.001179      0.004715     -0.011450
      2.83314      7.87545      7.76815         0.007222     -0.018514      0.003589
      2.83340      1.71072      8.36583        -0.000871      0.001571     -0.012039
      5.67070      1.66443      8.44979         0.005376     -0.010309      0.006423
      5.63782      5.58509      9.22980        -0.006770     -0.000490      0.003823
      2.88224      5.67873      9.33562        -0.003007     -0.000999      0.004521
      0.06299      9.67895     10.04936         0.073994      0.015014     -0.189911
      2.75445      9.53634     10.18488        -0.081613     -0.007933      0.047519
      2.90759      3.47823     10.55581        -0.190243     -0.004416     -0.323302
      5.61317      3.36720     10.56822         0.159169      0.007941     -0.191646
      2.83953      7.28768     11.67893        -0.005124     -0.081995     -0.137883
      5.65744      0.87829     12.49636         0.136020     -0.066986      0.113548
      2.85485      0.72210     12.56805        -0.170932     -0.030694      0.115135
      2.92461      5.05591     13.19808         0.093917     -0.109353      0.027386
      5.61608      4.87662     13.27905        -0.090623     -0.043997      0.183939
      2.86478      8.87250     13.95862         0.002010     -0.011203     -0.009595
      5.66509      2.50440     14.64684        -0.009359      0.010536     -0.000185
      2.86617      2.41337     14.72236         0.010798     -0.011384      0.001714
      2.91720      6.59799     15.38052         0.006888      0.015207     -0.011938
      5.58436      6.43400     15.52325         0.003289     -0.015145      0.000871
      1.46737      5.86882      7.22283        -0.006776      0.008114     -0.002891
      1.45414      9.96954      7.89245        -0.004292      0.011990     -0.007287
      4.21851      9.99043      7.92218         0.005599     -0.009828      0.033782
      4.25671      3.69841      8.05769        -0.005139      0.011863      0.003822
      4.37605      7.64044      9.76022         0.079950      0.130140     -0.020240
      4.18550      1.29629     10.43965         0.028753      0.030914      0.104191
      1.48661      1.38045     10.46927        -0.060096     -0.024843     -0.014853
      1.30301      5.37762     11.28202         0.010480     -0.123707     -0.021696
      1.07774      8.97045     12.20496         0.038595      0.086173      0.210132
      4.19438      2.91556     12.64827        -0.017445     -0.038735     -0.058659
      1.47790      2.93917     12.66121         0.015057      0.027377      0.031615
      4.62978      7.18900     13.39530        -0.013995     -0.005927      0.022494
      4.39479      0.39423     14.91319        -0.013609      0.033576      0.020369
      1.48793      4.45027     15.29928        -0.010085     -0.006631      0.016776
      4.19483      4.37849     15.40870         0.003721     -0.006845     -0.024445
      1.02867      8.65822     15.58418        -0.003381     -0.005328      0.022655
 -----------------------------------------------------------------------------------
    total drift:                               -0.007279     -0.001108      0.013553
```

For each point the relaxation's driver returned the following. Its force is the largest on a free atom, after the crystal's are taken off.

| Point | Energy (eV) | Work added back (eV) | Largest force (eV/Å) | Surface energy (J/m²) | Expected further fall (J/m²) | Electronic cycles |
| --- | --- | --- | --- | --- | --- | --- |
| 1 | −408.3773 | −0.0032 | 0.180 | 1.3875 | 0.0058 | 19 |
| 2 | −408.4243 | −0.0047 | 0.030 | 1.3809 | 0.0001 | 15 |

At the lowest point, γ = (E_slab + W − N e_crystal)/2A = (−408.4243 + (−0.0047) − 44 × (−9.51184))/(2 × 58.55) = 0.08619 eV/Å², or 1.381 J/m². PET-MAD gave 1.542. The largest force on a held atom is 0.38 eV/Å. The relaxation ends here, since the forces on free atoms are under 0.04 eV/Å.

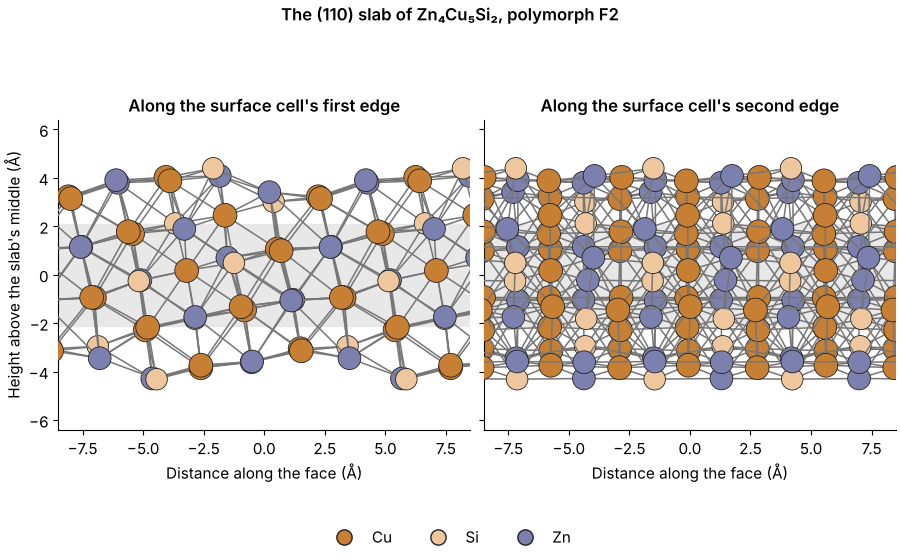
The (110) slab at its lowest point in DFT, seen edge on from two directions, with vacuum above and below. The grey band spans the atoms that were held where the crystal has them.

To test the thickness, the same cut is relaxed in PET-MAD with more repeats and a deeper skin of free atoms, in the cut's own symmetry. It returned:

| Atoms | Thickness (Å) | Energy (eV) | Crystal's energy per atom (eV) | γ (J/m²) |
| --- | --- | --- | --- | --- |
| 44 | 8.87 | −158.1274 | −3.849924 | 1.5420 |
| 88 | 18.42 | −327.5575 | −3.849924 | 1.5374 |
| 132 | 27.96 | −496.9728 | −3.849924 | 1.5348 |

To test the mesh, the first point is run again on 8×5×1, with the crystal on 8×5×5. The crystal's energy and then the slab's:

```
  FREE ENERGIE OF THE ION-ELECTRON SYSTEM (eV)
  ---------------------------------------------------
  free  energy   TOTEN  =      -418.52785236 eV

  energy  without entropy=     -418.48395712  energy(sigma->0) =     -418.50590474

  FREE ENERGIE OF THE ION-ELECTRON SYSTEM (eV)
  ---------------------------------------------------
  free  energy   TOTEN  =      -408.43975826 eV

  energy  without entropy=     -408.37743170  energy(sigma->0) =     -408.40859498
```

With −0.0057 eV of work added back, they give 1.3808 J/m² against 1.3875, a change of −0.0067.

Once relaxed it has Si, Zn and Cu outermost. The atom that moved most is Zn 44, by 0.44 Å. The atoms are numbered in the order of VASP's output. In the table x and y lie in the face and z is the height above the slab's middle, all in Å. The move is from the atom's place in the crystal, and a positive outward move is away from the middle. Neighbours are counted out to the bonds' cutoffs.

| Atom | x | y | z | Move | Outward | Neighbours in the crystal, as cut and relaxed |
| --- | --- | --- | --- | --- | --- | --- |
| Si 1 | 4.225 | 6.047 | −4.313 | 0.143 | −0.068 | 11, 7, 7 |
| Si 2 | 1.417 | 3.622 | −2.956 | 0.156 | +0.150 | 11, 10, 9 |
| Si 3 | 1.370 | 7.630 | −1.819 | held |  | 11, 11, 10 |
| Si 4 | 4.309 | 5.313 | −0.261 | held |  | 11, 11, 11 |
| Si 5 | 4.298 | 9.239 | 0.489 | held |  | 10, 10, 10 |
| Si 6 | 1.391 | 6.817 | 2.118 | 0.033 | +0.018 | 10, 10, 11 |
| Si 7 | 1.406 | 0.567 | 3.011 | 0.157 | +0.121 | 9, 8, 7 |
| Si 8 | 4.277 | 8.385 | 4.393 | 0.113 | −0.041 | 9, 6, 6 |
| Cu 9 | −0.008 | 7.873 | −3.839 | 0.159 | −0.037 | 14, 10, 10 |
| Cu 10 | 2.833 | 7.875 | −3.736 | 0.205 | −0.041 | 13, 10, 10 |
| Cu 11 | 2.833 | 1.711 | −3.139 | 0.103 | −0.083 | 13, 10, 10 |
| Cu 12 | −0.008 | 1.664 | −3.055 | 0.107 | −0.050 | 13, 10, 10 |
| Cu 13 | −0.041 | 5.585 | −2.275 | 0.083 | −0.071 | 12, 12, 12 |
| Cu 14 | 2.882 | 5.679 | −2.169 | 0.147 | −0.130 | 13, 13, 13 |
| Cu 15 | 0.063 | 9.679 | −1.455 | held |  | 13, 13, 13 |
| Cu 16 | 2.754 | 9.536 | −1.320 | held |  | 14, 14, 14 |
| Cu 17 | 2.908 | 3.478 | −0.949 | held |  | 13, 13, 13 |
| Cu 18 | 5.613 | 3.367 | −0.936 | held |  | 14, 14, 14 |
| Cu 19 | 2.840 | 7.288 | 0.174 | held |  | 12, 12, 12 |
| Cu 20 | 5.657 | 0.878 | 0.992 | held |  | 13, 13, 13 |
| Cu 21 | 2.855 | 0.722 | 1.063 | held |  | 13, 13, 13 |
| Cu 22 | 2.925 | 5.056 | 1.694 | held |  | 14, 14, 14 |
| Cu 23 | 5.616 | 4.877 | 1.774 | held |  | 13, 13, 13 |
| Cu 24 | 2.865 | 8.873 | 2.454 | 0.050 | −0.028 | 11, 11, 11 |
| Cu 25 | 5.665 | 2.504 | 3.142 | 0.052 | −0.050 | 13, 10, 10 |
| Cu 26 | 2.866 | 2.413 | 3.218 | 0.034 | −0.003 | 13, 10, 10 |
| Cu 27 | 2.917 | 6.598 | 3.876 | 0.168 | −0.101 | 13, 10, 10 |
| Cu 28 | −0.095 | 6.434 | 4.019 | 0.200 | −0.076 | 13, 9, 9 |
| Zn 29 | 1.467 | 5.869 | −4.282 | 0.367 | −0.153 | 12, 7, 7 |
| Zn 30 | 1.454 | 9.970 | −3.612 | 0.173 | +0.103 | 14, 10, 9 |
| Zn 31 | 4.219 | 9.990 | −3.582 | 0.183 | +0.100 | 13, 10, 10 |
| Zn 32 | 4.257 | 3.698 | −3.447 | 0.264 | +0.263 | 12, 10, 10 |
| Zn 33 | 4.376 | 7.640 | −1.744 | held |  | 11, 11, 11 |
| Zn 34 | 4.186 | 1.296 | −1.065 | held |  | 14, 14, 14 |
| Zn 35 | 1.487 | 1.380 | −1.035 | held |  | 14, 14, 13 |
| Zn 36 | 1.303 | 5.378 | −0.223 | held |  | 11, 11, 11 |
| Zn 37 | 1.078 | 8.970 | 0.700 | held |  | 12, 12, 12 |
| Zn 38 | 4.194 | 2.916 | 1.144 | held |  | 14, 14, 14 |
| Zn 39 | 1.478 | 2.939 | 1.157 | held |  | 13, 13, 13 |
| Zn 40 | 4.630 | 7.189 | 1.891 | 0.069 | −0.041 | 12, 12, 12 |
| Zn 41 | 4.395 | 0.394 | 3.409 | 0.218 | +0.202 | 11, 9, 9 |
| Zn 42 | 1.488 | 4.450 | 3.795 | 0.108 | +0.089 | 14, 10, 10 |
| Zn 43 | 4.195 | 4.378 | 3.904 | 0.169 | +0.109 | 14, 10, 9 |
| Zn 44 | 1.029 | 8.658 | 4.080 | 0.438 | −0.342 | 11, 6, 9 |

These are the cut slab's bonds that have an atom within 2 Å of the outermost ones, with the same pairs of atoms after relaxing.

| Bond | Count | Mean and range as cut (Å) | Relaxed (Å) |
| --- | --- | --- | --- |
| Cu–Cu | 25 | 2.826 (2.54 to 3.10) | 2.808 (2.57 to 3.08) |
| Cu–Si | 24 | 2.440 (2.37 to 2.54) | 2.453 (2.30 to 2.65) |
| Cu–Zn | 56 | 2.564 (2.48 to 2.74) | 2.570 (2.45 to 2.87) |
| Si–Zn | 15 | 2.729 (2.48 to 2.87) | 2.759 (2.47 to 3.01) |
| Zn–Zn | 13 | 3.031 (2.70 to 3.32) | 3.079 (2.71 to 3.48) |

The surface stress f is the face's pull on the crystal along it. VASP printed these stresses for the slab's lowest point and then for the crystal, where a negative one is tension. x and y are those of the coordinates above, in which the surface cell's edges are (5.679, 0.000) and (−0.005, 10.309) Å.

```
  Direction    XX          YY          ZZ          XY          YZ          ZX
  in kB     -21.86926   -20.27392    -1.28175     0.46136    -0.55749     0.02423

  Direction    XX          YY          ZZ          XY          YZ          ZX
  in kB       0.32862    -7.99513    -7.33053    -0.13578     0.81605     0.09127
```

With the slab's cell of 1347.1 Å³, and the 559.0 Å³ that its atoms fill in the crystal, f = −0.01 (σ_slab V_slab − σ_crystal V_crystal)/2A in N/m. So f_xx = −0.01 × (−21.869 × 1347.1 − (0.329) × 559.0)/(2 × 58.55) = 2.53 N/m, and likewise f_yy = 1.95 and f_xy = −0.06. Its principal values are 1.94 and 2.54 N/m. A positive value means that the face would shrink, and each is the mean of the slab's two sides.

At point 1, one step from the lowest, the slab's stress was:

```
  Direction    XX          YY          ZZ          XY          YZ          ZX
  in kB     -21.87673   -19.92400    -1.93080     0.65009     0.27838     0.02817
```

That step changes a principal value by at most 0.04 N/m.

At the starting geometry the slab's stress and the crystal's on the finer mesh were:

```
  Direction    XX          YY          ZZ          XY          YZ          ZX
  in kB     -22.92911   -19.74564    -1.06645     0.68943     0.12614    -0.06872

  Direction    XX          YY          ZZ          XY          YZ          ZX
  in kB      -0.00879    -7.85625    -8.06566    -0.05284    -0.25713     0.03549
```

There f_xx, f_yy and f_xy are 2.53, 1.91 and −0.08 N/m on the usual mesh, and 2.64, 1.90 and −0.08 on the finer. The largest change of a principal value is 0.10 N/m.

The error bar of this face's principal stresses, in N/m, is 0.045 for the last step and 0.103 for the mesh, which combine as √(0.045² + 0.103²) = 0.112. It leaves out the thickness and the held atoms.

By Tersoff and Hamann's rule, an STM's current follows the density of the states between the Fermi level and the bias, at the tip. The tip is set to follow the density that those states have on average 2.5 Å above the outermost atom, or 8 times their largest near 5 Å if that is more. From VASP's partial densities the program returned:

| States | Window on the slab's zero (eV) | Levels in it | Density followed (e/Å³) | Lowest and highest tip (Å) | Corrugation (Å) |
| --- | --- | --- | --- | --- | --- |
| filled | −0.27 to 0.23 | 45 | 1.21e−04 | 1.65 and 3.06 | 1.41 |
| empty | 0.23 to 0.73 | 38 | 1.74e−04 | 1.54 and 3.11 | 1.57 |

The tip is kept between −2.0 and 5 Å. An image that rests on few levels depends on the k-mesh.

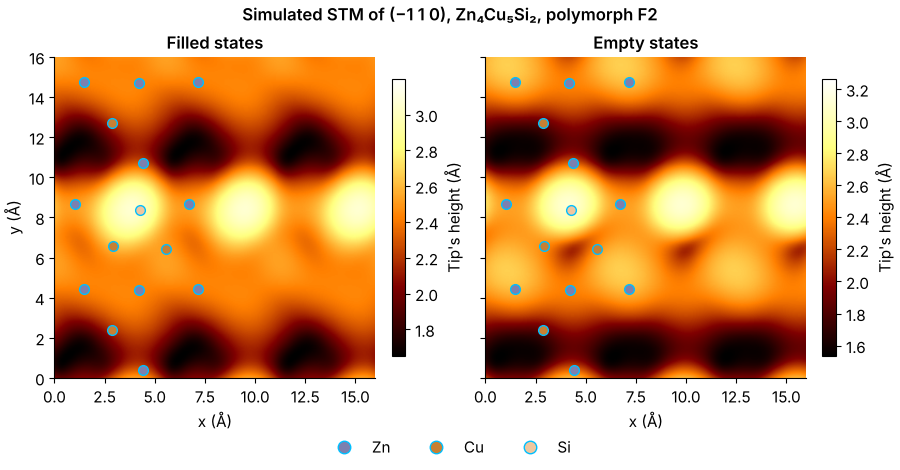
The (110) slab's upper side, which is (−1 1 0), in a simulated constant-current STM, from its filled and empty states within 0.5 eV of the Fermi level. Heights are from the outermost atom, and the atoms within 1.2 Å of that are marked in the left half.

### What the slabs give

| Face | DFT (J/m²) | PET-MAD (J/m²) | Ratio | 2γ in DFT (meV/Å²) |
| --- | --- | --- | --- | --- |
| (110) | 1.381 | 1.542 | 0.90 | 172.4 |

The errors of (110) in J/m² are 0.000 for further relaxation, 0.007 for the thickness and 0.007 for the mesh, which combine as √(0.000² + 0.007² + 0.007²) = 0.010. The error bars cover further relaxation, the thickness and the mesh. They don't cover the functional's own error.

The least work that parts the crystal along (110) is that of making two faces, 2γ = 2.762 J/m². A real crack takes more.

### Result

The one face calculated in r²SCAN+rVV10, (110), has 1.38 ± 0.01 J/m², with Si, Zn and Cu outermost. Its cut breaks 5 Si–Zn bonds, 6 Zn–Zn bonds, 12 Cu–Zn bonds, 4 Cu–Si bonds and 5 Cu–Cu bonds in each surface cell. Making two such faces takes 2γ = 2.76 J/m², or 172 meV/Å². PET-MAD gives 1.54 for it. The error bars cover further relaxation, the thickness and the mesh. They don't cover the functional's own error. In PET-MAD the 10 faces run from 1.53 to 1.79 J/m².

By PET-MAD's energies the equilibrium crystal has the most area on (110) (26% of its area), (021) (21%) and (201) (12%), with a mean of 1.59 J/m².

### Limits

The faces are clean, in vacuum and at 0 K, and have the crystal's own composition. A rearrangement that one shake missed, a reconstruction in a larger cell, another termination or adsorbed molecules could lower them. The two sides of (110) differ, so its energy is their mean. The shape lacks (3 0 −1), which gave no usable slab and might take a share of it. PET-MAD's lowest face, (021), has no DFT value, so the lowest in DFT may not be the lowest.

Further known sources of error: the slab's atoms that were held still.

## Adsorption of small molecules on Zn₄Cu₅Si₂, polymorph F2

### Set-up

The slabs are cut from polymorph F2, in its state F2-1, as DFT relaxed it. Its indices are those of the surface energies.

The adsorption energy is E = E_both − E_slab − E_molecule, which is negative where the molecule binds. It bears on how the crystal takes to air, and on its use as a sensor or a catalyst.

The face is (−1 1 0), on its best cut. It is the upper side of the (110) slab, whose other side differs and isn't searched. It is in a slab of 88 atoms whose surface cell is 11.36 by 10.31 Å at 90.0°, with one molecule in it. The sites are searched in PET-MAD, an open machine-learned potential trained on r²SCAN, with the D3 dispersion correction added. In each try the molecule is turned at random, lowered at a random place until it touches, and relaxed together with 42 of the slab's atoms. Those over 4 Å under the top are held. Water is also started split, as OH and H. A molecule counts as split if its own bonds have changed. After each try the molecule is taken away and the face relaxed again. If that lies over 0.05 eV under the clean face, the molecule has also set off a change of the face, and E_slab is the changed face's energy. A try doesn't count if it gains over 6 eV, if it only swaps an H with the slab, or if the molecule or a piece of it ends over 4.5 Å from the slab.

### The search

PET-MAD returned −316.2601 eV for the clean slab, and the following for the molecules alone.

| Molecule | Energy (eV) | Bonds (Å) |
| --- | --- | --- |
| H₂O | −15.3019 | O–H 0.96, O–H 0.96 |
| CO₂ | −24.7570 | C–O 1.16, C–O 1.16 |
| CO | −16.0395 | O–C 1.13 |
| NH₃ | −20.7768 | N–H 1.01, N–H 1.01, N–H 1.01 |

#### H₂O

The contacts are the shortest distance from each of the molecule's elements to the slab, and name the molecule's atom first. The height is its mean above the face's outermost atom.

| Started | Ended | Energy (eV) | E_slab (eV) | Adsorption energy (eV) | Its bonds (Å) | Closest contacts (Å) | Height (Å) | Face's largest move (Å) | Counts |
| --- | --- | --- | --- | --- | --- | --- | --- | --- | --- |
| split | split | −332.9455 | −316.2601 | −1.383 | O–H 0.96 | O–Si 1.67, H–Cu 1.71 | 0.95 | 0.26 | yes |
| split | split | −332.9427 | −316.2601 | −1.381 | O–H 0.96 | O–Si 1.67, H–Cu 1.71 | 1.00 | 0.25 | yes |
| split | split | −332.4466 | −316.2601 | −0.885 | O–H 0.96 | H–Si 1.59, O–Si 1.67 | 1.27 | 0.48 | yes |
| split | split | −332.4345 | −316.2601 | −0.872 | O–H 0.98 | H–Zn 1.56, O–Si 1.64 | 1.52 | 0.55 | yes |
| split | split | −332.2783 | −316.2601 | −0.716 | O–H 0.96 | H–Cu 1.70, O–Zn 2.02 | 0.83 | 0.30 | yes |
| whole | whole | −332.1787 | −316.2601 | −0.617 | O–H 0.97, O–H 0.98 | O–Zn 2.11, H–Si 2.45 | 1.90 | 0.30 | yes |
| whole | whole | −332.1530 | −316.2601 | −0.591 | O–H 0.97, O–H 0.98 | O–Zn 2.13, H–Zn 2.48 | 1.68 | 0.28 | yes |
| whole | whole | −332.1485 | −316.2601 | −0.586 | O–H 0.97, O–H 0.98 | O–Zn 2.14, H–Zn 2.49 | 1.67 | 0.28 | yes |
| split | split | −332.1294 | −316.2601 | −0.567 | O–H 0.96 | H–Cu 1.61, O–Zn 2.00 | 0.73 | 0.25 | yes |
| split | split | −332.1245 | −316.2601 | −0.562 | O–H 0.96 | H–Cu 1.61, O–Zn 1.97 | 0.74 | 0.42 | yes |
| whole | whole | −332.0358 | −316.2601 | −0.474 | O–H 0.96, O–H 0.97 | O–Zn 2.18, H–Zn 2.61 | 2.19 | 0.20 | yes |
| whole | whole | −331.9656 | −316.2601 | −0.404 | O–H 0.97, O–H 0.97 | O–Zn 2.22, H–Zn 2.59 | 1.68 | 0.13 | yes |
| whole | whole | −331.9546 | −316.2601 | −0.393 | O–H 0.97, O–H 0.97 | O–Zn 2.23, H–Zn 2.59 | 1.66 | 0.14 | yes |
| whole | whole | −331.9538 | −316.2601 | −0.392 | O–H 0.97, O–H 0.97 | O–Zn 2.22, H–Zn 2.58 | 1.93 | 0.13 | yes |
| split | split | −331.9218 | −316.2601 | −0.360 | O–H 0.97 | H–Cu 1.71, O–Si 1.75 | 0.25 | 0.19 | yes |
| split | split | −331.9063 | −316.2601 | −0.344 | O–H 0.96 | H–Cu 1.69, O–Zn 2.04 | 0.30 | 0.28 | yes |
| whole | whole | −331.9008 | −316.2601 | −0.339 | O–H 0.97, O–H 0.97 | O–Zn 2.25, H–Zn 2.60 | 1.52 | 0.15 | yes |
| whole | whole | −331.9007 | −316.2601 | −0.339 | O–H 0.97, O–H 0.97 | O–Zn 2.26, H–Zn 2.61 | 1.54 | 0.18 | yes |
| whole | whole | −331.8856 | −316.2601 | −0.324 | O–H 0.96, O–H 0.97 | O–Zn 2.26, H–Zn 2.59 | 1.64 | 0.15 | yes |
| split | split | −331.8395 | −316.2601 | −0.277 | O–H 0.96 | H–Si 1.58, O–Zn 1.98 | 0.52 | 0.32 | yes |
| whole | whole | −331.7886 | −316.2601 | −0.226 | O–H 0.97, O–H 0.97 | O–Si 2.12, H–Si 2.52 | 1.71 | 0.25 | yes |
| split | split | −331.7849 | −316.2601 | −0.223 | O–H 0.96 | H–Si 1.61, O–Zn 2.01 | 0.28 | 0.33 | yes |
| whole | whole | −331.7674 | −316.2601 | −0.205 | O–H 0.96, O–H 0.96 | O–Zn 2.30, H–Zn 2.83 | 1.96 | 0.16 | yes |
| split | split | −331.7393 | −316.2601 | −0.177 | O–H 0.96 | H–Cu 1.69, O–Zn 1.93 | 0.64 | 1.80 | yes |
| whole | whole | −331.7257 | −316.2601 | −0.164 | O–H 0.97, O–H 0.97 | O–Cu 2.39, H–Cu 2.77 | 1.38 | 0.16 | yes |
| whole | whole | −331.7054 | −316.2601 | −0.143 | O–H 0.96, O–H 0.97 | H–Zn 2.89, O–Si 3.07 | 2.05 | 0.16 | yes |
| split | split | −331.5407 | −316.2601 | 0.021 | O–H 0.96 | H–Si 1.60, O–Zn 1.94 | 0.48 | 0.27 | yes |
| split | split | −331.1633 | −316.2601 | 0.399 | O–H 0.96 | H–Si 1.66, O–Zn 1.83 | 1.02 | 0.61 | yes |

#### CO₂

| Started | Ended | Energy (eV) | E_slab (eV) | Adsorption energy (eV) | Its bonds (Å) | Closest contacts (Å) | Height (Å) | Face's largest move (Å) | Counts |
| --- | --- | --- | --- | --- | --- | --- | --- | --- | --- |
| whole | whole | −341.3402 | −316.2601 | −0.323 | C–O 1.16, C–O 1.17 | O–Zn 2.71, C–Zn 3.49 | 2.65 | 0.11 | yes |
| whole | whole | −341.3183 | −316.2601 | −0.301 | C–O 1.16, C–O 1.16 | O–Zn 2.93, C–Zn 3.48 | 2.42 | 0.04 | yes |
| whole | whole | −341.3098 | −316.2601 | −0.293 | C–O 1.16, C–O 1.16 | O–Zn 3.51, C–Cu 3.63 | 2.29 | 0.04 | yes |
| whole | whole | −341.3065 | −316.2601 | −0.289 | C–O 1.16, C–O 1.16 | O–Zn 3.18, C–Zn 3.67 | 2.33 | 0.04 | yes |
| whole | whole | −341.3058 | −316.2601 | −0.289 | C–O 1.16, C–O 1.16 | O–Zn 3.57, C–Si 3.58 | 2.56 | 0.04 | yes |
| whole | whole | −341.2963 | −316.2601 | −0.279 | C–O 1.16, C–O 1.16 | C–Zn 3.40, O–Zn 3.45 | 2.41 | 0.03 | yes |
| whole | whole | −341.2922 | −316.2601 | −0.275 | C–O 1.16, C–O 1.16 | O–Zn 3.00, C–Zn 3.46 | 2.75 | 0.04 | yes |
| whole | whole | −341.2876 | −316.2601 | −0.271 | C–O 1.16, C–O 1.16 | O–Zn 3.38, C–Zn 3.50 | 2.35 | 0.04 | yes |
| whole | whole | −341.2869 | −316.2601 | −0.270 | C–O 1.16, C–O 1.16 | O–Zn 3.15, C–Zn 3.60 | 2.85 | 0.03 | yes |
| whole | whole | −341.2830 | −316.2601 | −0.266 | C–O 1.16, C–O 1.16 | C–Zn 3.54, O–Zn 3.57 | 2.97 | 0.03 | yes |
| whole | whole | −341.2774 | −316.2601 | −0.260 | C–O 1.16, C–O 1.16 | O–Zn 3.28, C–Zn 3.49 | 2.52 | 0.03 | yes |
| whole | whole | −341.2672 | −316.2601 | −0.250 | C–O 1.16, C–O 1.16 | C–Zn 3.65, O–Zn 3.81 | 2.98 | 0.05 | yes |
| whole | whole | −341.2563 | −316.2601 | −0.239 | C–O 1.16, C–O 1.16 | O–Si 3.69, C–Si 3.86 | 3.71 | 0.05 | yes |
| whole | whole | −341.2521 | −316.2601 | −0.235 | C–O 1.16, C–O 1.16 | C–Si 3.58, O–Si 3.75 | 3.47 | 0.04 | yes |

#### CO

| Started | Ended | Energy (eV) | E_slab (eV) | Adsorption energy (eV) | Its bonds (Å) | Closest contacts (Å) | Height (Å) | Face's largest move (Å) | Counts |
| --- | --- | --- | --- | --- | --- | --- | --- | --- | --- |
| whole | whole | −333.0631 | −316.2601 | −0.764 | O–C 1.14 | C–Cu 1.84, O–Cu 2.98 | 1.94 | 0.31 | yes |
| whole | whole | −332.7792 | −316.2601 | −0.480 | O–C 1.13 | C–Zn 2.06, O–Zn 3.18 | 2.30 | 0.23 | yes |
| whole | whole | −332.7786 | −316.2601 | −0.479 | O–C 1.13 | C–Zn 2.06, O–Zn 3.18 | 2.31 | 0.22 | yes |
| whole | whole | −332.6370 | −316.2601 | −0.337 | O–C 1.13 | C–Zn 2.00, O–Zn 3.13 | 1.94 | 0.08 | yes |
| whole | whole | −332.6293 | −316.2601 | −0.330 | O–C 1.14 | C–Zn 2.00, O–Zn 3.13 | 1.78 | 0.10 | yes |
| whole | whole | −332.3997 | −316.2601 | −0.100 | O–C 1.13 | C–Si 3.47, O–Si 3.83 | 2.62 | 0.09 | yes |
| whole | whole | −332.3912 | −316.2601 | −0.092 | O–C 1.13 | C–Zn 3.50, O–Cu 3.80 | 2.36 | 0.04 | yes |
| whole | whole | −332.3886 | −316.2601 | −0.089 | O–C 1.13 | C–Zn 3.12, O–Zn 3.77 | 2.36 | 0.04 | yes |
| whole | whole | −332.3883 | −316.2601 | −0.089 | O–C 1.13 | C–Cu 3.81, O–Zn 3.81 | 2.56 | 0.03 | yes |
| whole | whole | −332.3841 | −316.2601 | −0.085 | O–C 1.13 | C–Zn 3.33, O–Zn 3.78 | 2.62 | 0.02 | yes |
| whole | whole | −332.3818 | −316.2601 | −0.082 | O–C 1.13 | C–Zn 3.09, O–Zn 3.81 | 2.79 | 0.04 | yes |
| whole | whole | −332.3792 | −316.2601 | −0.080 | O–C 1.13 | C–Zn 3.64, O–Zn 3.89 | 2.99 | 0.04 | yes |
| whole | whole | −332.3611 | −316.2601 | −0.061 | O–C 1.13 | C–Si 3.52, O–Si 3.73 | 3.46 | 0.05 | yes |
| whole | whole | −332.3600 | −316.2601 | −0.060 | O–C 1.13 | C–Si 3.58, O–Si 3.82 | 3.52 | 0.07 | yes |

#### NH₃

| Started | Ended | Energy (eV) | E_slab (eV) | Adsorption energy (eV) | Its bonds (Å) | Closest contacts (Å) | Height (Å) | Face's largest move (Å) | Counts |
| --- | --- | --- | --- | --- | --- | --- | --- | --- | --- |
| whole | whole | −337.9724 | −316.2601 | −0.935 | N–H 1.01, N–H 1.01, N–H 1.01 | N–Zn 2.10, H–Zn 2.62 | 2.14 | 0.32 | yes |
| whole | whole | −337.9675 | −316.2601 | −0.931 | N–H 1.01, N–H 1.01, N–H 1.02 | N–Zn 2.10, H–Zn 2.61 | 2.05 | 0.36 | yes |
| whole | whole | −337.7890 | −316.2601 | −0.752 | N–H 1.01, N–H 1.01, N–H 1.01 | N–Zn 2.12, H–Zn 2.64 | 1.91 | 0.14 | yes |
| whole | whole | −337.7831 | −316.2601 | −0.746 | N–H 1.01, N–H 1.01, N–H 1.01 | N–Zn 2.12, H–Zn 2.64 | 1.93 | 0.14 | yes |
| whole | whole | −337.7699 | −316.2601 | −0.733 | N–H 1.01, N–H 1.01, N–H 1.01 | N–Zn 2.12, H–Zn 2.64 | 1.89 | 0.13 | yes |
| whole | whole | −337.6743 | −316.2601 | −0.637 | N–H 1.01, N–H 1.01, N–H 1.01 | N–Zn 2.13, H–Zn 2.63 | 1.85 | 0.12 | yes |
| whole | whole | −337.6739 | −316.2601 | −0.637 | N–H 1.01, N–H 1.01, N–H 1.01 | N–Zn 2.12, H–Zn 2.64 | 1.80 | 0.10 | yes |
| whole | whole | −337.5525 | −316.2601 | −0.516 | N–H 1.01, N–H 1.01, N–H 1.02 | N–Cu 2.13, H–Cu 2.62 | 1.35 | 0.25 | yes |
| whole | whole | −337.1936 | −316.2601 | −0.157 | N–H 1.01, N–H 1.01, N–H 1.01 | H–Zn 2.89, N–Zn 3.33 | 1.97 | 0.06 | yes |
| whole | whole | −337.1520 | −316.2601 | −0.115 | N–H 1.01, N–H 1.01, N–H 1.02 | H–Zn 2.99, N–Zn 3.58 | 2.26 | 0.03 | yes |
| whole | whole | −337.1360 | −316.2601 | −0.099 | N–H 1.01, N–H 1.01, N–H 1.01 | H–Zn 3.09, N–Si 3.75 | 2.69 | 0.02 | yes |
| whole | whole | −337.1336 | −316.2601 | −0.097 | N–H 1.01, N–H 1.01, N–H 1.01 | H–Zn 3.13, N–Si 3.77 | 2.49 | 0.03 | yes |
| whole | whole | −337.1122 | −316.2601 | −0.075 | N–H 1.01, N–H 1.01, N–H 1.01 | H–Si 2.84, N–Si 3.25 | 2.71 | 0.16 | yes |
| whole | whole | −337.1068 | −316.2601 | −0.070 | N–H 1.01, N–H 1.01, N–H 1.01 | H–Si 3.05, N–Si 3.68 | 3.38 | 0.07 | yes |

For the most strongly bound try, H₂O, split, E = −332.9455 − (−316.2601) − (−15.3019) = −1.383 eV.

### The check in DFT

These lowest tries are run as they are in r²SCAN+rVV10, with a dipole correction, a 600 eV cutoff and a 4×4×1 mesh. Forces remain, since DFT relaxes nothing here and the held atoms never moved. For the clean slab VASP printed:

```
       N       E                     dE             d eps       ncg     rms          rms(c)
DAV:   1    -0.818435018837E+03   -0.81844E+03   -0.23771E+01 18630   0.308E+01    0.137E+01
DAV:   2    -0.820881892935E+03   -0.24469E+01   -0.22300E+01 15225   0.823E+01    0.134E+01
DAV:   3    -0.820554153060E+03    0.32774E+00   -0.31244E+01 17730   0.845E+01    0.103E+01
DAV:   4    -0.816810224302E+03    0.37439E+01   -0.12830E+01 18825   0.484E+01    0.332E+00
DAV:   5    -0.816872160147E+03   -0.61936E-01   -0.25830E+00 17595   0.209E+01    0.287E+00
DAV:   6    -0.816947282044E+03   -0.75122E-01   -0.11366E+00 15435   0.876E+00    0.191E+00
DAV:   7    -0.816937938523E+03    0.93435E-02   -0.20692E-01 15135   0.433E+00    0.111E+00
DAV:   8    -0.816943567691E+03   -0.56292E-02   -0.81059E-02 12795   0.294E+00    0.831E-01
DAV:   9    -0.816942604135E+03    0.96356E-03   -0.29977E-02 16470   0.266E+00    0.421E-01
DAV:  10    -0.816942405914E+03    0.19822E-03   -0.19743E-02 14775   0.169E+00    0.360E-01
DAV:  11    -0.816942690623E+03   -0.28471E-03   -0.39333E-03 17265   0.644E-01    0.329E-01
DAV:  12    -0.816942279183E+03    0.41144E-03   -0.17159E-03 15990   0.659E-01    0.200E-01
DAV:  13    -0.816942130900E+03    0.14828E-03   -0.15126E-03 12090   0.415E-01    0.876E-02
DAV:  14    -0.816942089821E+03    0.41080E-04   -0.44098E-04  9075   0.429E-01
   1 F= -.81694209E+03 E0= -.81688336E+03  d E =-.117452E+00

  FREE ENERGIE OF THE ION-ELECTRON SYSTEM (eV)
  ---------------------------------------------------
  free  energy   TOTEN  =      -816.94208982 eV

  energy  without entropy=     -816.82463803  energy(sigma->0) =     -816.88336392

 dipolmoment           0.000000      0.000000      0.013697 electrons x Angstroem
```

With H₂O, split:

```
       N       E                     dE             d eps       ncg     rms          rms(c)
DAV:   1    -0.834700143426E+03   -0.83470E+03   -0.24106E+01 18000   0.241E+01    0.137E+01
DAV:   2    -0.833789324365E+03    0.91082E+00   -0.13739E+01 13395   0.268E+01    0.890E+00
DAV:   3    -0.833415063624E+03    0.37426E+00   -0.32657E+00 16005   0.154E+01    0.402E+00
DAV:   4    -0.833460191735E+03   -0.45128E-01   -0.54248E-01 14580   0.126E+01    0.310E+00
DAV:   5    -0.833709553766E+03   -0.24936E+00   -0.97790E-01 15915   0.230E+01    0.296E+00
DAV:   6    -0.833449616843E+03    0.25994E+00   -0.82022E-01 16365   0.198E+01    0.103E+00
DAV:   7    -0.833416649323E+03    0.32968E-01   -0.14875E-01 17220   0.840E+00    0.573E-01
DAV:   8    -0.833416441951E+03    0.20737E-03   -0.56526E-02 18075   0.262E+00    0.472E-01
DAV:   9    -0.833418124825E+03   -0.16829E-02   -0.17031E-02 15735   0.784E-01    0.392E-01
DAV:  10    -0.833418170468E+03   -0.45643E-04   -0.13357E-03 15240   0.194E-01    0.360E-01
DAV:  11    -0.833418147200E+03    0.23268E-04   -0.91717E-05  6990   0.846E-02
   1 F= -.83341815E+03 E0= -.83335372E+03  d E =-.128845E+00

  FREE ENERGIE OF THE ION-ELECTRON SYSTEM (eV)
  ---------------------------------------------------
  free  energy   TOTEN  =      -833.41814720 eV

  energy  without entropy=     -833.28930191  energy(sigma->0) =     -833.35372456

 dipolmoment           0.000000      0.000000     -0.034043 electrons x Angstroem

 POSITION                                       TOTAL-FORCE (eV/Angst)
 -----------------------------------------------------------------------------------
      3.56094      9.74704     17.86736        -0.014197      0.090476      0.020934
      4.28048      2.55668     15.90149         0.030807      0.040914      0.074157
      3.81512      8.83041     17.74105         0.068682     -0.182256     -0.103746
      4.22222      6.07507      7.37868         0.101933     -0.117042     -0.066549
      1.41385      3.60571      8.76627         0.004896      0.168215      0.006672
      1.36967      7.62950      9.89838         0.020094      0.121884     -0.093365
      4.30940      5.31272     11.45647         0.041376     -0.190587     -0.063589
      4.29447      9.27339     12.22279        -0.041799      0.101461     -0.030300
      1.39533      6.79057     13.82424         0.105623     -0.019331      0.179581
      1.38323      0.57624     14.77748         0.076618     -0.084879      0.009890
      4.35378      8.42120     16.21773        -0.044160      0.027574     -0.012412
      9.90128      6.07507      7.37868        -0.011163     -0.020551      0.074512
      7.09291      3.60571      8.76627        -0.021796      0.156846     -0.044464
      7.04873      7.62950      9.89838        -0.079699      0.132308     -0.189663
      9.98846      5.31272     11.45647         0.084103     -0.033481      0.065094
      9.99368      9.27051     12.18103        -0.070963      0.062591      0.063602
      7.06890      6.80370     13.79534        -0.021329     -0.002550      0.175641
      7.13475      0.53359     14.78811        -0.029250     -0.034877     -0.010800
      9.86230      8.38981     16.15755        -0.022728     -0.045901     -0.019030
     11.34626      7.89932      7.88912        -0.017673     -0.060845     -0.092877
      2.83405      7.90727      7.98411         0.035166     -0.107729      0.042310
      2.81994      1.70533      8.57518         0.051349      0.003005     -0.018388
     11.35488      1.66765      8.65514        -0.013278     -0.027034      0.022385
     11.33936      5.58831      9.41633        -0.011744      0.033235      0.083831
      2.86754      5.65714      9.50594         0.021305      0.081054      0.045918
      0.06299      9.67895     10.26206         0.203336     -0.025315     -0.046729
      2.75445      9.53634     10.39758        -0.093478     -0.037096      0.134508
      2.90759      3.47823     10.76851        -0.195049      0.044817     -0.279424
      5.61317      3.36720     10.78092         0.148904      0.049441     -0.200619
      2.83953      7.28768     11.89163        -0.199504      0.020372     -0.182214
      5.72729      0.89397     12.71852         0.008185     -0.056107      0.048735
      2.80337      0.69526     12.84186        -0.046881      0.004808      0.005042
      2.93940      4.98512     13.39659         0.000228     -0.023590      0.054356
      5.61357      4.81173     13.51159        -0.039514      0.034892      0.079609
      2.89382      8.79256     14.28399        -0.025157     -0.004251      0.048772
      5.69223      2.47167     14.86623         0.028102     -0.008647     -0.012485
      2.86285      2.39180     14.95067        -0.016038      0.022195     -0.008168
      3.03826      6.56460     15.48215         0.008571      0.025019     -0.024228
     11.21190      6.44214     15.73491        -0.023280     -0.040321     -0.019155
      5.66720      7.89932      7.88912        -0.025656     -0.067483     -0.053862
      8.51311      7.90727      7.98411         0.034400     -0.121481      0.009323
      8.49900      1.70533      8.57518         0.032468      0.016105     -0.020302
      5.67582      1.66765      8.65514        -0.001401     -0.017083      0.005700
      5.66030      5.58831      9.41633        -0.010644      0.055818      0.082120
      8.54660      5.65714      9.50594         0.010433      0.097655      0.111190
      5.74205      9.67895     10.26206         0.082750     -0.018786     -0.015110
      8.43351      9.53634     10.39758        -0.140796     -0.026594      0.045095
      8.58665      3.47823     10.76851        -0.150262      0.042780     -0.311475
     11.29223      3.36720     10.78092         0.137529      0.059591     -0.190097
      8.51859      7.28768     11.89163         0.018528      0.011442     -0.147180
      0.01116      0.87621     12.74789         0.057729     -0.014436     -0.030507
      8.50099      0.71587     12.79650        -0.051686     -0.023978     -0.003785
      8.61165      5.03306     13.39561         0.007663     -0.040734      0.075053
     11.26577      4.87278     13.50226        -0.033083     -0.012126      0.080857
      8.56244      8.85829     14.13209        -0.042935     -0.018089     -0.011604
     11.34957      2.53237     14.87084        -0.034939     -0.013180      0.005846
      8.52691      2.41672     14.94255         0.046744     -0.006822     -0.000951
      8.56481      6.57712     15.58990         0.019855      0.041003     -0.070072
      5.57379      6.45742     15.70124         0.020985      0.006218      0.063547
      1.46486      5.91547      7.39518         0.016424     -0.023107      0.079697
      1.44317      9.96836      8.09874         0.018949      0.063345     -0.023531
      4.22116     10.00163      8.16309        -0.003274      0.018113     -0.066467
      4.25013      3.72085      8.38019        -0.001920     -0.024685     -0.197801
      4.37605      7.64044      9.97292         0.036115     -0.015034     -0.030281
      4.18550      1.29629     10.65235        -0.007848     -0.030329      0.167336
      1.48661      1.38045     10.68197        -0.038426     -0.043353      0.055311
      1.30301      5.37762     11.49472        -0.002483     -0.080692     -0.045895
      1.09256      8.98342     12.49461         0.053478      0.025322      0.031494
      4.19254      2.87029     12.82577         0.001923     -0.000645     -0.032738
      1.48151      2.94619     12.86067        -0.020713     -0.022014      0.119467
      4.67629      7.11123     13.43513         0.003666      0.034328      0.042608
      4.52595      0.22490     14.84046        -0.015231      0.060270      0.020808
      1.48631      4.50292     15.49730        -0.022185     -0.000964      0.006936
      4.22470      4.40034     15.61354        -0.047469      0.002262      0.099330
      0.87631      8.67691     15.70033         0.047903      0.059353      0.052938
      7.14392      5.91547      7.39518        -0.056948     -0.051440      0.029706
      7.12223      9.96836      8.09874         0.006909      0.062796     -0.006747
      9.90022     10.00163      8.16309        -0.014932      0.007930     -0.063543
      9.92920      3.72085      8.38019        -0.020088     -0.055385     -0.163346
     10.05512      7.64044      9.97292         0.043645      0.003978      0.008790
      9.86456      1.29629     10.65235         0.053269      0.015611      0.193518
      7.16567      1.38045     10.68197        -0.032589     -0.018332     -0.044653
      6.98207      5.37762     11.49472        -0.066015     -0.112952     -0.056573
      6.75347      8.98161     12.45544         0.010266      0.036444      0.022000
      9.87367      2.89127     12.85488        -0.017235     -0.040392      0.017574
      7.17094      2.94991     12.84930         0.022443     -0.037095      0.111246
     10.31745      7.21038     13.60068         0.016843     -0.042916      0.017377
     10.07578      0.36941     15.05826         0.008347      0.151204      0.120902
      7.15760      4.46409     15.52628         0.033851     -0.057858      0.035523
      9.85580      4.38232     15.61157         0.007322     -0.037578      0.075397
      6.82629      8.57695     15.84911         0.007726      0.105280      0.082489
 -----------------------------------------------------------------------------------
    total drift:                               -0.013022     -0.038177      0.129683
```

For H₂O alone:

```
  FREE ENERGIE OF THE ION-ELECTRON SYSTEM (eV)
  ---------------------------------------------------
  free  energy   TOTEN  =       -15.06444121 eV

  energy  without entropy=      -15.06444121  energy(sigma->0) =      -15.06444121
```

So E = −833.3537 − (−816.8834) − (−15.0644) = −1.406 eV, against PET-MAD's −1.383. The largest force on the molecule's atoms is 0.22 eV/Å.

With NH₃:

```
       N       E                     dE             d eps       ncg     rms          rms(c)
DAV:   1    -0.840155654658E+03   -0.84016E+03   -0.23195E+01 19650   0.373E+01    0.137E+01
DAV:   2    -0.849666606703E+03   -0.95110E+01   -0.27175E+01 17550   0.117E+02    0.185E+01
DAV:   3    -0.840278579617E+03    0.93880E+01   -0.24903E+01 18495   0.896E+01    0.806E+00
DAV:   4    -0.837992058013E+03    0.22865E+01   -0.61058E+00 19830   0.413E+01    0.369E+00
DAV:   5    -0.838093618979E+03   -0.10156E+00   -0.26373E+00 18390   0.168E+01    0.322E+00
DAV:   6    -0.838191557061E+03   -0.97938E-01   -0.10050E+00 15840   0.730E+00    0.232E+00
DAV:   7    -0.838196258518E+03   -0.47015E-02   -0.15769E-01 15855   0.484E+00    0.148E+00
DAV:   8    -0.838179654823E+03    0.16604E-01   -0.11009E-01 14040   0.461E+00    0.727E-01
DAV:   9    -0.838176989915E+03    0.26649E-02   -0.36803E-02 14010   0.190E+00    0.793E-01
DAV:  10    -0.838180566657E+03   -0.35767E-02   -0.31246E-02 16365   0.101E+00    0.612E-01
DAV:  11    -0.838177664554E+03    0.29021E-02   -0.74616E-03 14370   0.131E+00    0.209E-01
DAV:  12    -0.838177258373E+03    0.40618E-03   -0.29242E-03 16560   0.106E+00    0.157E-01
DAV:  13    -0.838177466014E+03   -0.20764E-03   -0.20052E-03 15585   0.381E-01    0.147E-01
DAV:  14    -0.838177463875E+03    0.21388E-05   -0.13096E-04  7395   0.197E-01
   1 F= -.83817746E+03 E0= -.83812018E+03  d E =-.114561E+00

  FREE ENERGIE OF THE ION-ELECTRON SYSTEM (eV)
  ---------------------------------------------------
  free  energy   TOTEN  =      -838.17746387 eV

  energy  without entropy=     -838.06290249  energy(sigma->0) =     -838.12018318

 dipolmoment           0.000000      0.000000     -0.563573 electrons x Angstroem

 POSITION                                       TOTAL-FORCE (eV/Angst)
 -----------------------------------------------------------------------------------
      6.43689      9.70600     18.50640        -0.003065      0.021669      0.041751
      7.99914      9.94445     18.02175         0.030790      0.027464      0.001765
      7.52895      8.47064     18.56539         0.016908     -0.020831      0.046401
      7.22987      9.28192     18.03638        -0.053164     -0.019849     -0.066372
      4.22222      6.07507      7.37868         0.002330     -0.027897      0.071850
      1.41385      3.60571      8.76627         0.001022      0.183792     -0.037515
      1.36967      7.62950      9.89838        -0.052492      0.132662     -0.105025
      4.30940      5.31272     11.45647         0.091979     -0.022535      0.077138
      4.30555      9.26637     12.18704        -0.034793      0.054974      0.093655
      1.37242      6.78383     13.76548         0.067201      0.008705      0.161535
      1.42542      0.56051     14.79579        -0.003016     -0.101017     -0.030364
      4.24378      8.35094     16.08054         0.042733      0.005848     -0.047828
      9.90128      6.07507      7.37868         0.041642     -0.029399      0.061861
      7.09291      3.60571      8.76627         0.003593      0.166206     -0.032974
      7.04873      7.62950      9.89838        -0.039578      0.132441     -0.058603
      9.98846      5.31272     11.45647        -0.007199     -0.030777      0.045033
      9.96494      9.26342     12.21328        -0.048354      0.071268      0.045556
      7.07153      6.82424     13.82483         0.091311      0.055685      0.174461
      7.05369      0.55925     14.74467         0.046994     -0.130765     -0.000886
     10.00153      8.35075     16.13900         0.006645     -0.028376     -0.072105
     11.34626      7.89932      7.88912        -0.019892     -0.059045     -0.056772
      2.83405      7.90727      7.98411         0.030622     -0.111659      0.005998
      2.81994      1.70533      8.57518         0.050850      0.002607     -0.005826
     11.35488      1.66765      8.65514        -0.005103     -0.032292      0.028099
     11.33936      5.58831      9.41633        -0.016546      0.035451      0.059958
      2.86754      5.65714      9.50594         0.013423      0.088694      0.097394
      0.06299      9.67895     10.26206         0.104495     -0.005160     -0.061914
      2.75445      9.53634     10.39758        -0.145819      0.000690      0.051108
      2.90759      3.47823     10.76851        -0.194881      0.020292     -0.293558
      5.61317      3.36720     10.78092         0.151925      0.032039     -0.182811
      2.83953      7.28768     11.89163         0.018413     -0.020167     -0.224023
      5.68457      0.87769     12.72744         0.050190     -0.016506     -0.010932
      2.80093      0.70420     12.80104        -0.054459     -0.004565      0.013834
      2.94171      5.02135     13.38967         0.002927     -0.047829      0.098073
      5.62177      4.85930     13.50223        -0.028055     -0.007748      0.085921
      2.87764      8.84502     14.14226        -0.054288     -0.013264     -0.018459
      5.66927      2.51766     14.85270        -0.024602     -0.006476      0.004334
      2.87716      2.40988     14.91942         0.026719      0.024455      0.020804
      2.86939      6.58035     15.56984        -0.000900      0.026455     -0.057819
     11.28664      6.39594     15.71172         0.008379      0.005643      0.024869
      5.66720      7.89932      7.88912        -0.024287     -0.045306     -0.056105
      8.51311      7.90727      7.98411         0.032743     -0.110214      0.020041
      8.49900      1.70533      8.57518         0.047210     -0.002334     -0.008427
      5.67582      1.66765      8.65514        -0.008166     -0.026338      0.019995
      5.66030      5.58831      9.41633        -0.010006      0.029518      0.039299
      8.54660      5.65714      9.50594         0.012701      0.079089      0.077585
      5.74205      9.67895     10.26206         0.166099     -0.010631     -0.073091
      8.43351      9.53634     10.39758        -0.114979     -0.012035      0.086066
      8.58665      3.47823     10.76851        -0.172689      0.002743     -0.304790
     11.29223      3.36720     10.78092         0.137935      0.033914     -0.169031
      8.51859      7.28768     11.89163         0.010445     -0.011072     -0.109323
      0.01109      0.87310     12.75128         0.053828     -0.022641     -0.019056
      8.49451      0.70051     12.81817        -0.057385      0.004938      0.001401
      8.60327      5.04299     13.38767        -0.003090     -0.071201      0.085515
     11.26125      4.86276     13.49993        -0.031629     -0.015822      0.092045
      8.48824      8.86755     14.28763        -0.028459     -0.012406     -0.029594
     11.35146      2.49890     14.84995        -0.029534     -0.016233      0.001825
      8.52757      2.39200     14.93337         0.021003      0.025975      0.003942
      8.59684      6.57940     15.59900        -0.011220      0.058033     -0.071250
      5.62653      6.46686     15.71812        -0.019842     -0.020949      0.008501
      1.46486      5.91547      7.39518        -0.012509     -0.048006      0.056322
      1.44317      9.96836      8.09874         0.019314      0.076416     -0.015027
      4.22116     10.00163      8.16309        -0.012280      0.009086     -0.070611
      4.25013      3.72085      8.38019        -0.020040     -0.060804     -0.160930
      4.37605      7.64044      9.97292         0.039567     -0.018698     -0.001272
      4.18550      1.29629     10.65235         0.014271      0.008077      0.179355
      1.48661      1.38045     10.68197        -0.088714     -0.032493      0.013621
      1.30301      5.37762     11.49472        -0.023922     -0.131900     -0.088633
      1.05775      8.96995     12.46628         0.021212      0.036538      0.028673
      4.19568      2.88699     12.84084        -0.017206     -0.007283      0.006604
      1.47635      2.94976     12.84783         0.004273     -0.019508      0.128063
      4.63786      7.18552     13.59558        -0.031321     -0.039832      0.011869
      4.41359      0.34601     15.03545        -0.020449      0.141217      0.108528
      1.49081      4.42845     15.52296         0.021740     -0.031911     -0.028342
      4.20628      4.40609     15.59034        -0.034497     -0.058776      0.073584
      1.07020      8.60033     15.79372         0.032246      0.062810      0.038327
      7.14392      5.91547      7.39518        -0.000493     -0.044205      0.077088
      7.12223      9.96836      8.09874         0.019940      0.077363     -0.014232
      9.90022     10.00163      8.16309        -0.013090      0.014909     -0.060476
      9.92920      3.72085      8.38019        -0.013623     -0.061807     -0.160585
     10.05512      7.64044      9.97292         0.039592     -0.008977      0.003937
      9.86456      1.29629     10.65235         0.029324      0.000500      0.211555
      7.16567      1.38045     10.68197        -0.046162     -0.039401     -0.005370
      6.98207      5.37762     11.49472        -0.007569     -0.075549     -0.117209
      6.76157      8.98513     12.48704         0.018476      0.031215     -0.000003
      9.86442      2.88629     12.85128        -0.004083     -0.010263     -0.002016
      7.16444      2.94618     12.84866        -0.001389     -0.025753      0.139749
     10.28541      7.22475     13.63466         0.019107     -0.035513      0.004227
     10.10735      0.34105     15.05430        -0.032144      0.148636      0.081925
      7.16674      4.45236     15.55129         0.010237     -0.032259     -0.048905
      9.85550      4.36468     15.59349        -0.002110     -0.051191      0.059952
      6.71635      8.73468     16.07820         0.006741      0.009448      0.007074
 -----------------------------------------------------------------------------------
    total drift:                                0.004474     -0.009507     -0.070881
```

For NH₃ alone:

```
  FREE ENERGIE OF THE ION-ELECTRON SYSTEM (eV)
  ---------------------------------------------------
  free  energy   TOTEN  =       -20.19720939 eV

  energy  without entropy=      -20.19720939  energy(sigma->0) =      -20.19720939
```

So E = −838.1202 − (−816.8834) − (−20.1972) = −1.040 eV, against PET-MAD's −0.935. The largest force on the molecule's atoms is 0.09 eV/Å.

With H₂O:

```
       N       E                     dE             d eps       ncg     rms          rms(c)
DAV:   1    -0.834413330841E+03   -0.83441E+03   -0.24717E+01 19185   0.319E+01    0.145E+01
DAV:   2    -0.837967182255E+03   -0.35539E+01   -0.19620E+01 15555   0.909E+01    0.152E+01
DAV:   3    -0.836605057680E+03    0.13621E+01   -0.20490E+01 18225   0.883E+01    0.106E+01
DAV:   4    -0.832539588670E+03    0.40655E+01   -0.80302E+00 19710   0.492E+01    0.356E+00
DAV:   5    -0.832589505216E+03   -0.49917E-01   -0.23972E+00 18075   0.203E+01    0.300E+00
DAV:   6    -0.832695103750E+03   -0.10560E+00   -0.12194E+00 16020   0.772E+00    0.203E+00
DAV:   7    -0.832680197326E+03    0.14906E-01   -0.18612E-01 15390   0.461E+00    0.121E+00
DAV:   8    -0.832684834523E+03   -0.46372E-02   -0.68384E-02 13650   0.285E+00    0.875E-01
DAV:   9    -0.832683176670E+03    0.16579E-02   -0.33706E-02 16755   0.222E+00    0.472E-01
DAV:  10    -0.832682349494E+03    0.82718E-03   -0.18087E-02 14475   0.188E+00    0.408E-01
DAV:  11    -0.832682791579E+03   -0.44209E-03   -0.64402E-03 16740   0.598E-01    0.350E-01
DAV:  12    -0.832682448377E+03    0.34320E-03   -0.16331E-03 15570   0.602E-01    0.204E-01
DAV:  13    -0.832682349869E+03    0.98508E-04   -0.12484E-03 14325   0.469E-01    0.818E-02
DAV:  14    -0.832682298435E+03    0.51434E-04   -0.30861E-04  8550   0.401E-01
   1 F= -.83268230E+03 E0= -.83262296E+03  d E =-.118683E+00

  FREE ENERGIE OF THE ION-ELECTRON SYSTEM (eV)
  ---------------------------------------------------
  free  energy   TOTEN  =      -832.68229843 eV

  energy  without entropy=     -832.56361592  energy(sigma->0) =     -832.62295718

 dipolmoment           0.000000      0.000000     -0.231154 electrons x Angstroem

 POSITION                                       TOTAL-FORCE (eV/Angst)
 -----------------------------------------------------------------------------------
      7.03431      8.11752     18.43878        -0.008500     -0.007796      0.035730
      8.26696      8.76779     17.76566        -0.070909      0.022278      0.086150
      7.30934      8.90532     17.95304         0.109088     -0.016831     -0.012150
      4.22222      6.07507      7.37868        -0.015197     -0.020966      0.077683
      1.41385      3.60571      8.76627         0.003263      0.180498     -0.032540
      1.36967      7.62950      9.89838        -0.055665      0.136487     -0.105295
      4.30940      5.31272     11.45647         0.105662     -0.032100      0.072523
      4.31082      9.27102     12.18578        -0.065770      0.048102      0.105271
      1.36940      6.77585     13.74526         0.053391      0.026157      0.155324
      1.40777      0.54184     14.78967        -0.000750     -0.107900     -0.015265
      4.13403      8.34212     16.10796         0.045901     -0.024442     -0.034112
      9.90128      6.07507      7.37868         0.039499     -0.024610      0.065500
      7.09291      3.60571      8.76627         0.004457      0.166864     -0.036955
      7.04873      7.62950      9.89838        -0.042729      0.122904     -0.049588
      9.98846      5.31272     11.45647        -0.049030     -0.030222      0.035647
      9.95412      9.26097     12.21811        -0.043680      0.070932      0.036579
      7.07334      6.82105     13.87520         0.075485      0.061534      0.181835
      7.07463      0.57234     14.78285         0.005826     -0.101387     -0.046767
     10.06269      8.35678     16.15176        -0.026027     -0.087334     -0.096297
     11.34626      7.89932      7.88912        -0.014256     -0.059409     -0.060394
      2.83405      7.90727      7.98411         0.025328     -0.110920     -0.003138
      2.81994      1.70533      8.57518         0.047689      0.003069     -0.011775
     11.35488      1.66765      8.65514        -0.002245     -0.032516      0.016510
     11.33936      5.58831      9.41633        -0.010822      0.033668      0.055113
      2.86754      5.65714      9.50594         0.009212      0.089575      0.101466
      0.06299      9.67895     10.26206         0.087438     -0.001778     -0.067213
      2.75445      9.53634     10.39758        -0.143359      0.001874      0.052120
      2.90759      3.47823     10.76851        -0.182453      0.021755     -0.279799
      5.61317      3.36720     10.78092         0.142339      0.040611     -0.202631
      2.83953      7.28768     11.89163         0.020816     -0.010702     -0.280366
      5.70251      0.86644     12.74022         0.050591      0.006409     -0.013453
      2.79441      0.70608     12.79732        -0.039399     -0.016673     -0.004827
      2.94062      5.01229     13.38727         0.002644     -0.056954      0.080021
      5.61520      4.86736     13.50422        -0.034452     -0.022049      0.097876
      2.86278      8.84091     14.11195        -0.039660     -0.011669     -0.038795
      5.67149      2.51525     14.85349        -0.012614     -0.008347     -0.006238
      2.86263      2.38707     14.91320         0.032892      0.017594      0.005515
      2.82870      6.53509     15.56992         0.025961      0.050353     -0.049954
     11.32686      6.38547     15.70823        -0.011643      0.040355      0.034485
      5.66720      7.89932      7.88912        -0.024226     -0.039383     -0.054547
      8.51311      7.90727      7.98411         0.033704     -0.106654      0.022090
      8.49900      1.70533      8.57518         0.049642     -0.004215     -0.009390
      5.67582      1.66765      8.65514        -0.008758     -0.030308      0.023506
      5.66030      5.58831      9.41633        -0.006292      0.030463      0.029035
      8.54660      5.65714      9.50594         0.010503      0.082332      0.080852
      5.74205      9.67895     10.26206         0.179102     -0.007434     -0.063555
      8.43351      9.53634     10.39758        -0.122784     -0.008454      0.083584
      8.58665      3.47823     10.76851        -0.181468      0.011424     -0.314537
     11.29223      3.36720     10.78092         0.129451      0.037085     -0.171085
      8.51859      7.28768     11.89163         0.000204     -0.052144     -0.039157
      0.00630      0.86859     12.74615         0.041556     -0.030927     -0.034769
      8.47280      0.68804     12.82130        -0.056643     -0.004965      0.012130
      8.59640      5.03516     13.38666         0.007607     -0.079048      0.079241
     11.25503      4.85908     13.49089        -0.031828     -0.024016      0.092938
      8.47057      8.84986     14.33198        -0.036841     -0.004413     -0.019339
     11.34615      2.48337     14.83915        -0.040267     -0.027855     -0.000232
      8.52192      2.41765     14.92523         0.019096      0.020706      0.001031
      8.66193      6.55935     15.59066         0.030426      0.077669     -0.054223
      5.54793      6.45175     15.72269        -0.041297     -0.000871     -0.010315
      1.46486      5.91547      7.39518        -0.008879     -0.043234      0.051546
      1.44317      9.96836      8.09874         0.021664      0.075960     -0.011412
      4.22116     10.00163      8.16309        -0.009956      0.009949     -0.074349
      4.25013      3.72085      8.38019        -0.020465     -0.057335     -0.155647
      4.37605      7.64044      9.97292         0.034161     -0.020772      0.004092
      4.18550      1.29629     10.65235         0.041786      0.002935      0.202259
      1.48661      1.38045     10.68197        -0.095050     -0.036666      0.001281
      1.30301      5.37762     11.49472        -0.020169     -0.142006     -0.105732
      1.04227      8.96125     12.45785         0.035396      0.037703      0.037706
      4.19965      2.88018     12.84259        -0.015981     -0.006778      0.007422
      1.47358      2.94679     12.84311         0.008927     -0.018405      0.129214
      4.63060      7.19019     13.59536        -0.027034     -0.047871      0.008890
      4.40411      0.33663     15.02578        -0.012536      0.138027      0.104182
      1.47615      4.39374     15.52460         0.023457     -0.035265     -0.037027
      4.18309      4.37523     15.58657        -0.009391     -0.062938      0.078405
      1.13118      8.58021     15.83199         0.044136      0.067201      0.057476
      7.14392      5.91547      7.39518         0.004484     -0.055461      0.077394
      7.12223      9.96836      8.09874         0.013373      0.076895     -0.013872
      9.90022     10.00163      8.16309        -0.011907      0.016899     -0.053164
      9.92920      3.72085      8.38019        -0.016311     -0.061517     -0.153707
     10.05512      7.64044      9.97292         0.038989     -0.007854      0.010223
      9.86456      1.29629     10.65235         0.009776     -0.014677      0.216283
      7.16567      1.38045     10.68197        -0.056009     -0.037347     -0.009550
      6.98207      5.37762     11.49472        -0.017510     -0.053555     -0.098169
      6.75829      8.96222     12.49369         0.039946      0.033274      0.007030
      9.85908      2.87832     12.84572        -0.002240      0.000704      0.002216
      7.15301      2.95272     12.84233         0.009594     -0.031293      0.138969
     10.28650      7.23037     13.64580         0.027807     -0.024591     -0.010719
     10.07822      0.33627     15.02705        -0.014418      0.168041      0.105982
      7.15812      4.47219     15.55053         0.017225     -0.032212     -0.051845
      9.87720      4.35933     15.59917        -0.010555     -0.057179      0.066313
      6.53334      8.78722     15.99565         0.008482      0.023964     -0.032741
 -----------------------------------------------------------------------------------
    total drift:                                0.009743     -0.058234     -0.221923
```

So E = −832.6230 − (−816.8834) − (−15.0644) = −0.675 eV, against PET-MAD's −0.617. The largest force on the molecule's atoms is 0.11 eV/Å.

With CO₂:

```
       N       E                     dE             d eps       ncg     rms          rms(c)
DAV:   1    -0.846316522241E+03   -0.84632E+03   -0.27254E+01 19740   0.524E+01    0.161E+01
DAV:   2    -0.872761048532E+03   -0.26445E+02   -0.43462E+01 19230   0.165E+02    0.294E+01
DAV:   3    -0.843627618243E+03    0.29133E+02   -0.38419E+01 20445   0.130E+02    0.836E+00
DAV:   4    -0.842110413794E+03    0.15172E+01   -0.97606E+00 20850   0.376E+01    0.460E+00
DAV:   5    -0.842323909355E+03   -0.21350E+00   -0.38963E+00 18405   0.156E+01    0.381E+00
DAV:   6    -0.842354419355E+03   -0.30510E-01   -0.72671E-01 16065   0.940E+00    0.335E+00
DAV:   7    -0.842422595913E+03   -0.68177E-01   -0.19176E-01 20040   0.506E+00    0.302E+00
DAV:   8    -0.842384263709E+03    0.38332E-01   -0.37537E-01 15855   0.103E+01    0.168E+00
DAV:   9    -0.842383002830E+03    0.12609E-02   -0.92342E-02 16125   0.320E+00    0.130E+00
DAV:  10    -0.842380409711E+03    0.25931E-02   -0.35676E-02 15495   0.214E+00    0.714E-01
DAV:  11    -0.842378880782E+03    0.15289E-02   -0.10198E-02 18420   0.107E+00    0.400E-01
DAV:  12    -0.842379284265E+03   -0.40348E-03   -0.52700E-03 16935   0.471E-01    0.330E-01
DAV:  13    -0.842379651989E+03   -0.36772E-03   -0.22737E-03 15645   0.707E-01    0.157E-01
DAV:  14    -0.842379539920E+03    0.11207E-03   -0.94085E-04 14355   0.408E-01    0.113E-01
DAV:  15    -0.842379457246E+03    0.82674E-04   -0.27075E-04  8760   0.272E-01
   1 F= -.84237946E+03 E0= -.84232133E+03  d E =-.116249E+00

  FREE ENERGIE OF THE ION-ELECTRON SYSTEM (eV)
  ---------------------------------------------------
  free  energy   TOTEN  =      -842.37945725 eV

  energy  without entropy=     -842.26320813  energy(sigma->0) =     -842.32133269

 dipolmoment           0.000000      0.000000     -0.090779 electrons x Angstroem

 POSITION                                       TOTAL-FORCE (eV/Angst)
 -----------------------------------------------------------------------------------
      2.27900     10.13648     18.78290         0.172917      0.136981     -0.002293
      3.14041      0.52615     19.12804        -0.051957     -0.043051     -0.021176
      1.41278      9.43663     18.44184        -0.098324     -0.080441     -0.055566
      4.22222      6.07507      7.37868         0.024876     -0.025539      0.070381
      1.41385      3.60571      8.76627         0.003600      0.171797     -0.041060
      1.36967      7.62950      9.89838        -0.044370      0.133645     -0.092940
      4.30940      5.31272     11.45647         0.030351     -0.037569      0.044728
      4.29501      9.26660     12.20214        -0.046190      0.065761      0.057787
      1.38091      6.79272     13.79260         0.098467      0.037863      0.173307
      1.39587      0.55939     14.78458         0.025491     -0.126642      0.011608
      4.26374      8.36609     16.13751         0.007220     -0.055681     -0.048930
      9.90128      6.07507      7.37868         0.019599     -0.029518      0.069846
      7.09291      3.60571      8.76627         0.002847      0.177401     -0.043798
      7.04873      7.62950      9.89838        -0.044991      0.133705     -0.099950
      9.98846      5.31272     11.45647         0.041985     -0.033784      0.058529
      9.97599      9.26423     12.19587        -0.057425      0.066110      0.080048
      7.05949      6.78637     13.79617         0.085597      0.024761      0.150145
      7.09489      0.56796     14.79702         0.007057     -0.121712     -0.027952
      9.95341      8.35744     16.11451         0.030487     -0.030887     -0.046432
     11.34626      7.89932      7.88912        -0.023216     -0.052071     -0.056260
      2.83405      7.90727      7.98411         0.030984     -0.110312      0.015904
      2.81994      1.70533      8.57518         0.046382      0.000722     -0.008327
     11.35488      1.66765      8.65514        -0.005828     -0.029506      0.027109
     11.33936      5.58831      9.41633        -0.010960      0.035436      0.055221
      2.86754      5.65714      9.50594         0.011372      0.085589      0.092213
      0.06299      9.67895     10.26206         0.139276     -0.003215     -0.075209
      2.75445      9.53634     10.39758        -0.125580     -0.005581      0.084177
      2.90759      3.47823     10.76851        -0.183594      0.015336     -0.295005
      5.61317      3.36720     10.78092         0.138032      0.038825     -0.175397
      2.83953      7.28768     11.89163         0.021052     -0.019240     -0.171341
      5.70032      0.87019     12.74395         0.045938     -0.015919     -0.010013
      2.79558      0.69620     12.81369        -0.041243      0.007612      0.000528
      2.93382      5.02581     13.38758        -0.002781     -0.066375      0.094592
      5.59445      4.85377     13.49844        -0.036951     -0.009776      0.108344
      2.85419      8.85259     14.20068        -0.059015     -0.014985     -0.017650
      5.67903      2.50766     14.84178        -0.048192     -0.022326      0.020203
      2.85670      2.39955     14.92188         0.018461      0.011792      0.013337
      2.89017      6.58476     15.58523         0.005729      0.044267     -0.059816
     11.28647      6.42300     15.72465        -0.022228      0.005441      0.005118
      5.66720      7.89932      7.88912        -0.021958     -0.054684     -0.055512
      8.51311      7.90727      7.98411         0.030799     -0.109991      0.013571
      8.49900      1.70533      8.57518         0.046019      0.001657     -0.009023
      5.67582      1.66765      8.65514        -0.003813     -0.031163      0.025528
      5.66030      5.58831      9.41633        -0.011311      0.035262      0.056415
      8.54660      5.65714      9.50594         0.012427      0.089774      0.099783
      5.74205      9.67895     10.26206         0.129190     -0.004248     -0.064361
      8.43351      9.53634     10.39758        -0.135851     -0.004146      0.071939
      8.58665      3.47823     10.76851        -0.184268      0.021149     -0.310172
     11.29223      3.36720     10.78092         0.143667      0.043802     -0.181980
      8.51859      7.28768     11.89163         0.016020     -0.033769     -0.167356
      0.00985      0.86692     12.74340         0.051006     -0.006966      0.001999
      8.47708      0.70068     12.80888        -0.043199     -0.013174      0.010643
      8.61695      5.02458     13.39054        -0.003402     -0.057146      0.099281
     11.27924      4.85162     13.49767        -0.040568     -0.010036      0.106080
      8.54877      8.85213     14.18409        -0.052140     -0.009426     -0.015446
     11.34532      2.50780     14.84719        -0.032361     -0.017967      0.010081
      8.54221      2.41432     14.92059         0.022489      0.011331      0.015797
      8.57451      6.58490     15.58626        -0.002222      0.043684     -0.083637
      5.57699      6.41152     15.72623        -0.013406      0.010348      0.002038
      1.46486      5.91547      7.39518        -0.007007     -0.053726      0.044744
      1.44317      9.96836      8.09874         0.019360      0.074147     -0.015581
      4.22116     10.00163      8.16309        -0.011963      0.014168     -0.069220
      4.25013      3.72085      8.38019        -0.016247     -0.058710     -0.162951
      4.37605      7.64044      9.97292         0.036617     -0.013789     -0.000688
      4.18550      1.29629     10.65235         0.024654     -0.005167      0.216734
      1.48661      1.38045     10.68197        -0.072254     -0.038789      0.002945
      1.30301      5.37762     11.49472        -0.014536     -0.108664     -0.101931
      1.06563      8.96787     12.47254         0.030636      0.027341      0.034686
      4.18897      2.87634     12.84466        -0.010436     -0.004155     -0.002178
      1.47690      2.94441     12.84588         0.012230     -0.021434      0.121458
      4.62064      7.19945     13.61410         0.003638     -0.036733      0.017485
      4.41690      0.34488     15.03372        -0.015871      0.167614      0.129978
      1.48651      4.43923     15.52968         0.012531     -0.035456     -0.021567
      4.18147      4.36948     15.59771        -0.018962     -0.042530      0.065799
      1.04537      8.63589     15.88053         0.007090      0.051686      0.008077
      7.14392      5.91547      7.39518        -0.006757     -0.056302      0.042280
      7.12223      9.96836      8.09874         0.018515      0.071861     -0.014670
      9.90022     10.00163      8.16309        -0.009668      0.012386     -0.070336
      9.92920      3.72085      8.38019        -0.016851     -0.055638     -0.162965
     10.05512      7.64044      9.97292         0.035776     -0.017269     -0.002705
      9.86456      1.29629     10.65235         0.024148     -0.002162      0.203435
      7.16567      1.38045     10.68197        -0.070891     -0.036970     -0.007183
      6.98207      5.37762     11.49472        -0.010117     -0.109317     -0.089171
      6.74381      8.96408     12.47189         0.027450      0.031118      0.028975
      9.86821      2.87780     12.84096         0.002022      0.004555     -0.002885
      7.15937      2.94983     12.84230         0.005321     -0.022807      0.124869
     10.30808      7.19627     13.61193        -0.021163     -0.048151      0.000188
     10.08788      0.34952     15.05934        -0.027230      0.162424      0.090138
      7.16108      4.44770     15.53251         0.027024     -0.028862     -0.036026
      9.86783      4.38485     15.59941        -0.010369     -0.049930      0.074416
      6.68390      8.62235     15.77723         0.041316      0.066053      0.044172
 -----------------------------------------------------------------------------------
    total drift:                               -0.008331     -0.054687      0.135373
```

For CO₂ alone:

```
  FREE ENERGIE OF THE ION-ELECTRON SYSTEM (eV)
  ---------------------------------------------------
  free  energy   TOTEN  =       -25.19075556 eV

  energy  without entropy=      -25.19075556  energy(sigma->0) =      -25.19075556
```

So E = −842.3213 − (−816.8834) − (−25.1908) = −0.247 eV, against PET-MAD's −0.323. The largest force on the molecule's atoms is 0.22 eV/Å.

### Result

| Molecule | PET-MAD (eV) | DFT at that geometry, where checked (eV) | Closest contacts (Å) |
| --- | --- | --- | --- |
| H₂O, split | −1.38 | −1.41 | O–Si 1.67, H–Cu 1.71 |
| NH₃ | −0.94 | −1.04 | N–Zn 2.10, H–Zn 2.62 |
| CO | −0.76 |  | C–Cu 1.84, O–Cu 2.98 |
| H₂O | −0.62 | −0.68 | O–Zn 2.11, H–Si 2.45 |
| CO₂ | −0.32 | −0.25 | O–Zn 2.71, C–Zn 3.49 |

DFT differs from PET-MAD by −0.02, −0.10, −0.06 and +0.08 eV. The largest in size, 0.10 eV, is taken as PET-MAD's error bar for the molecules that were checked.

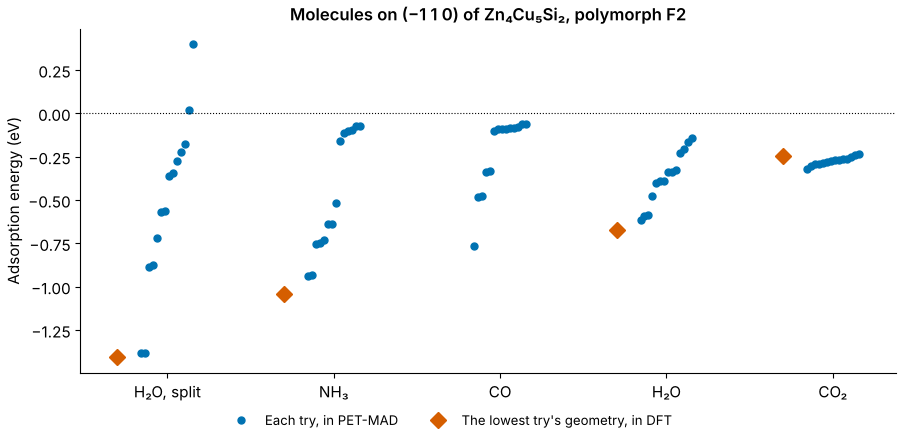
The adsorption energy at the end of each try that counts. Below zero the molecule is bound.

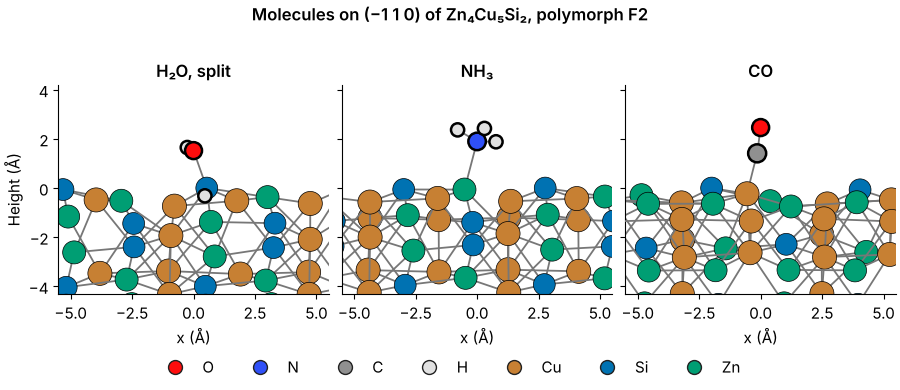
The geometries of the most strongly bound molecules in PET-MAD, seen along y, with a slice of the slab 7.2 Å deep. The molecule's atoms have heavy outlines and are drawn in front, and heights are from the face's outermost atom, which can lie outside the slice.

### Limits

These are static energies at 0 K for one molecule in each cell, with no zero-point energy or entropy. No barrier to splitting was calculated, and a search from random starts can miss the lowest site. Molecules with a spin, such as O₂, were left out, as PET-MAD has none. CO₂ was only started straight, and its lowest try stayed nearly so. Bent and bonded to the face, it might bind far more strongly.

## Native point defects in polymorph F2 of Zn₄Cu₅Si₂

### The set-up

The host is state F2-1, which belongs to polymorph F2. Its space group is C2, with 44 atoms in its smallest cell.

Each defect is put in a supercell of 88 atoms, whose edges are 11.36, 11.51 and 11.77 Å and whose angles are 119.3°, 118.8° and 90.0°. A defect lies 11.36 Å from its nearest image. The supercell's vectors are the rows (−2, 0, 0), (0, 1, −1) and (1, −1, 0) in the small cell's. The cell is held at the perfect crystal's size and shape, as suits a dilute defect, and all the atoms move, with no symmetry imposed.

The energies are from VASP in r²SCAN+rVV10, with plane waves to 330 eV and lighter PAW datasets than the crystal's own relaxation had, as is usual for supercells. The supercell's k-mesh is 3×2×3, with a Gaussian smearing of 0.1 eV. The atoms are relaxed on it. A mesh with one more point along each axis then gives the energies that are used, and the difference measures their error. VASP's output for the small cell, with these settings, ended as follows.

```
       N       E                     dE             d eps       ncg     rms          rms(c)
...
DAV:   3    -0.419232209838E+03    0.37172E-01   -0.95151E-01 21279   0.182E+01    0.268E+00
DAV:   4    -0.419215723039E+03    0.16487E-01   -0.18599E-01 24483   0.800E+00    0.151E+00
DAV:   5    -0.419223276098E+03   -0.75531E-02   -0.91163E-02 22899   0.342E+00    0.485E-01
DAV:   6    -0.419223115577E+03    0.16052E-03   -0.34326E-02 21279   0.239E+00    0.182E-01
DAV:   7    -0.419223330882E+03   -0.21531E-03   -0.86072E-03 23196   0.101E+00    0.995E-02
DAV:   8    -0.419223358270E+03   -0.27388E-04   -0.19223E-03 20118   0.391E-01    0.511E-02
DAV:   9    -0.419223395360E+03   -0.37090E-04   -0.56680E-04 19470   0.190E-01    0.269E-02
DAV:  10    -0.419223392801E+03    0.25590E-05   -0.10646E-04 14592   0.119E-01
   1 F= -.41922339E+03 E0= -.41920454E+03  d E =-.376972E-01

  free  energy   TOTEN  =      -419.22339280 eV
  energy  without entropy=     -419.18569557  energy(sigma->0) =     -419.20454419
```

VASP's last iterations for it, and its energy in eV, were these.

```
       N       E                     dE             d eps       ncg     rms          rms(c)
DAV:   1    -0.838515642981E+03   -0.83852E+03   -0.18984E+00 12816   0.279E+00    0.705E-01
DAV:   2    -0.838512315922E+03    0.33271E-02   -0.80336E-02 15648   0.319E+00    0.487E-01
DAV:   3    -0.838512301831E+03    0.14090E-04   -0.18735E-02 11320   0.181E+00    0.280E-01
DAV:   4    -0.838513359044E+03   -0.10572E-02   -0.93509E-03 15160   0.795E-01    0.123E-01
DAV:   5    -0.838513491801E+03   -0.13276E-03   -0.17489E-03 12752   0.390E-01
   1 F= -.83851349E+03 E0= -.83848291E+03  d E =-.611637E-01

  free  energy   TOTEN  =      -838.51349180 eV
  energy  without entropy=     -838.45232810  energy(sigma->0) =     -838.48290995
```

With the second sampling of k, which measures the error of the first, it gave this.

```
   1 F= -.83845644E+03 E0= -.83841162E+03  d E =-.896292E-01
```

With these settings the largest force in the small cell was 0.063 eV/Å, so its atoms were relaxed again, which left 0.041 eV/Å on a 6×4×4 mesh. The perfect supercell's energy is −838.4829 eV, or −9.5282 eV per atom, against −419.2045/44 = −9.5274 from the small cell on that mesh. On the denser mesh the supercell's is −838.4116 eV, which is the one that the defects are compared with. The runs have no spin.

A defect's formation energy is

E_f = E_defect − E_perfect − Σ n_i μ_i,

where n_i atoms of element i are added from a reservoir at the chemical potential μ_i. With no gap to speak of in these runs, the electrons screen any charge, so only neutral cells are needed.

### The chemical potentials

The potentials must add up to the crystal's energy, and mustn't be so high that another phase would grow instead. From the competing phases that the structure search had relaxed in its learned potential, those that bound this region were picked, with the pure elements, and calculated with the supercells' settings. Each takes the form that that potential puts lowest at 0 K, or a nearly equal one, so molecular elements are solids or lone molecules with no thermal energy. A phase whose cell had already been relaxed in DFT, for the crystal's stability, keeps that cell, and only its atoms move.

VASP's last line for each phase is this, with the cell that it's for.

```
Cu10Zn16        1 F= -.24545552E+03 E0= -.24544190E+03  d E =-.272444E-01
Cu1Zn1          1 F= -.19323357E+02 E0= -.19322197E+02  d E =-.232146E-02
Si2             1 F= -.17403130E+02 E0= -.17403130E+02  d E =-.161723E-09
Cu1             1 F= -.10538473E+02 E0= -.10537720E+02  d E =-.150611E-02
Cu16Si4         1 F= -.20518809E+03 E0= -.20518206E+03  d E =-.120640E-01
Zn2             1 F= -.17116649E+02 E0= -.17116188E+02  d E =-.922897E-03
```

A phase's energy is its E0 over its atoms, and its formation energy is that less the pure elements' in the same proportions. For the crystal that is −9.5274 − (0.1818 × (−8.7016) + 0.4545 × (−10.5377) + 0.3636 × (−8.5581)) = −0.043 eV per atom.

| Phase | Space group | Energy (eV/atom) | Formation energy (eV/atom) | In the learned potential | Source |
|---|---|---|---|---|---|
| Zn₈Cu₅ | I-43m | −9.4401 | −0.121 | −0.113 | DFT |
| ZnCu | Pm-3m | −9.6611 | −0.113 | −0.112 | DFT |
| Si | Fd-3m | −8.7016 | 0.000 | 0.000 | DFT |
| Cu | Fm-3m | −10.5377 | 0.000 | 0.000 | DFT |
| Cu₄Si | P2_13 | −10.2591 | −0.089 | −0.088 | DFT |
| Zn | P6_3/mmc | −8.5581 | 0.000 | 0.000 | DFT |
| Zn₄Cu₅Si₂ | C2 | −9.5274 | −0.043 |  | DFT |

With these settings the crystal lies 53 meV per atom above a mixture of Zn₈Cu₅, Si and Cu₄Si, so no chemical potentials make it stable. A choice has to be made, and the one made here is to raise every other phase by those 53 meV per atom. The crystal then just touches that mixture, and the potentials can move only as far as the mixture's own can. This describes a metastable crystal that is kept from splitting, and a potential can exceed its pure element's by that much.

Writing Δμ for a potential less the pure element's, the crystal requires 0.1818 Δμ(Si) + 0.4545 Δμ(Cu) + 0.3636 Δμ(Zn) = −0.043 eV. The region's corners are these, in eV.

| Δμ(Si) | Δμ(Cu) | Δμ(Zn) | Phases that it touches |
|---|---|---|---|
| 0.05 | −0.06 | −0.07 | Zn₈Cu₅, Si, Cu₄Si |

So the neighbouring phases leave the potentials no room, and there is only one condition, fixed by those rival phases.

### Choosing each defect's site

The small cell has 24 distinct sites. Its vectors are (0.001, 0.000, 5.679), (8.555, −5.753, 0.003) and (8.555, 5.753, 0.003) Å.

| Site | Fractional coordinates | In the small cell | Nearest atom (Å) |
|---|---|---|---|
| Si1 | 0.759 0.581 0.581 | 2 |  |
| Si2 | 0.250 0.823 0.342 | 2 |  |
| Si3 | 0.757 0.168 0.663 | 2 |  |
| Si4 | 0.241 0.926 0.911 | 2 |  |
| Cu1 | 0.500 0.377 0.623 | 1 |  |
| Cu2 | 0.500 0.135 0.865 | 1 |  |
| Cu3 | 0.485 0.978 0.706 | 2 |  |
| Cu4 | 0.502 0.228 0.467 | 2 |  |
| Cu5 | 0.512 0.017 0.279 | 2 |  |
| Cu6 | 0.497 0.779 0.546 | 2 |  |
| Cu7 | 0.002 0.791 0.549 | 2 |  |
| Cu8 | 0.988 0.019 0.289 | 2 |  |
| Cu9 | 0.996 0.221 0.454 | 2 |  |
| Cu10 | 0.011 0.964 0.697 | 2 |  |
| Cu11 | 0.500 0.876 0.124 | 1 |  |
| Cu12 | 0.000 0.871 0.129 | 1 |  |
| Zn1 | 0.190 0.190 0.681 | 2 |  |
| Zn2 | 0.771 0.934 0.907 | 2 |  |
| Zn3 | 0.750 0.783 0.348 | 2 |  |
| Zn4 | 0.218 0.580 0.547 | 2 |  |
| Zn5 | 0.737 0.005 0.495 | 2 |  |
| Zn6 | 0.262 0.749 0.764 | 2 |  |
| Zn7 | 0.740 0.752 0.762 | 2 |  |
| Zn8 | 0.261 0.008 0.486 | 2 |  |

No interstitial was tried. Every vacancy and antisite was first relaxed, shaken and neutral, in the potential PET-MAD, with the far atoms held, and the lowest site of each kind went on to DFT. The table gives the energy that it returned for each, in eV, with a star where the relaxation hadn't ended. The perfect supercell's was −317.915.

| Defect | Sites | Chosen |
|---|---|---|
| Si vacancy | Si1 −311.276; Si2 −311.436; Si3 −311.530; Si4 −311.666 | Si4 |
| Si-on-Cu antisite | Cu1 −317.920; Cu2 −317.614; Cu3 −317.842; Cu4 −318.022; Cu5 −318.027; Cu6 −318.016; Cu7 −317.854; Cu8 −317.913; Cu9 −317.988; Cu10 −317.874; Cu11 −317.945; Cu12 −317.712 | Cu5 |
| Si-on-Zn antisite | Zn1 −321.295; Zn2 −321.300; Zn3 −321.389; Zn4 −321.499; Zn5 −321.615; Zn6 −321.667; Zn7 −321.541; Zn8 −321.631 | Zn6 |
| Cu vacancy | Cu1 −313.276; Cu2 −313.668; Cu3 −313.366; Cu4 −313.070; Cu5 −313.177; Cu6 −313.213; Cu7 −313.260; Cu8 −313.339; Cu9 −313.251; Cu10 −313.500; Cu11 −313.483; Cu12 −313.601 | Cu2 |
| Cu-on-Si antisite | Si1 −316.377; Si2 −316.577; Si3 −316.581; Si4 −316.768 | Si4 |
| Cu-on-Zn antisite | Zn1 −320.928; Zn2 −321.009; Zn3 −320.866; Zn4 −320.783; Zn5 −320.757; Zn6 −320.749; Zn7 −320.747; Zn8 −320.747 | Zn2 |
| Zn vacancy | Zn1 −316.060; Zn2 −316.213; Zn3 −315.962; Zn4 −315.699; Zn5 −315.601; Zn6 −315.626; Zn7 −315.572; Zn8 −315.616 | Zn2 |
| Zn-on-Si antisite | Si1 −313.640; Si2 −313.806; Si3 −313.807; Si4 −313.981 | Si4 |
| Zn-on-Cu antisite | Cu1 −314.419; Cu2 −314.237; Cu3 −314.515; Cu4 −314.564; Cu5 −314.508; Cu6 −314.594; Cu7 −314.611; Cu8 −314.540; Cu9 −314.565; Cu10 −314.516; Cu11 −314.496; Cu12 −314.327 | Cu7 |

Together these 72 relaxations took 2 min of wall time on 60 CPU cores.

### The defects, one by one

Each energy's error bar adds these in quadrature, in this order: its change with the second sampling of k, and the energy that the optimiser still expected to gain, or that of the last three steps where a large force was left. The sum goes up to the next 0.01 eV, unless it's within 0.003 eV of the one below, and is never under 0.01 eV. In VASP's lines F is the free energy and E0 the energy without smearing, which is the one used, and the count of steps starts again whenever the program did.

#### The Si vacancy, on site Si4

##### Charge 0

VASP printed this energy after each step of the relaxation, in eV, and then these last iterations.

```
   1 F= -.82905968E+03 E0= -.82901283E+03  d E =-.937089E-01
   1 F= -.82910307E+03 E0= -.82905708E+03  d E =-.829103E+03
   2 F= -.82913318E+03 E0= -.82908881E+03  d E =-.829133E+03
   3 F= -.82913618E+03 E0= -.82909162E+03  d E =-.829136E+03
   4 F= -.82911125E+03 E0= -.82906601E+03  d E =-.829111E+03
   5 F= -.82913977E+03 E0= -.82909508E+03  d E =-.829140E+03
   6 F= -.82914121E+03 E0= -.82909662E+03  d E =-.829141E+03
   7 F= -.82914343E+03 E0= -.82909912E+03  d E =-.829143E+03
   1 F= -.82914407E+03 E0= -.82909983E+03  d E =-.884700E-01

       N       E                     dE             d eps       ncg     rms          rms(c)
DAV:   1    -0.829143065314E+03   -0.82914E+03   -0.27363E+00 12256   0.327E+00    0.788E-01
DAV:   2    -0.829142005791E+03    0.10595E-02   -0.10647E-01 15424   0.341E+00    0.541E-01
DAV:   3    -0.829142332488E+03   -0.32670E-03   -0.19114E-02 11232   0.184E+00    0.310E-01
DAV:   4    -0.829143885071E+03   -0.15526E-02   -0.10654E-02 15032   0.877E-01    0.148E-01
DAV:   5    -0.829144016038E+03   -0.13097E-03   -0.23362E-03 12640   0.534E-01    0.688E-02
DAV:   6    -0.829144069147E+03   -0.53109E-04   -0.35613E-04  5368   0.126E-01
   1 F= -.82914407E+03 E0= -.82909983E+03  d E =-.884700E-01

  free  energy   TOTEN  =      -829.14406915 eV
  energy  without entropy=     -829.05559917  energy(sigma->0) =     -829.09983416
```

It started from PET-MAD's structure, slightly shaken. In 9 steps F fell by 0.08 eV, E0 ended at −829.0998 eV, and the largest force ended at 0.034 eV/Å.

Its atoms are Si 1 to 15, Cu 16 to 55 and Zn 56 to 87. These are the relaxed atoms nearest to the defect, and any others that moved far.

| Atom | From the defect (Å) | Offset x, y, z (Å) | Moved (Å) |
|---|---|---|---|
| Cu38 | 2.26 | −1.26 −1.34 1.32 | 0.16 |
| Cu49 | 2.30 | −1.13 1.48 1.35 | 0.13 |
| Cu54 | 2.33 | −1.22 1.52 −1.28 | 0.13 |
| Cu45 | 2.44 | −1.53 −1.39 −1.31 | 0.07 |
| Cu17 | 2.47 | 1.40 −1.38 1.50 | 0.08 |
| Cu26 | 2.47 | 1.39 1.45 1.44 | 0.08 |
| Cu27 | 2.53 | 1.40 1.60 −1.36 | 0.02 |
| Zn57 | 2.58 | 0.10 −0.10 −2.58 | 0.11 |
| Zn56 | 2.74 | 0.23 −2.73 −0.22 | 0.14 |
| Zn83 | 2.75 | 2.75 −0.06 −0.09 | 0.02 |
| Zn77 | 2.82 | −2.81 0.16 0.09 | 0.04 |
| Zn73 | 3.00 | 0.01 −0.03 3.00 | 0.05 |
| Zn64 | 3.23 | 0.18 3.22 0.06 | 0.16 |
| Si5 | 3.87 | 2.76 0.01 −2.72 | 0.03 |

E_defect − E_perfect = −829.0998 − (−838.4829) = 9.383 eV.

With the second sampling of k the same atoms gave this.

```
   1 F= -.82908555E+03 E0= -.82903780E+03  d E =-.954909E-01
```

There the difference is −829.0378 − (−838.4116) = 9.374 eV, which is the one used, as that mesh is denser. The error bar is √(0.009² + 0.001²), which is rounded to 0.01 eV.

Against the pure elements, E_f = 9.374 + (−8.702) = 0.67 ± 0.01 eV. It becomes 0.67 + (0.05) = 0.73 eV when fixed by the rival phases.

#### The Si-on-Cu antisite, on site Cu5

##### Charge 0

VASP printed this energy after each step of the relaxation, in eV, and then these last iterations.

```
   1 F= -.83480651E+03 E0= -.83476522E+03  d E =-.825823E-01
   1 F= -.83484141E+03 E0= -.83480010E+03  d E =-.834841E+03
   2 F= -.83486527E+03 E0= -.83482407E+03  d E =-.834865E+03
   3 F= -.83486815E+03 E0= -.83482700E+03  d E =-.834868E+03
   4 F= -.83486674E+03 E0= -.83482591E+03  d E =-.834867E+03
   5 F= -.83487176E+03 E0= -.83483087E+03  d E =-.834872E+03
   6 F= -.83487361E+03 E0= -.83483276E+03  d E =-.834874E+03
   7 F= -.83487432E+03 E0= -.83483355E+03  d E =-.834874E+03
   1 F= -.83487480E+03 E0= -.83483420E+03  d E =-.811878E-01
   1 F= -.83487536E+03 E0= -.83483471E+03  d E =-.813111E-01

       N       E                     dE             d eps       ncg     rms          rms(c)
DAV:   1    -0.834874976486E+03   -0.83487E+03   -0.14956E+00 12520   0.250E+00    0.608E-01
DAV:   2    -0.834874797559E+03    0.17893E-03   -0.71509E-02 15008   0.288E+00    0.422E-01
DAV:   3    -0.834874483754E+03    0.31381E-03   -0.12889E-02 11200   0.161E+00    0.237E-01
DAV:   4    -0.834875233158E+03   -0.74940E-03   -0.64452E-03 15680   0.703E-01    0.125E-01
DAV:   5    -0.834875361292E+03   -0.12813E-03   -0.14700E-03 10392   0.376E-01
   1 F= -.83487536E+03 E0= -.83483471E+03  d E =-.813111E-01

  free  energy   TOTEN  =      -834.87536129 eV
  energy  without entropy=     -834.79405018  energy(sigma->0) =     -834.83470574
```

It started from PET-MAD's structure, slightly shaken. In 10 steps F fell by 0.07 eV, E0 ended at −834.8347 eV, and the largest force ended at 0.048 eV/Å.

Its atoms are Si 1 to 17, Cu 18 to 56 and Zn 57 to 88. These are the relaxed atoms nearest to the defect, and any others that moved far.

| Atom | From the defect (Å) | Offset x, y, z (Å) | Moved (Å) |
|---|---|---|---|
| Si17 (the defect's) | 0.00 | 0.00 0.00 0.00 | 0.06 |
| Cu28 | 2.45 | −2.45 −0.03 −0.09 | 0.06 |
| Si2 | 2.47 | −1.15 1.55 −1.54 | 0.09 |
| Si13 | 2.49 | −1.22 −1.65 1.41 | 0.14 |
| Zn77 | 2.57 | 1.81 1.35 1.23 | 0.03 |
| Cu44 | 2.57 | 0.11 0.09 2.57 | 0.09 |
| Zn87 | 2.60 | 1.73 −1.47 1.26 | 0.09 |
| Zn86 | 2.60 | 1.62 −1.42 −1.45 | 0.04 |
| Zn80 | 2.62 | 1.74 1.28 −1.47 | 0.03 |
| Zn84 | 2.75 | −1.24 −1.74 −1.73 | 0.15 |
| Zn59 | 2.82 | −1.53 1.91 1.41 | 0.23 |
| Cu23 | 2.97 | 0.23 2.96 −0.11 | 0.06 |
| Cu25 | 3.04 | 0.11 0.11 −3.04 | 0.05 |
| Cu52 | 3.09 | 0.15 −3.08 −0.01 | 0.05 |

E_defect − E_perfect = −834.8347 − (−838.4829) = 3.648 eV.

With the second sampling of k the same atoms gave this.

```
   1 F= -.83496938E+03 E0= -.83493798E+03  d E =-.627976E-01
```

There the difference is −834.9380 − (−838.4116) = 3.474 eV, which is the one used, as that mesh is denser. The error bar is √(0.175² + 0.001²), which is rounded to 0.18 eV.

Against the pure elements, E_f = 3.474 − (−8.702) + (−10.538) = 1.64 ± 0.18 eV. It becomes 1.64 − (0.05) + (−0.06) = 1.53 eV when fixed by the rival phases.

#### The Si-on-Zn antisite, on site Zn6

##### Charge 0

VASP printed this energy after each step of the relaxation, in eV, and then these last iterations.

```
   1 F= -.83772686E+03 E0= -.83768119E+03  d E =-.913513E-01
   1 F= -.83777738E+03 E0= -.83773172E+03  d E =-.837777E+03
   2 F= -.83781048E+03 E0= -.83776493E+03  d E =-.837810E+03
   3 F= -.83781298E+03 E0= -.83776745E+03  d E =-.837813E+03
   4 F= -.83780888E+03 E0= -.83776362E+03  d E =-.837809E+03
   5 F= -.83781853E+03 E0= -.83777314E+03  d E =-.837819E+03
   6 F= -.83781977E+03 E0= -.83777439E+03  d E =-.837820E+03
   1 F= -.83782036E+03 E0= -.83777500E+03  d E =-.907213E-01

       N       E                     dE             d eps       ncg     rms          rms(c)
DAV:   1    -0.837820601742E+03   -0.83782E+03   -0.40247E+00 12696   0.421E+00    0.996E-01
DAV:   2    -0.837817804734E+03    0.27970E-02   -0.18460E-01 15536   0.489E+00    0.688E-01
DAV:   3    -0.837817640826E+03    0.16391E-03   -0.36537E-02 11096   0.258E+00    0.383E-01
DAV:   4    -0.837819957128E+03   -0.23163E-02   -0.18394E-02 14720   0.110E+00    0.187E-01
DAV:   5    -0.837820250582E+03   -0.29345E-03   -0.38049E-03 13008   0.629E-01    0.102E-01
DAV:   6    -0.837820363329E+03   -0.11275E-03   -0.82060E-04  8816   0.166E-01
   1 F= -.83782036E+03 E0= -.83777500E+03  d E =-.907213E-01

  free  energy   TOTEN  =      -837.82036333 eV
  energy  without entropy=     -837.72964206  energy(sigma->0) =     -837.77500270
```

It started from PET-MAD's structure, slightly shaken. In 8 steps F fell by 0.09 eV, E0 ended at −837.7750 eV, and the largest force ended at 0.022 eV/Å.

Its atoms are Si 1 to 17, Cu 18 to 57 and Zn 58 to 88. These are the relaxed atoms nearest to the defect, and any others that moved far.

| Atom | From the defect (Å) | Offset x, y, z (Å) | Moved (Å) |
|---|---|---|---|
| Si17 (the defect's) | 0.00 | 0.00 0.00 0.00 | 0.06 |
| Cu51 | 2.43 | 1.60 1.35 1.24 | 0.03 |
| Cu47 | 2.44 | 1.22 −1.57 −1.41 | 0.09 |
| Cu55 | 2.45 | −1.59 1.20 −1.44 | 0.08 |
| Cu43 | 2.47 | −1.60 −1.39 1.26 | 0.08 |
| Cu56 | 2.49 | 1.47 1.42 −1.43 | 0.04 |
| Cu40 | 2.49 | 1.43 −1.64 1.23 | 0.05 |
| Cu44 | 2.52 | −1.46 −1.46 −1.45 | 0.09 |
| Cu52 | 2.53 | −1.79 1.25 1.27 | 0.04 |
| Zn79 | 2.73 | −0.01 −0.04 2.72 | 0.05 |
| Zn88 | 2.77 | −0.12 2.77 −0.01 | 0.06 |
| Si12 | 2.83 | 2.82 −0.21 −0.16 | 0.07 |
| Zn64 | 3.07 | −0.01 −0.06 −3.07 | 0.07 |
| Zn65 | 3.17 | −0.17 −3.16 −0.03 | 0.05 |

E_defect − E_perfect = −837.7750 − (−838.4829) = 0.708 eV.

With the second sampling of k the same atoms gave this.

```
   1 F= -.83787621E+03 E0= -.83784194E+03  d E =-.685496E-01
```

There the difference is −837.8419 − (−838.4116) = 0.570 eV, which is the one used, as that mesh is denser. The error bar is √(0.138² + 0.001²), which is rounded to 0.14 eV.

Against the pure elements, E_f = 0.570 − (−8.702) + (−8.558) = 0.71 ± 0.14 eV. It becomes 0.71 − (0.05) + (−0.07) = 0.59 eV when fixed by the rival phases.

#### The Cu vacancy, on site Cu2

##### Charge 0

VASP printed this energy after each step of the relaxation, in eV, and then these last iterations.

```
   1 F= -.82801543E+03 E0= -.82798268E+03  d E =-.655019E-01
   1 F= -.82806169E+03 E0= -.82802931E+03  d E =-.828062E+03
   2 F= -.82809570E+03 E0= -.82806394E+03  d E =-.828096E+03
   3 F= -.82809951E+03 E0= -.82806776E+03  d E =-.828100E+03
   4 F= -.82809257E+03 E0= -.82806129E+03  d E =-.828093E+03
   5 F= -.82810641E+03 E0= -.82807494E+03  d E =-.828106E+03
   6 F= -.82810820E+03 E0= -.82807669E+03  d E =-.828108E+03
   7 F= -.82810890E+03 E0= -.82807746E+03  d E =-.828109E+03
   1 F= -.82810923E+03 E0= -.82807792E+03  d E =-.626325E-01
   1 F= -.82810984E+03 E0= -.82807848E+03  d E =-.627193E-01

       N       E                     dE             d eps       ncg     rms          rms(c)
DAV:   1    -0.828109073275E+03   -0.82811E+03   -0.13090E+00 12384   0.231E+00    0.560E-01
DAV:   2    -0.828108920307E+03    0.15297E-03   -0.57255E-02 15176   0.243E+00    0.372E-01
DAV:   3    -0.828109062787E+03   -0.14248E-03   -0.95312E-03 11152   0.125E+00    0.206E-01
DAV:   4    -0.828109779823E+03   -0.71704E-03   -0.49244E-03 13592   0.588E-01    0.106E-01
DAV:   5    -0.828109837905E+03   -0.58082E-04   -0.10902E-03  8904   0.372E-01
   1 F= -.82810984E+03 E0= -.82807848E+03  d E =-.627193E-01

  free  energy   TOTEN  =      -828.10983790 eV
  energy  without entropy=     -828.04711864  energy(sigma->0) =     -828.07847827
```

It started from PET-MAD's structure, slightly shaken. In 10 steps F fell by 0.09 eV, E0 ended at −828.0785 eV, and the largest force ended at 0.045 eV/Å.

Its atoms are Si 1 to 16, Cu 17 to 55 and Zn 56 to 87. These are the relaxed atoms nearest to the defect, and any others that moved far.

| Atom | From the defect (Å) | Offset x, y, z (Å) | Moved (Å) |
|---|---|---|---|
| Zn67 | 2.21 | 1.16 1.22 −1.43 | 0.29 |
| Zn57 | 2.22 | −1.17 1.24 1.43 | 0.26 |
| Zn72 | 2.23 | −1.05 −1.14 −1.60 | 0.28 |
| Zn82 | 2.23 | 1.04 −1.16 1.60 | 0.28 |
| Si11 | 2.38 | −1.42 −1.32 1.39 | 0.08 |
| Si14 | 2.39 | 1.41 −1.32 −1.40 | 0.07 |
| Si5 | 2.46 | 1.40 1.45 1.41 | 0.06 |
| Si4 | 2.47 | −1.42 1.45 −1.42 | 0.07 |
| Cu37 | 2.78 | 0.00 −2.78 0.00 | 0.01 |
| Cu32 | 2.79 | 2.79 0.03 0.04 | 0.12 |
| Cu19 | 2.81 | −2.81 0.03 −0.03 | 0.14 |
| Cu46 | 2.98 | 0.00 2.98 −0.01 | 0.01 |
| Cu39 | 3.82 | −2.60 −2.80 −0.02 | 0.04 |
| Cu50 | 3.83 | 2.60 −2.81 0.01 | 0.03 |

E_defect − E_perfect = −828.0785 − (−838.4829) = 10.404 eV.

With the second sampling of k the same atoms gave this.

```
   1 F= -.82800188E+03 E0= -.82795715E+03  d E =-.894497E-01
```

There the difference is −827.9571 − (−838.4116) = 10.454 eV, which is the one used, as that mesh is denser. The error bar is √(0.050² + 0.001²), which is rounded to 0.05 eV.

Against the pure elements, E_f = 10.454 + (−10.538) = −0.08 ± 0.05 eV. It becomes −0.08 + (−0.06) = −0.14 eV when fixed by the rival phases.

#### The Cu-on-Si antisite, on site Si4

##### Charge 0

VASP printed this energy after each step of the relaxation, in eV, and then these last iterations.

```
   1 F= -.84060595E+03 E0= -.84056225E+03  d E =-.874108E-01
   1 F= -.84064665E+03 E0= -.84060348E+03  d E =-.840647E+03
   2 F= -.84067435E+03 E0= -.84063210E+03  d E =-.840674E+03
   3 F= -.84067634E+03 E0= -.84063407E+03  d E =-.840676E+03
   4 F= -.84066711E+03 E0= -.84062505E+03  d E =-.840667E+03
   5 F= -.84067914E+03 E0= -.84063699E+03  d E =-.840679E+03
   6 F= -.84068005E+03 E0= -.84063788E+03  d E =-.840680E+03
   1 F= -.84068035E+03 E0= -.84063820E+03  d E =-.843079E-01

       N       E                     dE             d eps       ncg     rms          rms(c)
DAV:   1    -0.840679837996E+03   -0.84068E+03   -0.10849E+00 11888   0.198E+00    0.482E-01
DAV:   2    -0.840679441366E+03    0.39663E-03   -0.38341E-02 15488   0.192E+00    0.335E-01
DAV:   3    -0.840679717085E+03   -0.27572E-03   -0.69635E-03 11424   0.107E+00    0.194E-01
DAV:   4    -0.840680326520E+03   -0.60944E-03   -0.37734E-03 13136   0.530E-01    0.925E-02
DAV:   5    -0.840680353587E+03   -0.27067E-04   -0.84140E-04  7824   0.358E-01
   1 F= -.84068035E+03 E0= -.84063820E+03  d E =-.843079E-01

  free  energy   TOTEN  =      -840.68035359 eV
  energy  without entropy=     -840.59604573  energy(sigma->0) =     -840.63819966
```

It started from PET-MAD's structure, slightly shaken. In 8 steps F fell by 0.07 eV, E0 ended at −840.6382 eV, and the largest force ended at 0.034 eV/Å.

Its atoms are Si 1 to 15, Cu 16 to 56 and Zn 57 to 88. These are the relaxed atoms nearest to the defect, and any others that moved far.

| Atom | From the defect (Å) | Offset x, y, z (Å) | Moved (Å) |
|---|---|---|---|
| Cu36 (the defect's) | 0.00 | 0.00 0.00 0.00 | 0.05 |
| Cu39 | 2.47 | −1.41 −1.47 1.40 | 0.08 |
| Cu55 | 2.50 | −1.29 1.69 −1.32 | 0.01 |
| Cu50 | 2.51 | −1.21 1.69 1.41 | 0.07 |
| Cu17 | 2.53 | 1.38 −1.47 1.53 | 0.08 |
| Cu46 | 2.53 | −1.61 −1.43 −1.33 | 0.07 |
| Cu26 | 2.55 | 1.35 1.58 1.48 | 0.03 |
| Cu27 | 2.56 | 1.36 1.66 −1.39 | 0.04 |
| Zn58 | 2.58 | 0.01 −0.05 −2.58 | 0.09 |
| Zn84 | 2.62 | 2.62 −0.04 −0.07 | 0.09 |
| Zn57 | 2.69 | 0.21 −2.67 −0.27 | 0.14 |
| Zn78 | 2.75 | −2.74 0.21 0.10 | 0.08 |
| Zn74 | 2.90 | −0.05 −0.01 2.89 | 0.13 |
| Zn65 | 3.33 | 0.19 3.32 0.04 | 0.07 |

E_defect − E_perfect = −840.6382 − (−838.4829) = −2.155 eV.

With the second sampling of k the same atoms gave this.

```
   1 F= -.84060209E+03 E0= -.84055351E+03  d E =-.971608E-01
```

There the difference is −840.5535 − (−838.4116) = −2.142 eV, which is the one used, as that mesh is denser. The error bar is √(0.013² + 0.001²), which is rounded to 0.02 eV.

Against the pure elements, E_f = −2.142 + (−8.702) − (−10.538) = −0.31 ± 0.02 eV. It becomes −0.31 + (0.05) − (−0.06) = −0.20 eV when fixed by the rival phases.

#### The Cu-on-Zn antisite, on site Zn2

##### Charge 0

VASP printed this energy after each step of the relaxation, in eV, and then these last iterations.

```
   1 F= -.84067213E+03 E0= -.84064057E+03  d E =-.631095E-01
   1 F= -.84069830E+03 E0= -.84066700E+03  d E =-.840698E+03
   2 F= -.84071657E+03 E0= -.84068562E+03  d E =-.840717E+03
   3 F= -.84071805E+03 E0= -.84068704E+03  d E =-.840718E+03
   4 F= -.84070385E+03 E0= -.84067232E+03  d E =-.840704E+03
   5 F= -.84072057E+03 E0= -.84068940E+03  d E =-.840721E+03
   6 F= -.84072134E+03 E0= -.84069023E+03  d E =-.840721E+03
   1 F= -.84072144E+03 E0= -.84069032E+03  d E =-.622353E-01

       N       E                     dE             d eps       ncg     rms          rms(c)
DAV:   1    -0.840723161270E+03   -0.84072E+03   -0.12056E+00 12928   0.259E+00    0.573E-01
DAV:   2    -0.840720796992E+03    0.23643E-02   -0.72292E-02 15704   0.325E+00    0.403E-01
DAV:   3    -0.840720606885E+03    0.19011E-03   -0.15579E-02 11144   0.167E+00    0.217E-01
DAV:   4    -0.840721341299E+03   -0.73441E-03   -0.71194E-03 14720   0.667E-01    0.114E-01
DAV:   5    -0.840721441456E+03   -0.10016E-03   -0.88236E-04  8584   0.329E-01
   1 F= -.84072144E+03 E0= -.84069032E+03  d E =-.622353E-01

  free  energy   TOTEN  =      -840.72144146 eV
  energy  without entropy=     -840.65920620  energy(sigma->0) =     -840.69032383
```

It started from PET-MAD's structure, slightly shaken. In 8 steps F fell by 0.05 eV, E0 ended at −840.6903 eV, and the largest force ended at 0.020 eV/Å.

Its atoms are Si 1 to 16, Cu 17 to 57 and Zn 58 to 88. These are the relaxed atoms nearest to the defect, and any others that moved far.

| Atom | From the defect (Å) | Offset x, y, z (Å) | Moved (Å) |
|---|---|---|---|
| Cu57 (the defect's) | 0.00 | 0.00 0.00 0.00 | 0.13 |
| Cu18 | 2.46 | 1.28 −1.31 −1.64 | 0.02 |
| Cu26 | 2.46 | −1.64 −1.30 1.28 | 0.03 |
| Cu48 | 2.49 | 1.28 1.76 1.21 | 0.02 |
| Si4 | 2.53 | −0.11 0.14 2.52 | 0.07 |
| Cu39 | 2.56 | −1.42 −1.29 −1.70 | 0.03 |
| Cu35 | 2.56 | −1.36 1.78 1.25 | 0.04 |
| Si3 | 2.61 | −0.17 −2.60 −0.16 | 0.05 |
| Cu27 | 2.61 | 1.27 1.65 −1.59 | 0.05 |
| Si13 | 2.64 | 2.64 0.14 −0.14 | 0.04 |
| Cu50 | 2.68 | −1.25 1.70 −1.65 | 0.05 |
| Zn79 | 2.88 | −2.85 0.29 −0.25 | 0.02 |
| Si12 | 3.08 | −0.11 0.15 −3.07 | 0.02 |
| Si7 | 3.24 | −0.14 3.23 −0.20 | 0.01 |

E_defect − E_perfect = −840.6903 − (−838.4829) = −2.207 eV.

With the second sampling of k the same atoms gave this.

```
   1 F= -.84062067E+03 E0= -.84057455E+03  d E =-.922426E-01
```

There the difference is −840.5746 − (−838.4116) = −2.163 eV, which is the one used, as that mesh is denser. The error bar is √(0.044² + 0.000²), which is rounded to 0.05 eV.

Against the pure elements, E_f = −2.163 − (−10.538) + (−8.558) = −0.18 ± 0.05 eV. It becomes −0.18 − (−0.06) + (−0.07) = −0.20 eV when fixed by the rival phases.

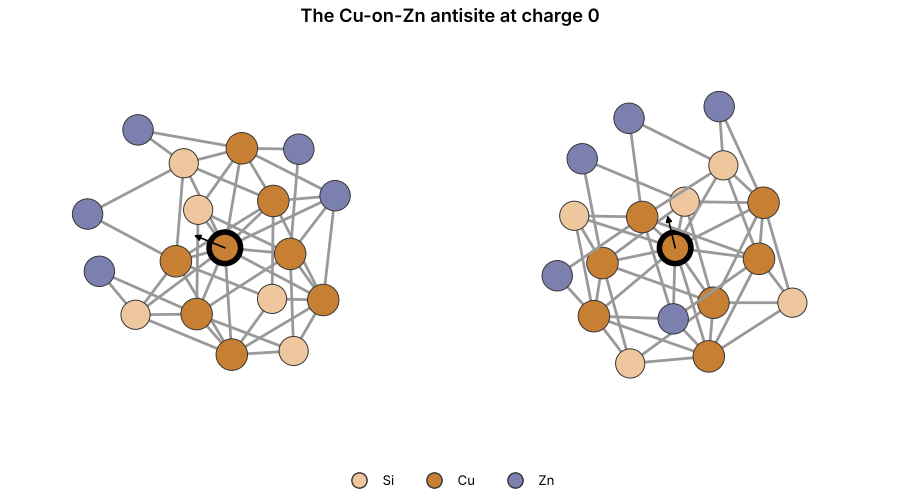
The relaxed atoms within 4.0 Å of the Cu-on-Zn antisite at charge 0, in two views. The defect's own atom has a thick black ring. An arrow starts at an atom's new place and shows the move that brought it there, 6 times enlarged, where that is over 0.1 Å.

#### The Zn vacancy, on site Zn2

##### Charge 0

VASP printed this energy after each step of the relaxation, in eV, and then these last iterations.

```
   1 F= -.82969113E+03 E0= -.82965456E+03  d E =-.731336E-01
   1 F= -.82973398E+03 E0= -.82969780E+03  d E =-.829734E+03
   2 F= -.82977015E+03 E0= -.82973476E+03  d E =-.829770E+03
   3 F= -.82977648E+03 E0= -.82974125E+03  d E =-.829776E+03
   4 F= -.82977638E+03 E0= -.82974205E+03  d E =-.829776E+03
   5 F= -.82979088E+03 E0= -.82975620E+03  d E =-.829791E+03
   6 F= -.82979315E+03 E0= -.82975827E+03  d E =-.829793E+03
   7 F= -.82979659E+03 E0= -.82976189E+03  d E =-.829797E+03
   8 F= -.82979731E+03 E0= -.82976287E+03  d E =-.829797E+03
   1 F= -.82979838E+03 E0= -.82976392E+03  d E =-.689152E-01

       N       E                     dE             d eps       ncg     rms          rms(c)
DAV:   1    -0.829796743283E+03   -0.82980E+03   -0.11513E+00  9936   0.195E+00    0.458E-01
DAV:   2    -0.829797224028E+03   -0.48075E-03   -0.36027E-02 15072   0.138E+00    0.336E-01
DAV:   3    -0.829797774021E+03   -0.54999E-03   -0.52328E-03 11152   0.718E-01    0.196E-01
DAV:   4    -0.829798425473E+03   -0.65145E-03   -0.31057E-03 11816   0.432E-01    0.836E-02
DAV:   5    -0.829798382038E+03    0.43435E-04   -0.87487E-04  8648   0.404E-01
   1 F= -.82979838E+03 E0= -.82976392E+03  d E =-.689152E-01

  free  energy   TOTEN  =      -829.79838204 eV
  energy  without entropy=     -829.72946680  energy(sigma->0) =     -829.76392442
```

It started from PET-MAD's structure, slightly shaken. In 10 steps F fell by 0.11 eV, E0 ended at −829.7639 eV, and the largest force ended at 0.022 eV/Å.

Its atoms are Si 1 to 16, Cu 17 to 56 and Zn 57 to 87. These are the relaxed atoms nearest to the defect, and any others that moved far.

| Atom | From the defect (Å) | Offset x, y, z (Å) | Moved (Å) |
|---|---|---|---|
| Cu18 | 2.20 | 1.24 −1.12 −1.43 | 0.32 |
| Cu26 | 2.24 | −1.46 −1.20 1.20 | 0.26 |
| Cu48 | 2.35 | 1.31 1.55 1.19 | 0.16 |
| Cu35 | 2.36 | −1.27 1.55 1.25 | 0.21 |
| Cu39 | 2.38 | −1.35 −1.24 −1.51 | 0.20 |
| Cu27 | 2.50 | 1.34 1.51 −1.47 | 0.12 |
| Cu50 | 2.50 | −1.21 1.57 −1.53 | 0.12 |
| Si4 | 2.61 | 0.00 0.07 2.61 | 0.06 |
| Si3 | 2.69 | −0.09 −2.69 −0.13 | 0.07 |
| Si13 | 2.81 | 2.81 0.08 −0.07 | 0.07 |
| Zn78 | 2.93 | −2.91 0.25 −0.19 | 0.12 |
| Si12 | 3.01 | −0.07 0.11 −3.01 | 0.05 |
| Si7 | 3.09 | −0.09 3.08 −0.12 | 0.07 |
| Zn73 | 3.58 | 0.19 −2.70 2.35 | 0.09 |

E_defect − E_perfect = −829.7639 − (−838.4829) = 8.719 eV.

With the second sampling of k the same atoms gave this.

```
   1 F= -.82969472E+03 E0= -.82964792E+03  d E =-.936042E-01
```

There the difference is −829.6479 − (−838.4116) = 8.764 eV, which is the one used, as that mesh is denser. The error bar is √(0.045² + 0.002²), which is rounded to 0.05 eV.

Against the pure elements, E_f = 8.764 + (−8.558) = 0.21 ± 0.05 eV. It becomes 0.21 + (−0.07) = 0.13 eV when fixed by the rival phases.

#### The Zn-on-Si antisite, on site Si4

##### Charge 0

VASP printed this energy after each step of the relaxation, in eV, and then these last iterations.

```
   1 F= -.83875216E+03 E0= -.83871319E+03  d E =-.779395E-01
   1 F= -.83878900E+03 E0= -.83875034E+03  d E =-.838789E+03
   2 F= -.83881281E+03 E0= -.83877470E+03  d E =-.838813E+03
   3 F= -.83881474E+03 E0= -.83877659E+03  d E =-.838815E+03
   4 F= -.83879431E+03 E0= -.83875610E+03  d E =-.838794E+03
   5 F= -.83881793E+03 E0= -.83877982E+03  d E =-.838818E+03
   6 F= -.83881872E+03 E0= -.83878066E+03  d E =-.838819E+03
   1 F= -.83881924E+03 E0= -.83878130E+03  d E =-.758844E-01

       N       E                     dE             d eps       ncg     rms          rms(c)
...
DAV:   2    -0.838816268410E+03    0.73079E-02   -0.36135E-01 15736   0.720E+00    0.883E-01
DAV:   3    -0.838814697397E+03    0.15710E-02   -0.75093E-02 11152   0.358E+00    0.460E-01
DAV:   4    -0.838818422974E+03   -0.37256E-02   -0.35281E-02 14408   0.139E+00    0.245E-01
DAV:   5    -0.838819004080E+03   -0.58111E-03   -0.57367E-03 13320   0.717E-01    0.149E-01
DAV:   6    -0.838819230070E+03   -0.22599E-03   -0.13731E-03 10184   0.243E-01    0.512E-02
DAV:   7    -0.838819241579E+03   -0.11509E-04   -0.54251E-04  6936   0.249E-01
   1 F= -.83881924E+03 E0= -.83878130E+03  d E =-.758844E-01

  free  energy   TOTEN  =      -838.81924158 eV
  energy  without entropy=     -838.74335722  energy(sigma->0) =     -838.78129940
```

It started from PET-MAD's structure, slightly shaken. In 8 steps F fell by 0.07 eV, E0 ended at −838.7813 eV, and the largest force ended at 0.024 eV/Å.

Its atoms are Si 1 to 15, Cu 16 to 55 and Zn 56 to 88. These are the relaxed atoms nearest to the defect, and any others that moved far.

| Atom | From the defect (Å) | Offset x, y, z (Å) | Moved (Å) |
|---|---|---|---|
| Zn72 (the defect's) | 0.00 | 0.00 0.00 0.00 | 0.04 |
| Cu38 | 2.48 | −1.40 −1.48 1.41 | 0.08 |
| Cu54 | 2.50 | −1.31 1.66 −1.33 | 0.04 |
| Cu49 | 2.51 | −1.21 1.66 1.44 | 0.07 |
| Cu45 | 2.52 | −1.60 −1.43 −1.33 | 0.06 |
| Cu17 | 2.53 | 1.38 −1.47 1.52 | 0.06 |
| Cu27 | 2.54 | 1.36 1.63 −1.40 | 0.04 |
| Cu26 | 2.56 | 1.36 1.56 1.51 | 0.05 |
| Zn57 | 2.65 | −0.01 −0.05 −2.65 | 0.02 |
| Zn84 | 2.68 | 2.68 −0.03 −0.05 | 0.04 |
| Zn56 | 2.76 | 0.18 −2.75 −0.24 | 0.11 |
| Zn78 | 2.78 | −2.77 0.20 0.12 | 0.05 |
| Zn74 | 2.95 | −0.03 −0.03 2.95 | 0.08 |
| Zn64 | 3.30 | 0.19 3.29 0.05 | 0.08 |

E_defect − E_perfect = −838.7813 − (−838.4829) = −0.298 eV.

With the second sampling of k the same atoms gave this.

```
   1 F= -.83872359E+03 E0= -.83867791E+03  d E =-.913656E-01
```

There the difference is −838.6779 − (−838.4116) = −0.266 eV, which is the one used, as that mesh is denser. The error bar is √(0.032² + 0.000²), which is rounded to 0.03 eV.

Against the pure elements, E_f = −0.266 + (−8.702) − (−8.558) = −0.41 ± 0.03 eV. It becomes −0.41 + (0.05) − (−0.07) = −0.28 eV when fixed by the rival phases.

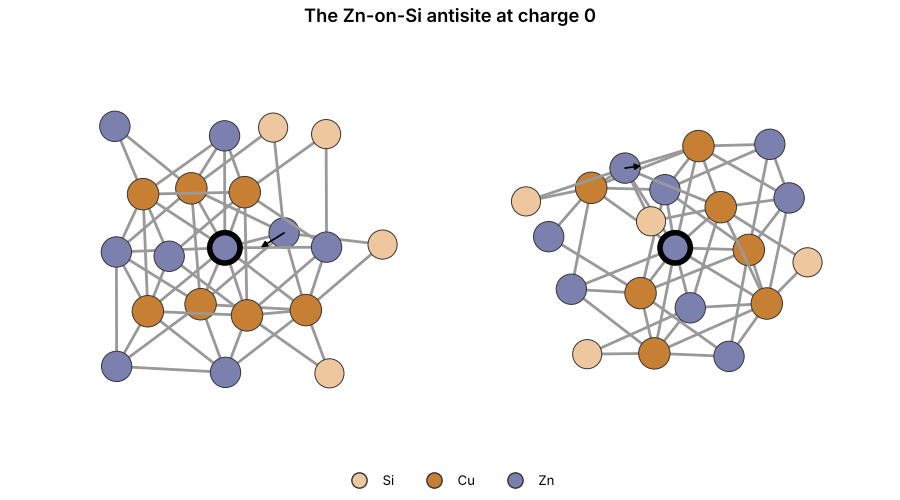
The relaxed atoms within 4.0 Å of the Zn-on-Si antisite at charge 0, in two views. The defect's own atom has a thick black ring. An arrow starts at an atom's new place and shows the move that brought it there, 6 times enlarged, where that is over 0.1 Å.

#### The Zn-on-Cu antisite, on site Cu7

##### Charge 0

VASP printed this energy after each step of the relaxation, in eV, and then these last iterations.

```
   1 F= -.83594524E+03 E0= -.83590692E+03  d E =-.766409E-01
   1 F= -.83598424E+03 E0= -.83594598E+03  d E =-.835984E+03
   2 F= -.83600973E+03 E0= -.83597165E+03  d E =-.836010E+03
   3 F= -.83601177E+03 E0= -.83597369E+03  d E =-.836012E+03
   4 F= -.83598581E+03 E0= -.83594799E+03  d E =-.835986E+03
   5 F= -.83601435E+03 E0= -.83597638E+03  d E =-.836014E+03
   6 F= -.83601505E+03 E0= -.83597710E+03  d E =-.836015E+03
   1 F= -.83601528E+03 E0= -.83597740E+03  d E =-.757615E-01

       N       E                     dE             d eps       ncg     rms          rms(c)
...
DAV:   2    -0.836008922330E+03    0.26583E-02   -0.43842E-01 15448   0.744E+00    0.106E+00
DAV:   3    -0.836008672577E+03    0.24975E-03   -0.82240E-02 11128   0.384E+00    0.591E-01
DAV:   4    -0.836014429529E+03   -0.57570E-02   -0.42207E-02 15072   0.166E+00    0.284E-01
DAV:   5    -0.836015015821E+03   -0.58629E-03   -0.85995E-03 13104   0.956E-01    0.149E-01
DAV:   6    -0.836015246711E+03   -0.23089E-03   -0.19999E-03 10960   0.272E-01    0.757E-02
DAV:   7    -0.836015279551E+03   -0.32840E-04   -0.93358E-04  8512   0.328E-01
   1 F= -.83601528E+03 E0= -.83597740E+03  d E =-.757615E-01

  free  energy   TOTEN  =      -836.01527955 eV
  energy  without entropy=     -835.93951805  energy(sigma->0) =     -835.97739880
```

It started from PET-MAD's structure, slightly shaken. In 8 steps F fell by 0.07 eV, E0 ended at −835.9774 eV, and the largest force ended at 0.026 eV/Å.

Its atoms are Si 1 to 16, Cu 17 to 55 and Zn 56 to 88. These are the relaxed atoms nearest to the defect, and any others that moved far.

| Atom | From the defect (Å) | Offset x, y, z (Å) | Moved (Å) |
|---|---|---|---|
| Zn72 (the defect's) | 0.00 | 0.00 0.00 0.00 | 0.08 |
| Si10 | 2.56 | −1.61 −1.37 1.44 | 0.04 |
| Zn77 | 2.57 | 1.32 −1.56 −1.57 | 0.07 |
| Si1 | 2.58 | −1.65 1.41 −1.39 | 0.04 |
| Zn78 | 2.58 | 1.42 1.52 1.52 | 0.07 |
| Zn63 | 2.58 | 1.26 −1.65 1.54 | 0.08 |
| Zn76 | 2.59 | −1.93 1.21 1.22 | 0.02 |
| Zn62 | 2.59 | 1.46 1.50 −1.53 | 0.08 |
| Zn58 | 2.65 | −1.90 −1.08 −1.50 | 0.06 |
| Cu45 | 2.65 | 2.65 −0.14 0.06 | 0.01 |
| Cu53 | 2.73 | −0.21 2.72 0.01 | 0.03 |
| Cu43 | 2.78 | −0.36 −2.76 −0.09 | 0.02 |
| Cu42 | 2.82 | −0.22 0.08 2.81 | 0.01 |
| Cu22 | 2.88 | −0.21 0.09 −2.87 | 0.02 |

E_defect − E_perfect = −835.9774 − (−838.4829) = 2.506 eV.

With the second sampling of k the same atoms gave this.

```
   1 F= -.83601017E+03 E0= -.83597062E+03  d E =-.791004E-01
```

There the difference is −835.9706 − (−838.4116) = 2.441 eV, which is the one used, as that mesh is denser. The error bar is √(0.065² + 0.000²), which is rounded to 0.07 eV.

Against the pure elements, E_f = 2.441 + (−10.538) − (−8.558) = 0.46 ± 0.07 eV. It becomes 0.46 + (−0.06) − (−0.07) = 0.48 eV when fixed by the rival phases.

### All the formation energies

| Defect | fixed by the rival phases (eV) | Error bar (eV) |
|---|---|---|
| Si vacancy | 0.73 | 0.01 |
| Si-on-Cu antisite | 1.53 | 0.18 |
| Si-on-Zn antisite | 0.59 | 0.14 |
| Cu vacancy | −0.14 | 0.05 |
| Cu-on-Si antisite | −0.20 | 0.02 |
| Cu-on-Zn antisite | −0.20 | 0.05 |
| Zn vacancy | 0.13 | 0.05 |
| Zn-on-Si antisite | −0.28 | 0.03 |
| Zn-on-Cu antisite | 0.48 | 0.07 |

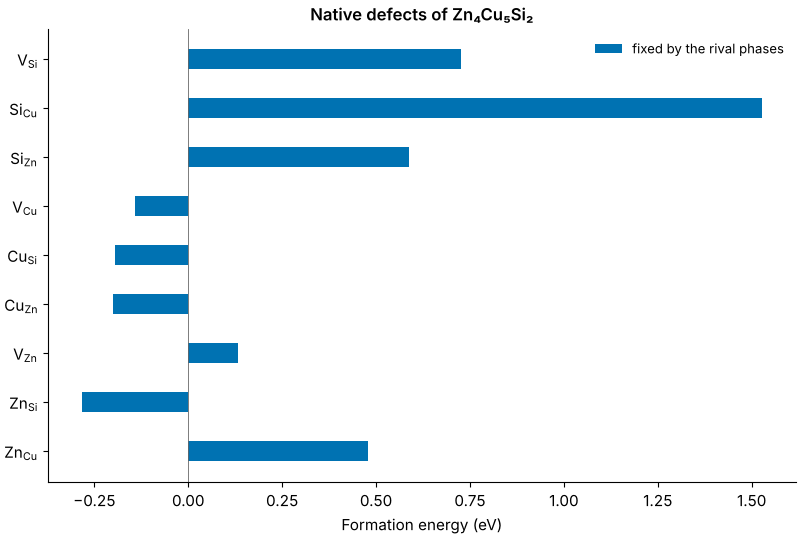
Each defect's formation energy at the chemical potentials that the neighbouring phases fix. V is a vacancy. A pair of elements is an atom of the first on a site of the second.

### Disorder that keeps the composition

A set of defects that keeps the composition has an energy that depends on no chemical potential. Its members are far apart. In its error bar their changes with k add with their signs.

| Set | Defects | Their E_f against the pure elements (eV) | Sum (eV) | For each defect (eV) |
|---|---|---|---|---|
| Schottky set | 5 × Cu vacancy, 2 × Si vacancy, 4 × Zn vacancy | 5 × (−0.08) + 2 × (0.67) + 4 × (0.21), with 11 atoms returned to the crystal at −0.043 each | 1.27 ± 0.42 | 0.12 |
| Cu–Zn exchange | Cu-on-Zn antisite, Zn-on-Cu antisite | (−0.18) + (0.46) | 0.28 ± 0.03 | 0.14 |
| Si–Zn exchange | Si-on-Zn antisite, Zn-on-Si antisite | (0.71) + (−0.41) | 0.30 ± 0.11 | 0.15 |
| Si–Cu exchange | Si-on-Cu antisite, Cu-on-Si antisite | (1.64) + (−0.31) | 1.33 ± 0.17 | 0.67 |

### Limits

The supercell has 88 atoms, and no larger one was tried. Each kind was calculated on one site, from one start. Clusters and impurities are left out, so the cheapest defect is only that among defects of single atoms. The error bars cover the k-points, and the unfinished relaxation, and leave out the cell's size, the functional and any lower minimum that no start found.
